# Simulated properties of Zn4Cu5Si2, polymorph F1

Zn4Cu5Si2 is treated as an alloy, with no charges. A structure search gave the polymorphs and their orderings their names. “The learned potential” is the interatomic potential of that search. PET-MAD and PET-OMat are open learned potentials, and are named wherever they're used. Our DFT code, like VASP, is a plane-wave DFT code. These logs supplement a report on the compound, whose other calculations supply the inputs that aren't derived here.

F1-1, one ordering of polymorph F1, as relaxed in r²SCAN+rVV10 with no U, in fractional coordinates:
P2/m; a 5.837, b 5.585, c 8.546, α 90.0, β 90.0, γ 90.0
Zn 2n 0.180 0.500 0.378
Zn 2m 0.791 0.000 0.354
Zn 2n 0.723 0.500 0.009
Zn 2m 0.276 0.000 0.992
Si 2n 0.244 0.500 0.673
Si 2m 0.773 0.000 0.655
Cu 4o 0.520 0.252 0.800
Cu 2l 0.500 0.746 0.500
Cu 4o 0.013 0.748 0.160
Zn has 8 to 12 neighbours at 2.51–2.79 Å (uncounted ones from 2.81); Cu has 12 or 13 neighbours at 2.39–3.13 Å (uncounted ones from 3.13); Si has 8 or 9 neighbours at 2.39–2.73 Å (uncounted ones from 2.81).

A calculation below may use another cell or other axes, or relax the structure again.

## Elastic constants of Zn4Cu5Si2, polymorph F1

The elastic tensor says how hard the crystal is to deform in each way, and so whether it is mechanically stable, how stiff a polycrystal or a film of it would be, and how fast sound travels in it. It is found here by straining the cell a little, relaxing the atoms and reading the stress.

The values are for this polymorph's structure F1-1.

### The set-up

The calculations are in VASP, with the projector augmented-wave method, plane waves up to 600 eV and r²SCAN+rVV10. The cell has 22 atoms, and its k-mesh is 8×7×5, centred on Γ. Since it is treated as a metal, as this cell has no gap at rest in this functional without spin polarisation, the levels are filled by linear tetrahedra, without Blöchl's correction and ignoring SIGMA, and the strains are twice the usual ones. Both lessen the swing of the shear constants with the mesh. There is no spin polarisation or spin–orbit coupling. Every distorted cell keeps that mesh and the same Fourier grids, of which the finer is 120×120×180, so that the errors of the grids cancel between cells. VASP calculates one fixed geometry at a time, which is called a point, and a quasi-Newton optimiser outside it moves the atoms between points, with a first guess at the curvatures that it corrects as it goes. The first point of a run starts from rough orbitals in PBE.

These settings move the minimum a little, so the cell was relaxed again, from where an earlier relaxation had ended, and then the atoms alone. The points' volumes were 278.62, 278.64, 278.92, 278.92, 278.92, 278.92, 278.92, 278.92 and 278.92 Å³. A soft crystal's stress depends strongly on where its atoms sit, so the limit on forces is 3 meV/Å, or 6 after eight points. VASP's input for the last of these points was:

```
ENCUT = 600
PREC = Normal
LASPH = True
GGA_COMPAT = False
LMAXMIX = 6
LREAL = False
ISIF = 2
ALGO = Normal
EDIFF = 1.1e-06
NELM = 100
NELMIN = 14
NBANDS = 131
ISMEAR = -4
SIGMA = 0.03
NGXF = 120
NGYF = 120
NGZF = 180
NGX = 36
NGY = 40
NGZ = 54
AMIX = 0.4
AMIX_MAG = 0.6
BMIX_MAG = 0.3
AMIN = 0.1
METAGGA = R2SCAN
LUSE_VDW = True
IVDW_NL = 2
BPARAM = 11.95
CPARAM = 0.0093
```

At the first point the electrons settled in these cycles, whose columns are the step, the energy in eV, its change, the change of the band energy, the number of evaluations, and the residuals of the orbitals and of the density:

```
DAV:   1    -0.213327250053E+03   -0.21333E+03   -0.30099E+01 45288   0.537E+01    0.228E+01
DAV:   2    -0.211347081108E+03    0.19802E+01   -0.46856E+01 41784   0.113E+02    0.161E+01
DAV:   3    -0.209184948715E+03    0.21621E+01   -0.10240E+01 37852   0.467E+01    0.236E+00
DAV:   4    -0.209232741176E+03   -0.47792E-01   -0.58044E-01 39168   0.994E+00    0.209E+00
DAV:   5    -0.209236662196E+03   -0.39210E-02   -0.88567E-02 31888   0.403E+00    0.154E+00
DAV:   6    -0.209238554042E+03   -0.18918E-02   -0.28410E-02 38944   0.213E+00    0.425E-01
DAV:   7    -0.209236262227E+03    0.22918E-02   -0.17368E-02 38872   0.249E+00    0.147E-01
DAV:   8    -0.209236437526E+03   -0.17530E-03   -0.19975E-03 37240   0.418E-01    0.136E-01
DAV:   9    -0.209236413736E+03    0.23790E-04   -0.14206E-04 37656   0.161E-01    0.858E-02
DAV:  10    -0.209236371160E+03    0.42576E-04   -0.46756E-05 36760   0.119E-01    0.200E-02
DAV:  11    -0.209236353877E+03    0.17283E-04   -0.38305E-05 37000   0.182E-01    0.240E-02
DAV:  12    -0.209236355813E+03   -0.19354E-05   -0.62634E-06 25296   0.338E-02    0.182E-02
DAV:  13    -0.209236358305E+03   -0.24924E-05   -0.34958E-06 18784   0.316E-02    0.729E-03
DAV:  14    -0.209236357831E+03    0.47441E-06   -0.94846E-07 14960   0.213E-02
```

For each point the next listing has VASP's last cycle, its energy in eV and its stress, and then the largest force. The stress is in kbar, in the order xx, yy, zz, xy, yz, zx, and is positive in compression. Below, stresses are multiplied by −0.1, to be in GPa and positive in tension, and are put in the order xx, yy, zz, yz, xz, xy.

```
point 1
DAV:  14    -0.209236357831E+03    0.47441E-06   -0.94846E-07 14960   0.213E-02
   1 F= -.20923636E+03 E0= -.20923636E+03  d E =0.000000E+00
  in kB      -0.15991    -4.99908   -11.79604     0.00000     0.00000     0.65316
  largest force 52.6 meV/Å
point 2
DAV:  14    -0.209250779001E+03   -0.52688E-06   -0.14402E-06 14552   0.188E-02
   1 F= -.20925078E+03 E0= -.20925078E+03  d E =0.000000E+00
  in kB      -5.32422    -6.31350    -6.95663     0.00000     0.00000     0.63854
  largest force 32.8 meV/Å
point 3
DAV:  13    -0.209251100068E+03   -0.54157E-06   -0.63397E-07 13936   0.131E-02
   1 F= -.20925110E+03 E0= -.20925110E+03  d E =0.000000E+00
  in kB      -7.26553    -7.06880    -6.25185     0.00000     0.00000    -0.09356
  largest force 7.8 meV/Å
point 4
DAV:   5    -0.209251100428E+03    0.26739E-08   -0.21401E-07 13052   0.922E-03
   1 F= -.20925110E+03 E0= -.20925110E+03  d E =0.000000E+00
  in kB      -7.27053    -7.07645    -6.25677     0.00000    -0.00000    -0.09445
  largest force 7.8 meV/Å
point 5
DAV:  10    -0.209250218194E+03   -0.38979E-06   -0.37202E-06 19672   0.187E-02
   1 F= -.20925022E+03 E0= -.20925022E+03  d E =0.000000E+00
  in kB      -7.00047    -8.36950    -6.44700     0.00000    -0.00000     0.15618
  largest force 21.9 meV/Å
point 6
DAV:   9    -0.209251312340E+03    0.13626E-06   -0.41943E-06 19416   0.351E-02
   1 F= -.20925131E+03 E0= -.20925131E+03  d E =0.000000E+00
  in kB      -7.49049    -7.66677    -6.52809     0.00000    -0.00000    -0.07717
  largest force 3.5 meV/Å
point 7
DAV:   7    -0.209251321768E+03   -0.49599E-06   -0.65742E-07 12980   0.113E-02
   1 F= -.20925132E+03 E0= -.20925132E+03  d E =0.000000E+00
  in kB      -7.16812    -7.39067    -6.24498     0.00000    -0.00000    -0.03993
  largest force 4.5 meV/Å
point 8
DAV:  14    -0.209251321241E+03   -0.86875E-08   -0.24488E-08 12572   0.201E-03
   1 F= -.20925132E+03 E0= -.20925132E+03  d E =0.000000E+00
  in kB      -7.26087    -7.50287    -6.35291     0.00000    -0.00000    -0.04585
  largest force 1.8 meV/Å
point 9
DAV:  14    -0.209251321157E+03    0.26703E-08   -0.13113E-09 12408   0.465E-04
   1 F= -.20925132E+03 E0= -.20925132E+03  d E =0.000000E+00
  in kB      -7.23444    -7.47647    -6.32731     0.00000    -0.00000    -0.04612
  largest force 1.6 meV/Å
```

The last point's cell, and its atoms' positions in Å and forces in eV/Å, follow. The atoms are in the order 4 Si, 10 Cu and 8 Zn.

```
  volume of cell :      278.92
      direct lattice vectors                 reciprocal lattice vectors
    -0.000000000 -5.579866220 -0.000000000    -0.000000000 -0.179215766  0.000000000
    -5.894645901  0.000000000 -0.006158324    -0.169645588 -0.000000000  0.000108756
    -0.005436310 -0.000000000 -8.479942997     0.000123200  0.000000000 -0.117925400

 POSITION                                       TOTAL-FORCE (eV/Angst)
 -----------------------------------------------------------------------------------
     -4.44142     -2.78993     -2.76170        -0.000134     -0.000000     -0.000156
     -1.31619     -0.00000     -2.93958        -0.000050     -0.000000      0.000003
     -4.58389     -0.00000     -5.54652         0.000050     -0.000000     -0.000003
     -1.45867     -2.78993     -5.72440         0.000134     -0.000000      0.000156
     -2.78503     -4.16460     -1.70535         0.000777     -0.000944      0.000494
     -2.95004     -1.41634     -4.24305        -0.000000      0.001548      0.000000
     -3.11505     -1.41527     -6.78075        -0.000777      0.000944     -0.000494
     -5.81138     -1.41118     -7.13307         0.000586      0.000006      0.000697
     -0.08870     -4.16869     -1.35303        -0.000586     -0.000006     -0.000697
     -0.08870     -1.41118     -1.35303        -0.000586      0.000006     -0.000697
     -2.78503     -1.41527     -1.70535         0.000777      0.000944      0.000494
     -5.81138     -4.16869     -7.13307         0.000586     -0.000006      0.000697
     -3.11505     -4.16460     -6.78075        -0.000777     -0.000944     -0.000494
     -2.95004     -4.16353     -4.24305        -0.000000     -0.001548     -0.000000
     -4.86028     -2.78993     -5.26123        -0.000077     -0.000000      0.000096
     -1.26878     -0.00000     -5.52588        -0.000090     -0.000000      0.000069
     -1.03981     -2.78993     -3.22487         0.000077     -0.000000     -0.000096
     -4.63130     -0.00000     -2.96022         0.000090     -0.000000     -0.000069
     -1.64422     -2.78993     -8.38296         0.000111     -0.000000     -0.000352
     -4.26228     -0.00000     -0.09680         0.000106     -0.000000      0.000464
     -4.25587     -2.78993     -0.10314        -0.000111     -0.000000      0.000352
     -1.63780     -0.00000     -8.38930        -0.000106     -0.000000     -0.000464
 -----------------------------------------------------------------------------------
    total drift:                               -0.000000     -0.000000      0.000000
```

This is the unstrained structure of polymorph F1. Reduced by its symmetry, with the conventional cell in Å and degrees and one atom of each site, it is:

```
P2/m; a 5.895, b 5.580, c 8.480, α 90.0, β 90.1, γ 90.0
Zn 2n 0.824 0.500 0.380
Zn 2m 0.215 0.000 0.349
Zn 2n 0.278 0.500 0.012
Zn 2m 0.723 0.000 0.989
Si 2n 0.753 0.500 0.675
Si 2m 0.223 0.000 0.654
Cu 4o 0.472 0.746 0.799
Cu 2l 0.500 0.254 0.500
Cu 4o 0.985 0.253 0.160
Zn has 8 to 12 neighbours at 2.51–2.89 Å; Si has 8 or 9 neighbours at 2.38–2.67 Å; Cu has 12 neighbours at 2.38–2.83 Å.
```

Tensors and directions refer to the frame that has x along a, y along b and z along c. In it the conventional cell's vectors, in Å, are:

```
a = -5.8946 0.0000 -0.0062
b = 0.0000 -5.5799 0.0000
c = 0.0054 0.0000 8.4799
```

### The strained cells

Hooke's law in Voigt's notation is σ = C ε, where the indices 1 to 6 stand for xx, yy, zz, yz, xz and xy, and a shear is the engineering strain, twice the tensor's entry. The symmetry of this cell leaves 13 independent constants. Each strain gives six stresses, and 4 strains fix them all. Each is taken with both signs, and half the difference of the two stresses is used, which cancels the stress at rest and the term of second order. In each run the first point has the atoms carried along by the strain, and the later ones relax them at a fixed cell. The last geometry is calculated again, from its own orbitals, since the stress settles later than the energy. The forces' change between such repeats is their noise, and can take them a little over the limit.

Strain 1 is ε₃ = 2%, ε₄ = 3%.

```
point 1
DAV:  15    -0.209117998960E+03    0.39815E-06   -0.74263E-07 23144   0.214E-02
   1 F= -.20911800E+03 E0= -.20911800E+03  d E =0.000000E+00
  in kB     -26.31847   -27.41405   -44.02693    -0.48291   -23.94620    -0.85868
  largest force 98.0 meV/Å
point 2
DAV:  11    -0.209124067094E+03   -0.62678E-06   -0.30379E-06 26752   0.218E-02
   1 F= -.20912407E+03 E0= -.20912407E+03  d E =0.000000E+00
  in kB     -26.88108   -27.73763   -43.32508    -0.46734   -22.25284    -1.28467
  largest force 6.4 meV/Å
point 3
DAV:   8    -0.209124094884E+03   -0.40963E-06   -0.12040E-06 21152   0.156E-02
   1 F= -.20912409E+03 E0= -.20912409E+03  d E =0.000000E+00
  in kB     -26.71285   -27.66319   -43.17862    -0.48477   -22.27912    -1.24264
  largest force 4.9 meV/Å
point 4
DAV:   5    -0.209124080317E+03   -0.38333E-06   -0.23985E-06 28688   0.264E-02
   1 F= -.20912408E+03 E0= -.20912408E+03  d E =0.000000E+00
  in kB     -26.28046   -27.21834   -42.70384    -0.48625   -22.25216    -1.25603
  largest force 11.6 meV/Å
point 5
DAV:  14    -0.209124099300E+03   -0.14759E-07   -0.10182E-07 20160   0.425E-03
   1 F= -.20912410E+03 E0= -.20912410E+03  d E =0.000000E+00
  in kB     -26.63794   -27.62007   -43.10572    -0.48254   -22.23686    -1.26416
  largest force 4.3 meV/Å
point 6
DAV:  14    -0.209124114430E+03   -0.55443E-07   -0.14368E-07 20048   0.390E-03
   1 F= -.20912411E+03 E0= -.20912411E+03  d E =0.000000E+00
  in kB     -26.67847   -27.53205   -43.10593    -0.47286   -22.20946    -1.27004
  largest force 2.7 meV/Å
point 7
DAV:  14    -0.209124114561E+03    0.78398E-08   -0.19734E-09 19740   0.625E-04
   1 F= -.20912411E+03 E0= -.20912411E+03  d E =0.000000E+00
  in kB     -26.66854   -27.52136   -43.09608    -0.47276   -22.20920    -1.27052
  largest force 2.9 meV/Å
```

The last point's cell, positions and forces are:

```
  volume of cell :      284.43
      direct lattice vectors                 reciprocal lattice vectors
     0.000000000 -5.579866200 -0.083698000     0.000000001 -0.179255308  0.002636107
    -5.894645900 -0.000092400 -0.006281500    -0.169645588 -0.000001600  0.000106647
    -0.005436300 -0.127199100 -8.649541900     0.000123201  0.001734580 -0.115638645

 POSITION                                       TOTAL-FORCE (eV/Angst)
 -----------------------------------------------------------------------------------
     -4.44323     -2.82099     -2.86397        -0.000782     -0.000277      0.000190
     -1.32168     -5.60800     -3.08010         0.000870      0.000141     -0.000728
     -4.57840     -0.09916     -5.65942        -0.000870     -0.000141      0.000728
     -1.45685     -2.88616     -5.87555         0.000782      0.000277     -0.000190
     -2.78381     -4.18346     -1.81101        -0.001687     -0.000457     -0.002319
     -2.97128     -1.47436     -4.34672         0.000482     -0.000554     -0.000115
     -3.11627     -1.52370     -6.92851         0.001687      0.000457      0.002319
     -5.81307     -1.52727     -7.29469        -0.000866      0.001281      0.001666
     -0.08701     -4.17989     -1.44483         0.000866     -0.001281     -0.001666
     -0.09196     -1.42872     -1.40899        -0.000219      0.000649      0.000749
     -2.79972     -1.43253     -1.76795         0.001382     -0.000292     -0.001415
     -5.80812     -4.27844     -7.33053         0.000219     -0.000649     -0.000749
     -3.10036     -4.27463     -6.97158        -0.001382      0.000292      0.001415
     -2.92880     -4.23279     -4.39280        -0.000482      0.000554      0.000115
     -4.85899     -2.89460     -5.40268         0.000314     -0.002293      0.000720
     -1.25981     -0.10603     -5.62834         0.000201     -0.001393      0.000174
     -1.04109     -2.81256     -3.33684        -0.000314      0.002293     -0.000720
     -4.64028     -5.60113     -3.11119        -0.000201      0.001393     -0.000174
     -1.64674     -2.91904     -8.59609        -0.000205     -0.000112      0.000171
     -4.26293     -5.57743     -0.17492         0.000019     -0.000280      0.000503
     -4.25334     -2.78811     -0.14343         0.000205      0.000112     -0.000171
     -1.63715     -0.12973     -8.56461        -0.000019      0.000280     -0.000503
 -----------------------------------------------------------------------------------
    total drift:                               -0.000000      0.000000      0.000000
```

Strain 1 reversed is ε₃ = −2%, ε₄ = −3%.

```
point 1
DAV:  13    -0.209098350667E+03    0.82458E-07   -0.13140E-06 23744   0.258E-02
   1 F= -.20909835E+03 E0= -.20909835E+03  d E =0.000000E+00
  in kB      16.41740    16.24876    43.44359     0.09666    28.23962     1.37340
  largest force 122.7 meV/Å
point 2
DAV:  13    -0.209108480398E+03   -0.33310E-06   -0.84038E-07 22208   0.123E-02
   1 F= -.20910848E+03 E0= -.20910848E+03  d E =0.000000E+00
  in kB      16.30685    16.17284    40.99452     0.00331    25.47566     1.67063
  largest force 13.6 meV/Å
point 3
DAV:   7    -0.209108556160E+03    0.97178E-07   -0.55054E-06 39728   0.291E-02
   1 F= -.20910856E+03 E0= -.20910856E+03  d E =0.000000E+00
  in kB      16.24605    16.15084    40.87429    -0.00105    25.44306     1.57210
  largest force 5.9 meV/Å
point 4
DAV:   8    -0.209108589154E+03   -0.98604E-07   -0.10984E-06 20932   0.189E-02
   1 F= -.20910859E+03 E0= -.20910859E+03  d E =0.000000E+00
  in kB      16.48704    16.35990    41.05857    -0.01934    25.36897     1.60192
  largest force 6.2 meV/Å
point 5
DAV:  14    -0.209108573072E+03   -0.85543E-07   -0.20761E-07 20128   0.372E-03
   1 F= -.20910857E+03 E0= -.20910857E+03  d E =0.000000E+00
  in kB      16.30861    16.22433    40.82641    -0.04463    25.29024     1.60556
  largest force 7.4 meV/Å
point 6
DAV:  14    -0.209108596134E+03   -0.46904E-07   -0.13912E-07 19868   0.491E-03
   1 F= -.20910860E+03 E0= -.20910860E+03  d E =0.000000E+00
  in kB      16.32335    16.21009    40.89178    -0.02699    25.35140     1.61403
  largest force 4.5 meV/Å
point 7
DAV:  14    -0.209108591498E+03   -0.14101E-07   -0.61046E-08 19704   0.325E-03
   1 F= -.20910859E+03 E0= -.20910859E+03  d E =0.000000E+00
  in kB      16.30019    16.21234    40.87156    -0.03126    25.32633     1.59479
  largest force 2.6 meV/Å
point 8
DAV:  14    -0.209108591509E+03   -0.73487E-09   -0.11202E-09 19512   0.855E-04
   1 F= -.20910859E+03 E0= -.20910859E+03  d E =0.000000E+00
  in kB      16.31070    16.22323    40.88103    -0.03141    25.32637     1.59475
  largest force 2.0 meV/Å
```

The last point's cell, positions and forces are:

```
  volume of cell :      273.28
      direct lattice vectors                 reciprocal lattice vectors
    -0.000000000 -5.579866200  0.083698000    -0.000000001 -0.179256923 -0.002743727
    -5.894645900  0.000092400 -0.006035100    -0.169645588  0.000001665  0.000111001
    -0.005436300  0.127199100 -8.310344100     0.000123199 -0.001805395 -0.120359675

 POSITION                                       TOTAL-FORCE (eV/Angst)
 -----------------------------------------------------------------------------------
     -4.44557     -2.76059     -2.66088        -0.000236      0.000331     -0.000127
     -1.31301      0.02378     -2.87854         0.000268      0.000417     -0.000247
     -4.58708     -5.47635     -5.35415        -0.000268     -0.000417      0.000247
     -1.45451     -2.69198     -5.57180         0.000236     -0.000331      0.000127
     -2.79505     -4.15329     -1.59764        -0.000487     -0.000414      0.000742
     -2.92710     -1.35739     -4.13835         0.001726     -0.000407     -0.000023
     -3.10503     -1.29928     -6.63504         0.000487      0.000414     -0.000742
     -5.81434     -1.29503     -6.97158        -0.000447      0.000506     -0.000624
     -0.08574     -4.15754     -1.26110         0.000447     -0.000506      0.000624
     -0.08709     -1.39449     -1.30027         0.000126     -0.000203      0.000404
     -2.77570     -1.40372     -1.64050         0.000391     -0.000493      0.000359
     -5.81300     -4.05809     -6.93241        -0.000126      0.000203     -0.000404
     -3.12438     -4.04885     -6.59218        -0.000391      0.000493     -0.000359
     -2.97298     -4.09518     -4.09434        -0.001726      0.000407      0.000023
     -4.85590     -2.67162     -5.12287        -0.000114     -0.001506      0.001310
     -1.27170     -5.46841     -5.33390        -0.001100     -0.000820     -0.000374
     -1.04418     -2.78095     -3.10981         0.000114      0.001506     -0.001310
     -4.62839      0.01583     -2.89878         0.001100      0.000820      0.000374
     -1.63969     -2.66248     -8.17606        -0.000213      0.000853      0.000886
     -4.26332     -0.00517     -0.09957        -0.000035      0.000595     -0.000455
     -4.26039     -2.79009     -0.05663         0.000213     -0.000853     -0.000886
     -1.63676     -5.44740     -8.13311         0.000035     -0.000595      0.000455
 -----------------------------------------------------------------------------------
    total drift:                               -0.000000     -0.000000     -0.000000
```

Strain 2 is ε₅ = 3%, ε₆ = 3%.

```
point 1
DAV:  15    -0.209113510968E+03    0.43877E-06   -0.81857E-07 23160   0.250E-02
   1 F= -.20911351E+03 E0= -.20911351E+03  d E =0.000000E+00
  in kB      -5.49306    -4.79465    -5.16513   -25.36664     2.36800   -27.94707
  largest force 156.8 meV/Å
point 2
DAV:  12    -0.209121938303E+03   -0.92091E-06   -0.22123E-06 23696   0.211E-02
   1 F= -.20912194E+03 E0= -.20912194E+03  d E =0.000000E+00
  in kB      -6.64916    -6.86835    -6.37157   -23.88909     2.19837   -25.43534
  largest force 15.5 meV/Å
point 3
DAV:   9    -0.209122277076E+03    0.41753E-06   -0.39169E-06 30168   0.335E-02
   1 F= -.20912228E+03 E0= -.20912228E+03  d E =0.000000E+00
  in kB      -6.62692    -5.92038    -5.94207   -23.97953     2.14251   -25.72433
  largest force 8.6 meV/Å
point 4
DAV:   8    -0.209122365653E+03   -0.51521E-06   -0.97121E-07 21292   0.179E-02
   1 F= -.20912237E+03 E0= -.20912237E+03  d E =0.000000E+00
  in kB      -6.44756    -5.94182    -5.87384   -23.99944     2.17308   -25.81516
  largest force 6.2 meV/Å
point 5
DAV:  14    -0.209122295222E+03   -0.98818E-07   -0.15529E-07 20260   0.684E-03
   1 F= -.20912230E+03 E0= -.20912230E+03  d E =0.000000E+00
  in kB      -6.27895    -6.16050    -5.88375   -23.98641     2.19942   -25.84564
  largest force 8.2 meV/Å
point 6
DAV:  14    -0.209122377863E+03   -0.82033E-07   -0.16779E-07 20092   0.816E-03
   1 F= -.20912238E+03 E0= -.20912238E+03  d E =0.000000E+00
  in kB      -6.36408    -5.98075    -5.84453   -23.98450     2.18161   -25.81256
  largest force 1.8 meV/Å
point 7
DAV:  14    -0.209122377919E+03   -0.35398E-08   -0.82286E-09 19692   0.949E-04
   1 F= -.20912238E+03 E0= -.20912238E+03  d E =0.000000E+00
  in kB      -6.37385    -5.99036    -5.85562   -23.98439     2.18160   -25.81237
  largest force 1.7 meV/Å
```

The last point's cell, positions and forces are:

```
  volume of cell :      278.79
      direct lattice vectors                 reciprocal lattice vectors
    -0.083698000 -5.579866200  0.000000000     0.002689447 -0.179256109 -0.000040343
    -5.894738300 -0.088419700 -0.094578000    -0.169723594  0.002545854  0.002654609
    -0.132635400 -0.000081500 -8.480024500     0.001892933 -0.000028394 -0.117953795

 POSITION                                       TOTAL-FORCE (eV/Angst)
 -----------------------------------------------------------------------------------
     -4.51120     -2.84848     -2.82333         0.000507      0.000358     -0.000083
     -1.33419     -0.02491     -2.97970         0.000832     -0.000352     -0.000422
     -4.77688     -5.64345     -5.59490        -0.000832      0.000352      0.000422
     -1.59987     -2.81988     -5.75127        -0.000507     -0.000358      0.000083
     -2.85786     -4.20605     -1.74181        -0.001084      0.000015     -0.000105
     -3.04713     -1.47654     -4.30017         0.000374     -0.000501     -0.000031
     -3.25321     -1.46232     -6.83279         0.001084     -0.000015      0.000105
     -5.94378     -1.50108     -7.22254        -0.001327      0.000426     -0.000213
     -0.16729     -4.16729     -1.35206         0.001327     -0.000426      0.000213
     -0.12427     -1.41427     -1.36134         0.001481      0.000353     -0.000701
     -2.81402     -1.45798     -1.75757        -0.001216     -0.000317     -0.000504
     -5.98680     -4.25410     -7.21326        -0.001481     -0.000353      0.000701
     -3.29705     -4.21039     -6.81703         0.001216      0.000317      0.000504
     -3.06394     -4.19183     -4.27443        -0.000374      0.000501      0.000031
     -4.99401     -2.86651     -5.33181        -0.000080     -0.000223      0.000866
     -1.37557     -0.02588     -5.55770        -0.000512      0.000242     -0.000562
     -1.11706     -2.80186     -3.24280         0.000080      0.000223     -0.000866
     -4.73550     -5.64249     -3.01691         0.000512     -0.000242      0.000562
     -1.81326     -2.80878     -8.40747        -0.000127      0.000028      0.000882
     -4.26321     -0.07000     -0.16525         0.000062     -0.000130     -0.000720
     -4.29781     -2.85959     -0.16713         0.000127     -0.000028     -0.000882
     -1.84787     -5.59837     -8.40935        -0.000062      0.000130      0.000720
 -----------------------------------------------------------------------------------
    total drift:                                0.000000     -0.000000      0.000000
```

Strain 2 reversed is ε₅ = −3%, ε₆ = −3%.

```
point 1
DAV:  14    -0.209117708302E+03   -0.84450E-06   -0.21026E-06 25136   0.251E-02
   1 F= -.20911771E+03 E0= -.20911771E+03  d E =0.000000E+00
  in kB      -3.57944    -5.95783    -2.03522    24.74377     3.08322    26.64264
  largest force 121.1 meV/Å
point 2
DAV:  10    -0.209126610426E+03   -0.43095E-06   -0.60689E-06 38264   0.242E-02
   1 F= -.20912661E+03 E0= -.20912661E+03  d E =0.000000E+00
  in kB      -2.67966    -6.55844    -1.19407    23.28874     2.79507    24.25275
  largest force 12.6 meV/Å
point 3
DAV:   8    -0.209126722078E+03   -0.26646E-06   -0.11726E-06 23016   0.183E-02
   1 F= -.20912672E+03 E0= -.20912672E+03  d E =0.000000E+00
  in kB      -2.78961    -6.63301    -1.24220    23.30855     2.87493    24.17758
  largest force 3.1 meV/Å
point 4
DAV:   5    -0.209126720358E+03   -0.13498E-06   -0.21951E-06 27888   0.255E-02
   1 F= -.20912672E+03 E0= -.20912672E+03  d E =0.000000E+00
  in kB      -2.56833    -6.35369    -1.00802    23.33428     2.84465    24.18182
  largest force 9.3 meV/Å
point 5
DAV:  14    -0.209126723912E+03    0.17905E-06   -0.15025E-07 20164   0.660E-03
   1 F= -.20912672E+03 E0= -.20912672E+03  d E =0.000000E+00
  in kB      -2.25440    -6.13975    -0.72401    23.32270     2.83871    24.18781
  largest force 3.5 meV/Å
point 6
DAV:  14    -0.209126719327E+03   -0.53333E-08   -0.92871E-08 20076   0.943E-03
   1 F= -.20912672E+03 E0= -.20912672E+03  d E =0.000000E+00
  in kB      -2.69379    -6.52221    -1.15609    23.31949     2.86709    24.17687
  largest force 2.3 meV/Å
point 7
DAV:  14    -0.209126719478E+03    0.16880E-08   -0.16551E-09 19620   0.514E-04
   1 F= -.20912672E+03 E0= -.20912672E+03  d E =0.000000E+00
  in kB      -2.64740    -6.47635    -1.10993    23.31928     2.86716    24.17870
  largest force 2.5 meV/Å
```

The last point's cell, positions and forces are:

```
  volume of cell :      278.79
      direct lattice vectors                 reciprocal lattice vectors
     0.083698000 -5.579866200  0.000000000    -0.002689447 -0.179256109 -0.000040341
    -5.894553500  0.088419700  0.082261400    -0.169720332 -0.002545805 -0.002437048
     0.121762800  0.000081500 -8.479861500    -0.001646422 -0.000024696 -0.117950096

 POSITION                                       TOTAL-FORCE (eV/Angst)
 -----------------------------------------------------------------------------------
     -4.37040     -2.73789     -2.69782         0.000034     -0.000080     -0.000111
     -1.20487     -5.55766     -2.91099         0.000737     -0.000183     -0.000389
     -4.48422      0.06630     -5.48661        -0.000737      0.000183      0.000389
     -1.31869     -2.75348     -5.69978        -0.000034      0.000080      0.000111
     -2.69945     -4.12686     -1.67595        -0.002012      0.000572      0.001403
     -2.86375     -1.35986     -4.18777        -0.000494      0.000271     -0.001173
     -2.98964     -1.36451     -6.72165         0.002012     -0.000572     -0.001403
     -5.67323     -1.32240     -7.05013        -0.000320      0.000315     -0.000222
     -0.01586     -4.16897     -1.34747         0.000320     -0.000315      0.000222
     -0.06439     -1.40868     -1.33817         0.001299     -0.000464     -0.000958
     -2.75001     -1.37081     -1.65857        -0.000173     -0.000289     -0.000316
     -5.62471     -4.08268     -7.05943        -0.001299      0.000464      0.000958
     -2.93908     -4.12056     -6.73903         0.000173      0.000289      0.000316
     -2.82535     -4.13150     -4.20983         0.000494     -0.000271      0.001173
     -4.73389     -2.71680     -5.18615         0.000251      0.001353      0.000406
     -1.07474     -5.55473     -5.49661         0.000623      0.001045      0.000441
     -0.95520     -2.77456     -3.21145        -0.000251     -0.001353     -0.000406
     -4.61435      0.06336     -2.90099        -0.000623     -0.001045     -0.000441
     -1.48241     -2.77239     -8.35355         0.000140     -0.000117      0.000308
     -4.17271     -5.51049     -0.03835         0.000216     -0.000245     -0.000248
     -4.20668     -2.71898     -0.04405        -0.000140      0.000117     -0.000308
     -1.51638      0.01913     -8.35925        -0.000216      0.000245      0.000248
 -----------------------------------------------------------------------------------
    total drift:                               -0.000000     -0.000000      0.000000
```

Strain 3 is ε₁ = 2%.

```
point 1
DAV:  14    -0.209180681838E+03    0.59790E-07   -0.73518E-07 14928   0.183E-02
   1 F= -.20918068E+03 E0= -.20918068E+03  d E =0.000000E+00
  in kB     -44.12849   -28.88157   -25.94145     0.00000     0.00000    -0.44631
  largest force 93.4 meV/Å
point 2
DAV:   9    -0.209183158307E+03    0.28819E-06   -0.26399E-06 17240   0.385E-02
   1 F= -.20918316E+03 E0= -.20918316E+03  d E =0.000000E+00
  in kB     -42.45804   -28.44659   -25.70418     0.00000     0.00000    -1.06626
  largest force 9.7 meV/Å
point 3
DAV:   8    -0.209183193121E+03   -0.49371E-06   -0.83943E-07 14224   0.135E-02
   1 F= -.20918319E+03 E0= -.20918319E+03  d E =0.000000E+00
  in kB     -42.83319   -28.90848   -25.98823     0.00000     0.00000    -1.02683
  largest force 3.7 meV/Å
point 4
DAV:   5    -0.209183204324E+03   -0.18665E-06   -0.51321E-06 24712   0.268E-02
   1 F= -.20918320E+03 E0= -.20918320E+03  d E =0.000000E+00
  in kB     -42.40615   -28.44601   -25.59248     0.00000     0.00000    -1.03138
  largest force 6.3 meV/Å
point 5
DAV:  14    -0.209183189097E+03    0.55443E-08   -0.10885E-07 12840   0.605E-03
   1 F= -.20918319E+03 E0= -.20918319E+03  d E =0.000000E+00
  in kB     -42.69080   -28.74417   -25.84138     0.00000     0.00000    -1.03319
  largest force 1.6 meV/Å
point 6
DAV:  14    -0.209183189295E+03   -0.13242E-08   -0.40648E-09 12672   0.623E-04
   1 F= -.20918319E+03 E0= -.20918319E+03  d E =0.000000E+00
  in kB     -42.65302   -28.70545   -25.80199     0.00000     0.00000    -1.03343
  largest force 3.1 meV/Å
```

The last point's cell, positions and forces are:

```
  volume of cell :      284.49
      direct lattice vectors                 reciprocal lattice vectors
    -0.000000000 -5.579866200  0.000000000     0.000000000 -0.179215767  0.000000000
    -6.012538800  0.000000000 -0.006158300    -0.166319204  0.000000000  0.000108755
    -0.005545000  0.000000000 -8.479943000     0.000120784 -0.000000000 -0.117925400

 POSITION                                       TOTAL-FORCE (eV/Angst)
 -----------------------------------------------------------------------------------
     -4.53164     -2.78993     -2.75559         0.000135      0.000000      0.000126
     -1.34635      0.00000     -2.92707        -0.000173      0.000000      0.000306
     -4.67174      0.00000     -5.55903         0.000173      0.000000     -0.000306
     -1.48644     -2.78993     -5.73052        -0.000135      0.000000     -0.000126
     -2.83782     -4.16250     -1.70798        -0.003092     -0.000325      0.000158
     -3.00904     -1.41250     -4.24305         0.000000     -0.000620      0.000000
     -3.18027     -1.41737     -6.77812         0.003092      0.000325     -0.000158
     -5.92722     -1.41027     -7.13984        -0.001671     -0.000362      0.000368
     -0.09086     -4.16960     -1.34626         0.001671      0.000362     -0.000368
     -0.09086     -1.41027     -1.34626         0.001671     -0.000362     -0.000368
     -2.83782     -1.41737     -1.70798        -0.003092      0.000325      0.000158
     -5.92722     -4.16960     -7.13984        -0.001671      0.000362      0.000368
     -3.18027     -4.16250     -6.77812         0.003092     -0.000325     -0.000158
     -3.00904     -4.16736     -4.24305         0.000000      0.000620      0.000000
     -4.95649     -2.78993     -5.26367         0.000083     -0.000000      0.000022
     -1.28443      0.00000     -5.52308        -0.000359      0.000000     -0.000481
     -1.06159     -2.78993     -3.22243        -0.000083      0.000000     -0.000022
     -4.73365      0.00000     -2.96302         0.000359      0.000000      0.000481
     -1.68313     -2.78993     -8.38056         0.000155      0.000000      0.000197
     -4.33885      0.00000     -0.09810         0.000394     -0.000000     -0.000113
     -4.33495     -2.78993     -0.10554        -0.000155     -0.000000     -0.000197
     -1.67924      0.00000     -8.38800        -0.000394      0.000000      0.000113
 -----------------------------------------------------------------------------------
    total drift:                                0.000000      0.000000      0.000000
```

Strain 3 reversed is ε₁ = −2%.

```
point 1
DAV:  14    -0.209185355413E+03    0.19969E-06   -0.12459E-06 15008   0.221E-02
   1 F= -.20918536E+03 E0= -.20918536E+03  d E =0.000000E+00
  in kB      33.81417    17.08046    16.27420     0.00000     0.00000     0.85688
  largest force 108.2 meV/Å
point 2
DAV:   9    -0.209189795443E+03    0.33073E-06   -0.67530E-06 25824   0.460E-02
   1 F= -.20918980E+03 E0= -.20918980E+03  d E =0.000000E+00
  in kB      30.82934    17.98173    16.95744     0.00000     0.00000     1.12821
  largest force 5.2 meV/Å
point 3
DAV:   7    -0.209189832541E+03   -0.65100E-06   -0.14760E-06 14484   0.117E-02
   1 F= -.20918983E+03 E0= -.20918983E+03  d E =0.000000E+00
  in kB      31.24389    18.54156    17.46302     0.00000     0.00000     1.14232
  largest force 2.4 meV/Å
point 4
DAV:   5    -0.209189832628E+03    0.51044E-07   -0.29623E-07 12996   0.893E-03
   1 F= -.20918983E+03 E0= -.20918983E+03  d E =0.000000E+00
  in kB      30.99736    18.29628    17.21703     0.00000     0.00000     1.14037
  largest force 1.7 meV/Å
point 5
DAV:  14    -0.209189832581E+03   -0.30341E-08   -0.92541E-09 12840   0.939E-04
   1 F= -.20918983E+03 E0= -.20918983E+03  d E =0.000000E+00
  in kB      31.01527    18.31557    17.23539     0.00000     0.00000     1.14139
  largest force 0.7 meV/Å
```

The last point's cell, positions and forces are:

```
  volume of cell :      273.34
      direct lattice vectors                 reciprocal lattice vectors
    -0.000000000 -5.579866200  0.000000000     0.000000000 -0.179215767  0.000000000
    -5.776753000  0.000000000 -0.006158300    -0.173107742  0.000000000  0.000108756
    -0.005327600  0.000000000 -8.479943000     0.000125714 -0.000000000 -0.117925400

 POSITION                                       TOTAL-FORCE (eV/Angst)
 -----------------------------------------------------------------------------------
     -4.35716     -2.78993     -2.77535        -0.000316      0.000000      0.000074
     -1.29725      0.00000     -2.94276        -0.000054      0.000000     -0.000089
     -4.48483      0.00000     -5.54334         0.000054      0.000000      0.000089
     -1.42492     -2.78993     -5.71075         0.000316      0.000000     -0.000074
     -2.74749     -4.16844     -1.69984        -0.000057     -0.000411     -0.000210
     -2.89104     -1.41695     -4.24305         0.000000      0.000524     -0.000000
     -3.03459     -1.41142     -6.78627         0.000057      0.000411      0.000210
     -5.70232     -1.41078     -7.12409        -0.000345      0.000315     -0.000378
     -0.07976     -4.16908     -1.36201         0.000345     -0.000315      0.000378
     -0.07976     -1.41078     -1.36201         0.000345      0.000315      0.000378
     -2.74749     -1.41142     -1.69984        -0.000057      0.000411     -0.000210
     -5.70232     -4.16908     -7.12409        -0.000345     -0.000315     -0.000378
     -3.03459     -4.16844     -6.78627         0.000057     -0.000411      0.000210
     -2.89104     -4.16292     -4.24305         0.000000     -0.000524     -0.000000
     -4.74894     -2.78993     -5.26938        -0.000191      0.000000     -0.000463
     -1.23862      0.00000     -5.51321         0.000564      0.000000      0.000421
     -1.03314     -2.78993     -3.21672         0.000191      0.000000      0.000463
     -4.54346      0.00000     -2.97290        -0.000564      0.000000     -0.000421
     -1.60393     -2.78993     -8.39334         0.000438      0.000000      0.000113
     -4.18619      0.00000     -0.08761        -0.000078      0.000000      0.000182
     -4.17815     -2.78993     -0.09276        -0.000438      0.000000     -0.000113
     -1.59589      0.00000     -8.39849         0.000078      0.000000     -0.000182
 -----------------------------------------------------------------------------------
    total drift:                                0.000000     -0.000000     -0.000000
```

Strain 4 is ε₂ = 2%.

```
point 1
DAV:  14    -0.209192430529E+03   -0.47465E-07   -0.10410E-06 14976   0.171E-02
   1 F= -.20919243E+03 E0= -.20919243E+03  d E =0.000000E+00
  in kB     -29.84295   -37.19505   -27.02909     0.00000     0.00000     0.10506
  largest force 103.9 meV/Å
point 2
DAV:  10    -0.209197546251E+03   -0.88620E-06   -0.80634E-06 26600   0.497E-02
   1 F= -.20919755E+03 E0= -.20919755E+03  d E =0.000000E+00
  in kB     -30.33949   -33.89350   -27.26366     0.00000     0.00000    -0.30939
  largest force 25.9 meV/Å
point 3
DAV:   8    -0.209198011010E+03   -0.52524E-06   -0.27300E-06 16480   0.193E-02
   1 F= -.20919801E+03 E0= -.20919801E+03  d E =0.000000E+00
  in kB     -30.22281   -33.84443   -27.17345     0.00000     0.00000    -0.22703
  largest force 3.7 meV/Å
point 4
DAV:   8    -0.209198033260E+03   -0.55552E-08   -0.57266E-07 13704   0.126E-02
   1 F= -.20919803E+03 E0= -.20919803E+03  d E =0.000000E+00
  in kB     -30.07283   -33.67473   -26.96584     0.00000     0.00000    -0.29676
  largest force 3.0 meV/Å
point 5
DAV:  14    -0.209198036484E+03    0.39508E-08   -0.45042E-08 12804   0.539E-03
   1 F= -.20919804E+03 E0= -.20919804E+03  d E =0.000000E+00
  in kB     -30.08332   -33.65656   -26.98051     0.00000     0.00000    -0.28087
  largest force 2.7 meV/Å
point 6
DAV:  14    -0.209198036444E+03   -0.47185E-08   -0.10207E-09 12632   0.578E-04
   1 F= -.20919804E+03 E0= -.20919804E+03  d E =0.000000E+00
  in kB     -30.08032   -33.65247   -26.97519     0.00000     0.00000    -0.28072
  largest force 2.3 meV/Å
```

The last point's cell, positions and forces are:

```
  volume of cell :      284.49
      direct lattice vectors                 reciprocal lattice vectors
     0.000000000 -5.691463500  0.000000000     0.000000000 -0.175701733  0.000000000
    -5.894645900 -0.000000000 -0.006158300    -0.169645588  0.000000000  0.000108756
    -0.005436300 -0.000000000 -8.479943000     0.000123200  0.000000000 -0.117925400

 POSITION                                       TOTAL-FORCE (eV/Angst)
 -----------------------------------------------------------------------------------
     -4.44663     -2.84573     -2.77235         0.000241     -0.000000      0.000036
     -1.34228     -0.00000     -2.91338         0.000013     -0.000000      0.000249
     -4.55780     -0.00000     -5.57272        -0.000013     -0.000000     -0.000249
     -1.45346     -2.84573     -5.71375        -0.000241     -0.000000     -0.000036
     -2.81296     -4.24745     -1.69643         0.000286      0.000610      0.000073
     -2.95004     -1.44428     -4.24305         0.000000     -0.002168      0.000000
     -3.08712     -1.44401     -6.78967        -0.000286     -0.000610     -0.000073
     -5.82353     -1.43674     -7.12731         0.000325     -0.000165      0.001236
     -0.07655     -4.25472     -1.35879        -0.000325      0.000165     -0.001236
     -0.07655     -1.43674     -1.35879        -0.000325     -0.000165     -0.001236
     -2.81296     -1.44401     -1.69643         0.000286     -0.000610      0.000073
     -5.82353     -4.25472     -7.12731         0.000325      0.000165      0.001236
     -3.08712     -4.24745     -6.78967        -0.000286      0.000610     -0.000073
     -2.95004     -4.24718     -4.24305         0.000000      0.002168      0.000000
     -4.83403     -2.84573     -5.28771         0.001607     -0.000000     -0.001640
     -1.25429     -0.00000     -5.50450         0.001061     -0.000000     -0.000061
     -1.06605     -2.84573     -3.19840        -0.001607     -0.000000      0.001640
     -4.64580     -0.00000     -2.98160        -0.001061     -0.000000      0.000061
     -1.63332     -2.84573     -8.39849        -0.000828     -0.000000     -0.000285
     -4.27027     -0.00000     -0.08108         0.000663     -0.000000      0.000382
     -4.26676     -2.84573     -0.08761         0.000828     -0.000000      0.000285
     -1.62981     -0.00000     -8.40502        -0.000663     -0.000000     -0.000382
 -----------------------------------------------------------------------------------
    total drift:                               -0.000000     -0.000000      0.000000
```

Strain 4 reversed is ε₂ = −2%.

```
point 1
DAV:  15    -0.209196058142E+03   -0.76259E-07   -0.51825E-07 14824   0.147E-02
   1 F= -.20919606E+03 E0= -.20919606E+03  d E =0.000000E+00
  in kB      16.05083    28.29569    16.25030     0.00000     0.00000    -0.13311
  largest force 113.2 meV/Å
point 2
DAV:  13    -0.209201461409E+03   -0.88839E-08   -0.85672E-07 14600   0.198E-02
   1 F= -.20920146E+03 E0= -.20920146E+03  d E =0.000000E+00
  in kB      16.30439    22.92219    16.00376     0.00000     0.00000     0.31241
  largest force 19.8 meV/Å
point 3
DAV:   9    -0.209202822140E+03   -0.95054E-06   -0.10049E-05 30656   0.452E-02
   1 F= -.20920282E+03 E0= -.20920282E+03  d E =0.000000E+00
  in kB      16.05532    24.27645    16.45966     0.00000     0.00000    -0.05210
  largest force 18.5 meV/Å
point 4
DAV:   8    -0.209203047313E+03   -0.37640E-06   -0.22819E-06 15816   0.237E-02
   1 F= -.20920305E+03 E0= -.20920305E+03  d E =0.000000E+00
  in kB      16.17163    24.44206    16.36748     0.00000     0.00000     0.00499
  largest force 8.1 meV/Å
point 5
DAV:  14    -0.209203055361E+03    0.74942E-09   -0.49697E-08 12856   0.531E-03
   1 F= -.20920306E+03 E0= -.20920306E+03  d E =0.000000E+00
  in kB      16.27169    24.38462    16.46195     0.00000     0.00000    -0.02851
  largest force 2.8 meV/Å
point 6
DAV:  14    -0.209203055629E+03   -0.11023E-08   -0.27001E-09 12716   0.621E-04
   1 F= -.20920306E+03 E0= -.20920306E+03  d E =0.000000E+00
  in kB      16.26153    24.37376    16.45106     0.00000     0.00000    -0.02814
  largest force 3.2 meV/Å
```

The last point's cell, positions and forces are:

```
  volume of cell :      273.34
      direct lattice vectors                 reciprocal lattice vectors
    -0.000000000 -5.468268900  0.000000000     0.000000000 -0.182873231  0.000000000
    -5.894645900  0.000000000 -0.006158300    -0.169645588  0.000000000  0.000108756
    -0.005436300  0.000000000 -8.479943000     0.000123200 -0.000000000 -0.117925400

 POSITION                                       TOTAL-FORCE (eV/Angst)
 -----------------------------------------------------------------------------------
     -4.44053     -2.73413     -2.75405        -0.000924      0.000000     -0.000741
     -1.29173      0.00000     -2.96326         0.000731      0.000000     -0.000645
     -4.60835      0.00000     -5.52284        -0.000731      0.000000      0.000645
     -1.45956     -2.73413     -5.73206         0.000924      0.000000      0.000741
     -2.76247     -4.08317     -1.71492        -0.002991     -0.000687     -0.000831
     -2.95004     -1.38423     -4.24305        -0.000000      0.000703      0.000000
     -3.13761     -1.38510     -6.77118         0.002991      0.000687      0.000831
     -5.80116     -1.38448     -7.14048        -0.002198      0.000175     -0.001096
     -0.09892     -4.08379     -1.34562         0.002198     -0.000175      0.001096
     -0.09892     -1.38448     -1.34562         0.002198      0.000175      0.001096
     -2.76247     -1.38510     -1.71492        -0.002991      0.000687     -0.000831
     -5.80116     -4.08379     -7.14048        -0.002198     -0.000175     -0.001096
     -3.13761     -4.08317     -6.77118         0.002991     -0.000687      0.000831
     -2.95004     -4.08403     -4.24305        -0.000000     -0.000703      0.000000
     -4.87607     -2.73413     -5.24300        -0.001078      0.000000      0.001293
     -1.27541      0.00000     -5.54152        -0.001642      0.000000     -0.001052
     -1.02401     -2.73413     -3.24310         0.001078      0.000000     -0.001293
     -4.62467      0.00000     -2.94458         0.001642      0.000000      0.001052
     -1.65724     -2.73413     -8.36943         0.000122      0.000000      0.000413
     -4.25189      0.00000     -0.11121        -0.000003      0.000000     -0.000794
     -4.24284     -2.73413     -0.11667        -0.000122      0.000000     -0.000413
     -1.64819      0.00000     -8.37489         0.000003      0.000000      0.000794
 -----------------------------------------------------------------------------------
    total drift:                               -0.000000      0.000000     -0.000000
```

### From the stresses to their changes

With a finite basis, VASP's normal stresses carry an offset, which its energies don't, and which falls as one over the volume. It can be read from any strain that changes the volume, provided that both its cells settled and stayed in the same state. Between the two signs, Simpson's rule gives the work per volume as (σ₊ + 4σ₀ + σ₋)·ε/3, and the excess of that over the rise in energy per volume, divided by the change in relative volume, is the offset.

| strain | work (MPa) | rise in energy (MPa) | change in relative volume | offset (GPa) |
| --- | --- | --- | --- | --- |
| 1 | 15.23 | -8.92 | 0.040 | 0.604 |
| 3 | 27.05 | 3.82 | 0.040 | 0.581 |
| 4 | 26.12 | 2.88 | 0.040 | 0.581 |

Their median, 0.581 GPa, times the unstrained volume over the cell's own, is taken off every normal stress from here on. The values span 0.023 GPa. That leaves the unstrained cell with a stress of 0.142 0.167 0.052 0.000 0.005 0.000 GPa.

Strain 1. Less the offset, the relaxed stress is 2.097 2.182 3.740 2.221 0.127 0.047 GPa, and the opposite strain's -2.224 -2.215 -4.681 -2.533 -0.159 0.003. Half their difference is 2.161 2.199 4.210 2.377 0.143 0.022 GPa. From the first points, with the atoms clamped, it is 2.148 2.195 4.385 2.609 0.112 0.029 GPa. The atoms relaxed away from where the strain put them. Taking half the difference between the two signs, the root mean square and the largest shift of each element are, in mÅ: Si 15.7 and 18.7; Cu 15.8 and 22.8; Zn 22.0 and 33.4.

Strain 2. Less the offset, the relaxed stress is 0.056 0.018 0.004 -0.218 2.581 2.398 GPa, and the opposite strain's -0.317 0.066 -0.470 -0.287 -2.418 -2.332. Half their difference is 0.186 -0.024 0.237 0.034 2.500 2.365 GPa. From the first points, with the atoms clamped, it is 0.096 -0.058 0.156 0.036 2.729 2.506 GPa. The atoms relaxed away from where the strain put them. Taking half the difference between the two signs, the root mean square and the largest shift of each element are, in mÅ: Si 22.2 and 26.1; Cu 15.0 and 19.7; Zn 15.9 and 28.9.

Strain 3. Less the offset, the relaxed stress is 3.696 2.301 2.011 0.000 0.103 0.000 GPa, and the opposite strain's -3.694 -2.424 -2.316 0.000 -0.114 0.000. Half their difference is 3.695 2.363 2.163 0.000 0.109 0.000 GPa. From the first points, with the atoms clamped, it is 3.909 2.310 2.122 0.000 0.065 0.000 GPa. The atoms relaxed away from where the strain put them. Taking half the difference between the two signs, the root mean square and the largest shift of each element are, in mÅ: Si 9.1 and 10.0; Cu 9.3 and 11.7; Zn 8.3 and 10.3.

Strain 4. Less the offset, the relaxed stress is 2.438 2.796 2.128 0.000 0.028 0.000 GPa, and the opposite strain's -2.219 -3.030 -2.238 0.000 0.003 0.000. Half their difference is 2.329 2.913 2.183 0.000 0.013 0.000 GPa. From the first points, with the atoms clamped, it is 2.306 3.286 2.176 0.000 -0.012 0.000 GPa. The atoms relaxed away from where the strain put them. Taking half the difference between the two signs, the root mean square and the largest shift of each element are, in mÅ: Si 26.0 and 35.5; Cu 19.0 and 26.9; Zn 22.7 and 30.7.

### Checks

The energies give a second estimate of each strain's stiffness, ε·Cε/|ε|², which owes nothing to the stresses. It can be much noisier, since the number of plane waves changes in steps with the cell, and so is only a check against gross errors. The sag is the work done on a cell, by the trapezoid rule, less its rise in energy, as a mean over the two signs. It is near zero if the response is linear, and large if the atoms or electrons fell into another state.

| strain | stiffness from the stresses (GPa) | from the energies (GPa) | mean sag (meV/atom) | largest shift of an atom (mÅ) | largest stress that the fit misses (GPa) |
| --- | --- | --- | --- | --- | --- |
| 1 | 119.6 | 119.3 | 0.018 | 40.6 | 0.010 |
| 2 | 81.1 | 80.9 | 0.012 | 33.5 | 0.013 |
| 3 | 184.8 | 186.1 | -0.022 | 19.4 | 0.017 |
| 4 | 145.6 | 145.8 | -0.003 | 37.3 | 0.020 |

To test the k-mesh, strain 1's relaxed cells were calculated again on a 10×10×7 mesh, without relaxing further. Less the offset, the stress came out, in GPa, as:

```
strain 1          2.3160 2.0895 3.7052 2.2201 0.1616 0.0075
strain 1 reversed -2.1041 -2.1944 -4.7291 -2.4786 -0.1218 0.0031
```

Divided by the strain's smallest component, 2%, the change in half their difference moves a constant by at most 2.84 GPa.

To test the strain's size, strain 2 was repeated at half of it.

For ε₅ = 1.5%, ε₆ = 1.5%, the points were:

```
point 1
DAV:  15    -0.209217214077E+03    0.97643E-08   -0.82351E-07 23264   0.203E-02
   1 F= -.20921721E+03 E0= -.20921721E+03  d E =0.000000E+00
  in kB      -7.21883    -6.83297    -6.41878   -12.41563     0.57988   -13.83549
  largest force 69.3 meV/Å
point 2
DAV:   9    -0.209219227412E+03   -0.56040E-06   -0.31961E-06 29656   0.325E-02
   1 F= -.20921923E+03 E0= -.20921923E+03  d E =0.000000E+00
  in kB      -7.70069    -7.53799    -6.89533   -11.78672     0.54764   -12.68156
  largest force 17.3 meV/Å
point 3
DAV:   8    -0.209219291915E+03    0.64939E-06   -0.42955E-06 34024   0.429E-02
   1 F= -.20921929E+03 E0= -.20921929E+03  d E =0.000000E+00
  in kB      -7.43760    -6.85333    -6.47076   -11.77020     0.52300   -12.83755
  largest force 9.0 meV/Å
point 4
DAV:   8    -0.209219351008E+03   -0.32110E-06   -0.11255E-06 20648   0.207E-02
   1 F= -.20921935E+03 E0= -.20921935E+03  d E =0.000000E+00
  in kB      -7.54666    -7.07734    -6.62995   -11.81699     0.52024   -12.86248
  largest force 4.7 meV/Å
point 5
DAV:  14    -0.209219329126E+03   -0.63908E-07   -0.10749E-07 20212   0.428E-03
   1 F= -.20921933E+03 E0= -.20921933E+03  d E =0.000000E+00
  in kB      -7.51336    -7.26276    -6.66433   -11.86027     0.51572   -12.89438
  largest force 5.1 meV/Å
point 6
DAV:  14    -0.209219354623E+03   -0.21242E-07   -0.21065E-07 19984   0.337E-03
   1 F= -.20921935E+03 E0= -.20921935E+03  d E =0.000000E+00
  in kB      -7.55412    -7.16017    -6.65527   -11.82702     0.52081   -12.87040
  largest force 2.7 meV/Å
point 7
DAV:  14    -0.209219354794E+03    0.16335E-08   -0.39962E-09 19692   0.774E-04
   1 F= -.20921935E+03 E0= -.20921935E+03  d E =0.000000E+00
  in kB      -7.55140    -7.15700    -6.65234   -11.82696     0.52080   -12.87027
  largest force 1.6 meV/Å
```

For ε₅ = −1.5%, ε₆ = −1.5%, the points were:

```
point 1
DAV:  15    -0.209217801111E+03    0.18528E-06   -0.82197E-07 23232   0.213E-02
   1 F= -.20921780E+03 E0= -.20921780E+03  d E =0.000000E+00
  in kB      -5.88692    -7.59268    -4.79936    12.26850     1.00605    13.17440
  largest force 51.1 meV/Å
point 2
DAV:   8    -0.209219731940E+03   -0.79027E-06   -0.95537E-06 45488   0.530E-02
   1 F= -.20921973E+03 E0= -.20921973E+03  d E =0.000000E+00
  in kB      -5.40298    -7.50881    -4.33608    11.65183     0.93330    12.13079
  largest force 5.5 meV/Å
point 3
DAV:   8    -0.209219750586E+03   -0.17429E-06   -0.11351E-06 21080   0.231E-02
   1 F= -.20921975E+03 E0= -.20921975E+03  d E =0.000000E+00
  in kB      -5.30316    -7.55085    -4.23662    11.62355     0.97643    12.11948
  largest force 5.0 meV/Å
point 4
DAV:   5    -0.209219734312E+03   -0.78042E-07   -0.15814E-06 25556   0.233E-02
   1 F= -.20921973E+03 E0= -.20921973E+03  d E =0.000000E+00
  in kB      -5.45295    -7.67903    -4.37727    11.62176     0.98565    12.10033
  largest force 11.4 meV/Å
point 5
DAV:  14    -0.209219747134E+03   -0.93751E-08   -0.90802E-08 20200   0.300E-03
   1 F= -.20921975E+03 E0= -.20921975E+03  d E =0.000000E+00
  in kB      -5.35648    -7.59539    -4.29430    11.63128     0.95593    12.12658
  largest force 3.6 meV/Å
point 6
DAV:  14    -0.209219748902E+03   -0.20907E-07   -0.84834E-08 20056   0.437E-03
   1 F= -.20921975E+03 E0= -.20921975E+03  d E =0.000000E+00
  in kB      -5.47896    -7.58622    -4.40898    11.67280     0.96672    12.15020
  largest force 2.0 meV/Å
point 7
DAV:  14    -0.209219749028E+03   -0.22919E-09   -0.47854E-09 19680   0.792E-04
   1 F= -.20921975E+03 E0= -.20921975E+03  d E =0.000000E+00
  in kB      -5.48163    -7.58807    -4.41257    11.67310     0.96687    12.15073
  largest force 1.9 meV/Å
```

Less the offset, the relaxed stress is 0.174 0.135 0.084 -0.052 1.287 1.183 GPa, and the opposite strain's -0.033 0.178 -0.140 -0.097 -1.215 -1.167. Half their difference is 0.103 -0.022 0.112 0.022 1.251 1.175 GPa. Doubled, that is 0.207 -0.043 0.224 0.045 2.502 2.350 GPa, against the whole strain's 0.186 -0.024 0.237 0.034 2.500 2.365. The difference has a part of 0.0038 GPa that is common to the three normal stresses, and at most 0.0245 GPa besides. The first is read as noise in the pressure, which any strain would have, and over a normal strain of 2% it is 0.19 GPa in a constant. The second holds noise as well as any curvature, and over the whole strain's smallest component, 3%, it is 0.82 GPa.

### The tensor

A least-squares fit of a tensor with the crystal's symmetry to all these stresses has 7 to spare. It leaves at most 1.00 GPa unexplained in a constant, and a standard deviation of 0.73 GPa. With the atoms relaxed it is, in GPa:

```
   184.8    117.3    108.1      0.0      6.0      0.0
   117.3    145.6    109.5      0.0     -0.4      0.0
   108.1    109.5    210.5      0.0      7.7      0.0
     0.0      0.0      0.0     79.2      0.0      0.9
     6.0     -0.4      7.7      0.0     83.3      0.0
     0.0      0.0      0.0      0.9      0.0     78.8
```

With the atoms clamped it is:

```
   195.4    115.4    106.8      0.0      3.2      0.0
   115.4    164.3    109.3      0.0     -1.5      0.0
   106.8    109.3    219.3      0.0      5.3      0.0
     0.0      0.0      0.0     87.0      0.0      1.1
     3.2     -1.5      5.3      0.0     91.0      0.0
     0.0      0.0      0.0      1.1      0.0     83.5
```

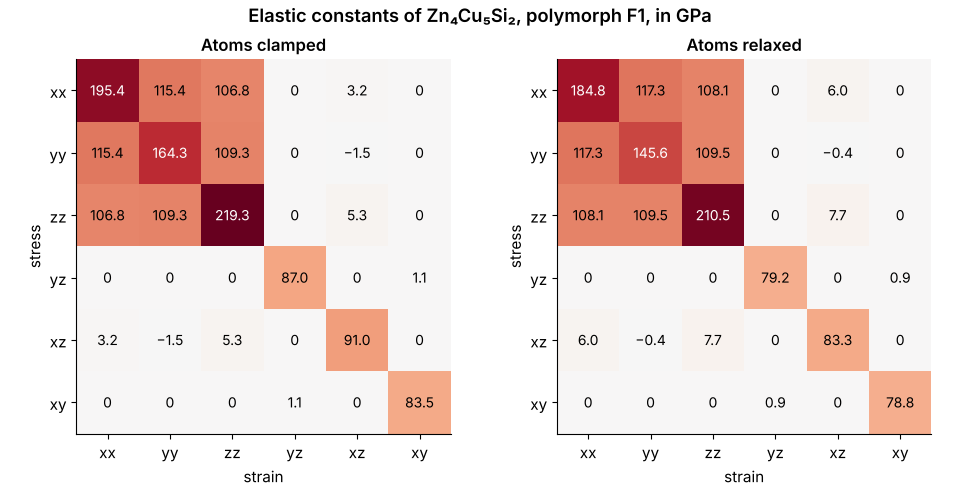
The elastic constants of polymorph F1 in GPa, with the atoms carried along by the strain (left) and after they relax (right). The atoms' own relaxation lowers the six diagonal constants by 4 to 11%.

The error bar of a constant is taken as the root of the summed squares of the fit's scatter, the change with the mesh and the change with the size of the strain, which is √(0.73² + 2.84² + 0.82²) = 3.05 GPa. A constant with an index of 1, 2 or 3 also has the noise in the pressure, which makes √(3.05² + 0.19²) = 3.06 GPa. It covers those alone, as far as the runs here test them. It leaves out the cutoff, the Fourier grids, the limit on forces, the stress left in the unstrained cell, the functional's error and the effect of temperature.

A crystal is mechanically stable if every strain costs energy, which needs all six eigenvalues to be positive in Kelvin's form, where each shear's row and column is multiplied by √2. They are 43.2, 92.0, 156.1, 160.0, 166.6 and 405.7 GPa. It is mechanically stable, since the tensor's least eigenvalue is 43.2 GPa, for a strain in the proportions ε₁ = −0.65, ε₂ = 1, ε₃ = −0.24, ε₅ = 0.1. This tests uniform strains only. The atoms relax within each strained cell's own size and symmetry, so an unstable vibration need not show.

### A polycrystal's moduli

The compliance is the tensor's inverse. In 1/TPa it is:

```
   11.51    -7.96    -1.74     0.00    -0.70     0.00
   -7.96    16.81    -4.70     0.00     1.08     0.00
   -1.74    -4.70     8.11     0.00    -0.64     0.00
    0.00     0.00     0.00    12.62     0.00    -0.15
   -0.70     1.08    -0.64     0.00    12.12     0.00
    0.00     0.00     0.00    -0.15     0.00    12.69
```

Voigt's bound gives every grain the same strain. With A = C₁₁ + C₂₂ + C₃₃ = 540.9, B = C₁₂ + C₁₃ + C₂₃ = 334.9 and D = C₄₄ + C₅₅ + C₆₆ = 241.4 GPa, the bulk modulus is (A + 2B)/9 = 134.5 GPa and the shear modulus (A − B + 3D)/15 = 62.0 GPa. Reuss's bound gives every grain the same stress. The same sums of the compliance are A′ = 36.43, B′ = -14.40 and D′ = 37.43 per TPa, so the bulk modulus is 1/(A′ + 2B′) = 131.0 GPa and the shear modulus 15/(4A′ − 4B′ + 3D′) = 47.5 GPa.

Hill's means of the two bounds are K = 132.8 GPa and G = 54.8 GPa. Young's modulus is then 9KG/(3K + G) = 144.4 GPa, and Poisson's ratio (3K − 2G)/(6K + 2G) = 0.319. The universal index of anisotropy comes from the ratios of the bounds, as 5 × 62.010/47.527 + 134.532/131.041 − 6 = 1.55, where an isotropic solid has 0.

Pugh's ratio K/G is 2.42. The larger it is, the more easily the crystal shears for its resistance to compression.

### How it depends on direction

Written with four indices, C_ijkl is the entry of Voigt's matrix, and S_ijkl is that of the compliance above, halved for each of its two pairs of indices that is a shear. Along a unit vector n, Young's modulus is 1/(S_ijkl n_i n_j n_k n_l), and the linear compressibility, by which a pressure shortens that direction, is S_ijkk n_i n_j. The shear modulus and Poisson's ratio also depend on a second direction at right angles, so the table has their ranges. The squares of the three sound speeds are the eigenvalues of C_ijkl n_j n_l over the density. The directions are those of the conventional cell.

| direction | Young's modulus (GPa) | linear compressibility (1/TPa) | shear modulus (GPa) | Poisson's ratio | sound speeds (km/s) |
| --- | --- | --- | --- | --- | --- |
| [1 0 0] | 86.9 | 1.81 | 78.8 to 82.5 | 0.15 to 0.69 | 3.23, 3.31, 4.95 |
| [0 1 0] | 59.5 | 4.15 | 78.1 to 80.0 | 0.27 to 0.48 | 3.21, 3.25, 4.39 |
| [0 0 1] | 123.2 | 1.67 | 79.2 to 82.5 | 0.21 to 0.58 | 3.24, 3.31, 5.28 |
| [1 1 0] | 162.6 | 2.92 | 22.6 to 81.3 | 0.01 to 0.51 | 1.77, 3.28, 5.41 |
| [1 0 1] | 134.7 | 1.84 | 45.9 to 78.2 | -0.09 to 0.84 | 2.57, 3.22, 5.43 |
| [1 0 −1] | 161.7 | 1.59 | 46.0 to 80.0 | -0.11 to 0.85 | 2.53, 3.25, 5.74 |
| [0 1 1] | 162.2 | 2.42 | 32.2 to 82.0 | 0.02 to 0.59 | 2.33, 3.29, 5.50 |
| [1 1 1] | 186.9 | 2.36 | 33.1 to 52.4 | 0.17 to 0.39 | 2.53, 2.74, 5.57 |
| [1 1 −1] | 203.6 | 2.17 | 36.3 to 51.6 | 0.22 to 0.34 | 2.64, 2.73, 5.77 |

Over all directions, given as Cartesian unit vectors, Young's modulus runs from 59.5 GPa along (0.00, 1.00, 0.00) to 208.3 GPa along (0.58, -0.51, 0.64), and the linear compressibility runs from 1.59 per TPa along (0.52, 0.00, 0.85) to 4.15 per TPa along (0.00, 1.00, 0.00). The shear modulus runs from 22.5 to 83.1 GPa, and Poisson's ratio from -0.16 to 0.91. For some directions of pull it widens sideways, with a negative Poisson's ratio.

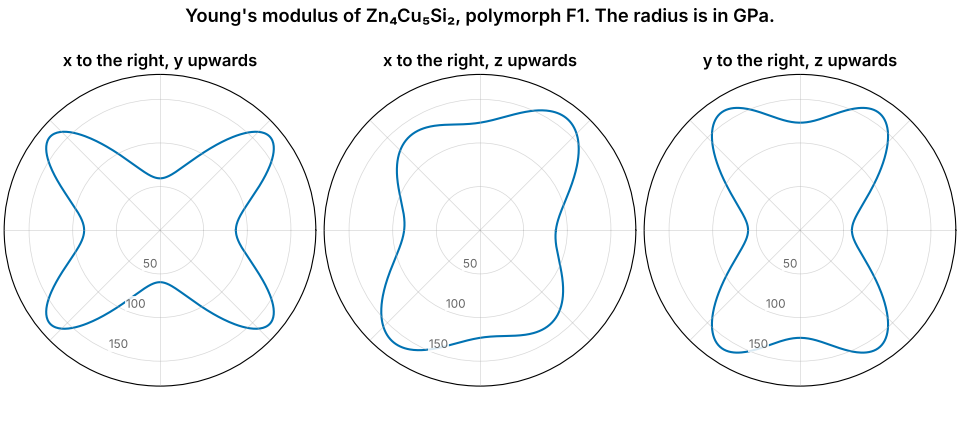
Young's modulus of polymorph F1 along each direction in the three Cartesian planes. An isotropic solid would give three equal circles. Over all directions, in these planes or not, it runs from 59.5 to 208.3 GPa.

### Sound and the Debye temperature

With the standard atomic masses, the cell's 1270.84 u in 278.92 Å³ make a density ρ of 7.566 g/cm³. In a polycrystal the longitudinal speed is √((K + 4G/3)/ρ) = 5.216 km/s and the transverse √(G/ρ) = 2.690 km/s. With these as v_l and v_t, Debye's mean speed is v = [(2/v_t³ + 1/v_l³)/3]^(−1/3) = 3.012 km/s. Averaging the single crystal's own 1/v³ over directions gives 2.974 km/s instead. With 22 atoms in the cell, Debye's wave number is k_D = (6π² N/V)^(1/3) = 1.6716 per Å, and the Debye temperature is ħ k_D v/k_B = 385 K. It governs the lattice's heat capacity at low temperatures, and ignores the optical branches.

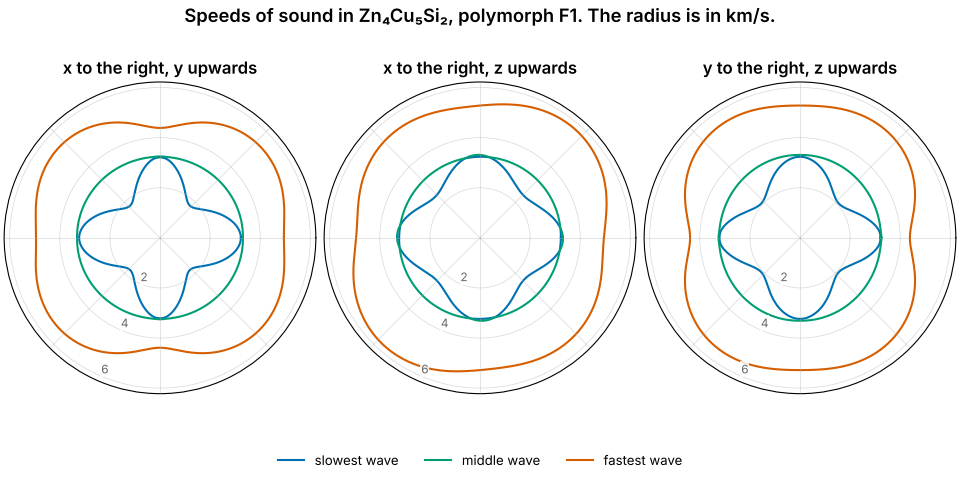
The phase speeds of the three sound waves of polymorph F1 along each direction in the three Cartesian planes. In these planes the slowest falls to 1.75 km/s, and the fastest reaches 5.76 km/s.

For error bars, the working above was repeated on 1,000 tensors. In each, every independent constant was shifted by a Gaussian draw with a standard deviation of 3.05 GPa. The noise in the pressure, 0.19 GPa, was drawn once for all the constants whose indices are both at most 3, and separately for each that has one such index. Half the range that holds the middle 68% of the results gives K = 132.8 ± 1.3 GPa, G = 54.8 ± 1.3 GPa, a Young's modulus of 144.4 ± 3.1 GPa, a Poisson's ratio of 0.319 ± 0.004, a longitudinal speed of 5.22 ± 0.02 km/s, a transverse speed of 2.69 ± 0.03 km/s and a Debye temperature of 385 ± 4 K. These leave out the uncertainty of Hill's mean itself, which the bounds put within ±1.7 GPa for K and ±7.2 GPa for G.

### Films

A film that is held to a substrate has an equal strain e in its plane and no stress on its faces. Its energy per volume is M e², where M is the plane's biaxial modulus, and its strain along the normal is proportional to e. The tensor gives these for the low-index planes:

| plane | biaxial modulus (GPa) | normal strain over e | energy at a misfit of 2% (meV/atom) |
| --- | --- | --- | --- |
| (1 0 0) | 150.2 | -1.22 | 4.8 |
| (0 1 0) | 129.1 | -1.56 | 4.1 |
| (0 0 1) | 169.9 | -1.03 | 5.4 |
| (1 1 0) | 256.9 | -0.79 | 8.1 |
| (1 0 1) | 219.5 | -0.92 | 6.9 |
| (1 0 −1) | 214.9 | -0.84 | 6.8 |
| (0 1 1) | 216.1 | -1.06 | 6.8 |
| (1 1 1) | 273.6 | -0.70 | 8.7 |
| (1 1 −1) | 263.1 | -0.70 | 8.3 |

### How far to trust it

These are the constants of a perfect crystal at 0 K without vibrations. Warming usually softens a crystal, and pores soften a polycrystal much more. No error bar here covers the functional's own error.

## Ideal strength of Zn4Cu5Si2, polymorph F1

The ideal strength is the highest stress that a perfect crystal bears before it gives way. A real one fails at its flaws far sooner, but the ideal strength sets the limit, and shows which bonds go first and whether shear or tension is the easier way to fail.

The values are for this polymorph's structure F1-1.

The settings and the unstrained structure are those of the elastic constants: VASP with plane waves up to 600 eV and r²SCAN+rVV10, in a cell of 22 atoms with a 8×7×5 k-mesh. In this calculation the cell at rest has no gap, so every cell's levels are filled by linear tetrahedra, whether or not its distortion opens one. There is no spin polarisation or spin–orbit coupling. A load is applied in steps, each to the last one's relaxed cell. One strain is imposed, and the other five and the atoms relax until those stresses match the unstrained cell's, to forces under 10 meV/Å, or 20 after eight points. A relaxation starts from a guess in the open learned potential PET-OMat, where that stays near the start. That guess could break a bond too soon, so where the stress falls by over 3% straight after its highest, the step is done again without it. A load ends once its stress has fallen by about 2% from its highest, or after twelve steps, or at a step that doesn't settle. So only the first peak is found, which may be a slip or a change of structure rather than a fracture. The first pull is across the most widely spaced planes. The shear slides the most widely spaced planes along their shortest repeat, in one sense only. The cell keeps whatever symmetry the load leaves it, so a weaker way of failing that breaks that symmetry, or needs a larger cell, would be missed. The numbers of k-points and of points in the Fourier grids stay as they were, so along a stretch the k-mesh gets finer and the grids coarser.

For each point the listings have VASP's last cycle, its energy in eV and its stress, and then the largest force. The stress is in kbar, in the order xx, yy, zz, xy, yz, zx, and is positive in compression. In the tables it is multiplied by −0.1 and resolved on the load. It is the true stress, and the strain is the engineering one. Normal stresses first have the finite basis's offset taken off, which is 0.581 GPa, with tension positive, times the unstrained volume over the cell's own. The unstrained cell keeps a stress of 0.142 0.167 0.052 0.000 0.005 0.000 GPa, with tension positive and in the order xx, yy, zz, yz, xz, xy. Indices are the conventional cell's, and Cartesian directions refer to the frame that has x along a, y along b and z along c. The unstrained cell's last point was:

```
DAV:  14    -0.209251321157E+03    0.26703E-08   -0.13113E-09 12408   0.465E-04
   1 F= -.20925132E+03 E0= -.20925132E+03  d E =0.000000E+00
  in kB      -7.23444    -7.47647    -6.32731     0.00000    -0.00000    -0.04612
```

### The pull along [0 0 1]

In Cartesian axes the pull is along (0.00, 0.00, 1.00). Each step adds a strain of 3% to the last cell. At step 5 the stress fell when the relaxation started from the guess, so that run is set aside, and from that step on the listings are of runs without one.

Step 1:

```
point 1
DAV:  14    -0.209169275369E+03    0.28966E-06   -0.80298E-07 14952   0.271E-02
   1 F= -.20916928E+03 E0= -.20916928E+03  d E =0.000000E+00
  in kB      -9.01732    -7.19426   -38.31740     0.00000     0.00000    -0.57136
  largest force 42.7 meV/Å
point 2
DAV:  10    -0.209170647227E+03   -0.26953E-06   -0.71251E-06 26504   0.549E-02
   1 F= -.20917065E+03 E0= -.20917065E+03  d E =0.000000E+00
  in kB      -7.78545    -7.98758   -37.09442     0.00000     0.00000     0.00298
  largest force 17.2 meV/Å
point 3
DAV:  13    -0.209171033870E+03    0.36941E-06   -0.14693E-07 13132   0.555E-03
   1 F= -.20917103E+03 E0= -.20917103E+03  d E =0.000000E+00
  in kB      -6.86217    -7.12692   -36.27194     0.00000     0.00000     0.02942
  largest force 3.4 meV/Å
```

The last point's cell, positions and forces are:

```
  volume of cell :      280.58
      direct lattice vectors                 reciprocal lattice vectors
    -0.000000000 -5.510758735  0.000000000     0.000000000 -0.181463216  0.000000000
    -5.829320826 -0.000000000 -0.003301923    -0.171546581  0.000000000  0.000016778
    -0.000854271 -0.000000000 -8.734329769     0.000064851 -0.000000000 -0.114490760

 POSITION                                       TOTAL-FORCE (eV/Angst)
 -----------------------------------------------------------------------------------
     -4.39513     -2.75538     -2.85969         0.002628      0.000000      0.002214
     -1.30586     -0.00000     -3.03726        -0.002738      0.000000      0.001456
     -4.52431     -0.00000     -5.70037         0.002738      0.000000     -0.001456
     -1.43504     -2.75538     -5.87794        -0.002628      0.000000     -0.002214
     -2.76714     -4.11781     -1.76287        -0.003169     -0.000653      0.000258
     -2.91509     -1.39024     -4.36882         0.000000      0.000029      0.000000
     -3.06304     -1.39295     -6.97476         0.003169      0.000653     -0.000258
     -5.74305     -1.39597     -7.32871        -0.001688      0.000392     -0.000165
     -0.08713     -4.11479     -1.40892         0.001688     -0.000392      0.000165
     -0.08713     -1.39597     -1.40892         0.001688      0.000392      0.000165
     -2.76714     -1.39295     -1.76287        -0.003169      0.000653      0.000258
     -5.74305     -4.11479     -7.32871        -0.001688     -0.000392     -0.000165
     -3.06304     -4.11781     -6.97476         0.003169     -0.000653     -0.000258
     -2.91509     -4.12051     -4.36882        -0.000000     -0.000029      0.000000
     -4.80011     -2.75538     -5.40658         0.000888      0.000000     -0.000817
     -1.23865     -0.00000     -5.67376        -0.000485      0.000000      0.001950
     -1.03007     -2.75538     -3.33105        -0.000888      0.000000      0.000817
     -4.59153     -0.00000     -3.06387         0.000485      0.000000     -0.001950
     -1.62143     -2.75538     -8.64090        -0.000196      0.000000      0.001260
     -4.21947     -0.00000     -0.08675        -0.000497      0.000000      0.000269
     -4.20874     -2.75538     -0.09673         0.000196      0.000000     -0.001260
     -1.61071     -0.00000     -8.65088         0.000497      0.000000     -0.000269
 -----------------------------------------------------------------------------------
    total drift:                                0.000000     -0.000000     -0.000000
```

Step 2:

```
point 1
DAV:  13    -0.208977779216E+03   -0.93487E-06   -0.46541E-06 17060   0.294E-02
   1 F= -.20897778E+03 E0= -.20897778E+03  d E =0.000000E+00
  in kB      -9.15318    -7.57663   -50.68685     0.00000     0.00000    -0.36850
  largest force 61.7 meV/Å
point 2
DAV:  13    -0.208980336047E+03    0.16299E-06   -0.79598E-07 14080   0.223E-02
   1 F= -.20898034E+03 E0= -.20898034E+03  d E =0.000000E+00
  in kB      -7.35554    -8.03927   -49.09184     0.00000     0.00000     0.06631
  largest force 5.5 meV/Å
point 3
DAV:  10    -0.208980715240E+03    0.70970E-06   -0.85629E-07 13904   0.123E-02
   1 F= -.20898072E+03 E0= -.20898072E+03  d E =0.000000E+00
  in kB      -7.24383    -7.46466   -48.69980     0.00000     0.00000    -0.03556
  largest force 4.5 meV/Å
point 4
DAV:  13    -0.208980928025E+03    0.59572E-07   -0.81386E-07 14504   0.242E-02
   1 F= -.20898093E+03 E0= -.20898093E+03  d E =0.000000E+00
  in kB      -4.69762    -4.02352   -45.90377     0.00000     0.00000    -0.48309
  largest force 34.3 meV/Å
point 5
DAV:  14    -0.208981333477E+03   -0.67746E-06   -0.42506E-07 14112   0.147E-02
   1 F= -.20898133E+03 E0= -.20898133E+03  d E =0.000000E+00
  in kB      -6.89940    -6.72155   -48.03176     0.00000     0.00000    -0.06609
  largest force 10.0 meV/Å
point 6
DAV:   9    -0.208981523895E+03    0.35609E-07   -0.10910E-05 27432   0.438E-02
   1 F= -.20898152E+03 E0= -.20898152E+03  d E =0.000000E+00
  in kB      -6.96990    -6.78726   -48.14583     0.00000     0.00000    -0.13909
  largest force 12.3 meV/Å
point 7
DAV:   8    -0.208981647980E+03    0.37853E-07   -0.25437E-06 17440   0.313E-02
   1 F= -.20898165E+03 E0= -.20898165E+03  d E =0.000000E+00
  in kB      -6.75011    -6.65210   -48.14682     0.00000     0.00000    -0.10973
  largest force 8.1 meV/Å
point 8
DAV:  11    -0.208981595784E+03   -0.10251E-05   -0.26337E-07 13232   0.116E-02
   1 F= -.20898160E+03 E0= -.20898160E+03  d E =0.000000E+00
  in kB      -6.80557    -7.03284   -48.42699     0.00000     0.00000     0.00177
  largest force 3.6 meV/Å
```

The last point's cell, positions and forces are:

```
  volume of cell :      281.95
      direct lattice vectors                 reciprocal lattice vectors
     0.000000000 -5.506366412  0.000000000     0.000000000 -0.181607965 -0.000000000
    -5.691704135  0.000000000 -0.002621480    -0.175694300 -0.000000000 -0.000009128
     0.000467390  0.000000000 -8.996355264     0.000051196  0.000000000 -0.111156123

 POSITION                                       TOTAL-FORCE (eV/Angst)
 -----------------------------------------------------------------------------------
     -4.32711     -2.75318     -3.04933        -0.000608      0.000000      0.000006
     -1.35810      0.00000     -3.05645         0.000628      0.000000     -0.000947
     -4.33314      0.00000     -5.94253        -0.000628      0.000000      0.000947
     -1.36413     -2.75318     -5.94965         0.000608      0.000000     -0.000006
     -2.83990     -4.12911     -1.78708         0.003486     -0.000315      0.000742
     -2.84562     -1.37732     -4.49949        -0.000000      0.002161     -0.000000
     -2.85134     -1.37726     -7.21190        -0.003486      0.000315     -0.000742
     -5.68764     -1.37823     -7.49303         0.003062      0.000403      0.001095
     -0.00360     -4.12813     -1.50595        -0.003062     -0.000403     -0.001095
     -0.00360     -1.37823     -1.50595        -0.003062      0.000403     -0.001095
     -2.83990     -1.37726     -1.78708         0.003486      0.000315      0.000742
     -5.68764     -4.12813     -7.49303         0.003062     -0.000403      0.001095
     -2.85134     -4.12911     -7.21190        -0.003486     -0.000315     -0.000742
     -2.84562     -4.12905     -4.49949        -0.000000     -0.002161     -0.000000
     -4.58194     -2.75318     -5.67834         0.000483     -0.000000     -0.002461
     -1.12081      0.00000     -5.69381         0.000941     -0.000000      0.002453
     -1.10930     -2.75318     -3.32064        -0.000483     -0.000000      0.002461
     -4.57042      0.00000     -3.30516        -0.000941      0.000000     -0.002453
     -1.54114     -2.75318     -8.99241         0.000636     -0.000000     -0.001268
     -4.15125      0.00000     -0.00368         0.000061      0.000000      0.001111
     -4.15009     -2.75318     -0.00657        -0.000636     -0.000000      0.001268
     -1.53999      0.00000     -8.99529        -0.000061      0.000000     -0.001111
 -----------------------------------------------------------------------------------
    total drift:                               -0.000000     -0.000000     -0.000000
```

Step 3:

```
point 1
DAV:  13    -0.208743550933E+03   -0.54968E-06   -0.55099E-06 23272   0.238E-02
   1 F= -.20874355E+03 E0= -.20874355E+03  d E =0.000000E+00
  in kB      -6.94826   -10.04739   -56.44126     0.00000     0.00000    -0.12533
  largest force 50.8 meV/Å
point 2
DAV:  12    -0.208746684217E+03    0.94975E-06   -0.10110E-06 14440   0.134E-02
   1 F= -.20874668E+03 E0= -.20874668E+03  d E =0.000000E+00
  in kB      -6.12921    -5.72143   -54.82111     0.00000     0.00000    -0.00913
  largest force 6.1 meV/Å
point 3
DAV:  11    -0.208746619135E+03   -0.58587E-06   -0.88874E-07 13520   0.801E-03
   1 F= -.20874662E+03 E0= -.20874662E+03  d E =0.000000E+00
  in kB      -6.71146    -6.95081   -55.23139     0.00000     0.00000     0.00404
  largest force 2.5 meV/Å
```

The last point's cell, positions and forces are:

```
  volume of cell :      282.82
      direct lattice vectors                 reciprocal lattice vectors
    -0.000000000 -5.446939590 -0.000000000     0.000000000 -0.183589332  0.000000000
    -5.603404109 -0.000000000 -0.001657548    -0.178462933  0.000000000 -0.000041603
     0.002160124  0.000000000 -9.266243036     0.000031923  0.000000000 -0.107918595

 POSITION                                       TOTAL-FORCE (eV/Angst)
 -----------------------------------------------------------------------------------
     -4.24713     -2.72347     -3.16691         0.000883     -0.000000      0.000939
     -1.35321      0.00000     -3.16957        -0.000123     -0.000000      0.000026
     -4.24803      0.00000     -6.09833         0.000123     -0.000000     -0.000026
     -1.35411     -2.72347     -6.10099        -0.000883     -0.000000     -0.000939
     -2.79992     -4.08525     -1.81478         0.000500     -0.000451     -0.001122
     -2.80062     -1.36234     -4.63395         0.000000      0.000585     -0.000000
     -2.80133     -1.36169     -7.45312        -0.000500      0.000451      0.001122
     -5.60075     -1.36188     -7.66923         0.000616      0.000097     -0.002428
     -0.00049     -4.08506     -1.59867        -0.000616     -0.000097      0.002428
     -0.00049     -1.36188     -1.59867        -0.000616      0.000097      0.002428
     -2.79992     -1.36169     -1.81478         0.000500      0.000451     -0.001122
     -5.60075     -4.08506     -7.66923         0.000616     -0.000097     -0.002428
     -2.80133     -4.08525     -7.45312        -0.000500     -0.000451      0.001122
     -2.80062     -4.08460     -4.63395         0.000000     -0.000585     -0.000000
     -4.48781     -2.72347     -5.85951        -0.000221     -0.000000      0.000577
     -1.11555      0.00000     -5.86188        -0.000481     -0.000000      0.000568
     -1.11343     -2.72347     -3.40839         0.000221     -0.000000     -0.000577
     -4.48569      0.00000     -3.40602         0.000481     -0.000000     -0.000568
     -1.48646     -2.72347     -0.00952         0.000120     -0.000000      0.000928
     -4.11705      0.00000     -0.01143         0.000426     -0.000000     -0.000084
     -4.11478     -2.72347     -9.25838        -0.000120     -0.000000     -0.000928
     -1.48419      0.00000     -9.25647        -0.000426     -0.000000      0.000084
 -----------------------------------------------------------------------------------
    total drift:                                0.000000      0.000000      0.000000
```

Step 4:

```
point 1
DAV:  13    -0.208476283033E+03   -0.16953E-08   -0.95933E-07 14992   0.296E-02
   1 F= -.20847628E+03 E0= -.20847628E+03  d E =0.000000E+00
  in kB      -6.09807    -6.68953   -60.07232     0.00000     0.00000    -0.07687
  largest force 36.2 meV/Å
point 2
DAV:  12    -0.208476952294E+03   -0.38404E-06   -0.30658E-07 13588   0.105E-02
   1 F= -.20847695E+03 E0= -.20847695E+03  d E =0.000000E+00
  in kB      -7.71620    -8.08149   -61.14529     0.00000     0.00000     0.38140
  largest force 2.8 meV/Å
point 3
DAV:  11    -0.208477009802E+03    0.52002E-06   -0.30668E-07 13076   0.562E-03
   1 F= -.20847701E+03 E0= -.20847701E+03  d E =0.000000E+00
  in kB      -7.14572    -7.35376   -60.47967     0.00000     0.00000    -0.35688
  largest force 2.7 meV/Å
```

The last point's cell, positions and forces are:

```
  volume of cell :      284.00
      direct lattice vectors                 reciprocal lattice vectors
     0.000000000 -5.392973915  0.000000000    -0.000000000 -0.185426449  0.000000000
    -5.517565329  0.000000000 -0.002518558    -0.181239352 -0.000000000 -0.000013467
     0.000709194 -0.000000000 -9.544233407     0.000047826  0.000000000 -0.104775305

 POSITION                                       TOTAL-FORCE (eV/Angst)
 -----------------------------------------------------------------------------------
     -4.16494     -2.69649     -3.27738        -0.000605      0.000000      0.001985
     -1.35072      0.00000     -3.27856         0.001459      0.000000     -0.000541
     -4.16614      0.00000     -6.26819        -0.001459      0.000000      0.000541
     -1.35192     -2.69649     -6.26937         0.000605      0.000000     -0.001985
     -2.75755     -4.04472     -1.83910        -0.002188     -0.000320     -0.001555
     -2.75843     -1.34877     -4.77338         0.000000      0.000286      0.000000
     -2.75931     -1.34826     -7.70765         0.002188      0.000320      0.001555
     -5.51640     -1.34827     -7.86664        -0.000965     -0.000287     -0.002089
     -0.00046     -4.04471     -1.68011         0.000965      0.000287      0.002089
     -0.00046     -1.34827     -1.68011         0.000965     -0.000287      0.002089
     -2.75755     -1.34826     -1.83910        -0.002188      0.000320     -0.001555
     -5.51640     -4.04471     -7.86664        -0.000965      0.000287     -0.002089
     -2.75931     -4.04472     -7.70765         0.002188     -0.000320      0.001555
     -2.75843     -4.04420     -4.77338         0.000000     -0.000286      0.000000
     -4.39775     -2.69649     -6.05363         0.000682      0.000000     -0.000110
     -1.12174      0.00000     -6.05515         0.000383      0.000000     -0.000768
     -1.11911     -2.69649     -3.49312        -0.000682      0.000000      0.000110
     -4.39512      0.00000     -3.49160        -0.000383      0.000000      0.000768
     -1.43543     -2.69649     -0.01758         0.000255      0.000000     -0.000011
     -4.08208      0.00000     -0.01983        -0.002078      0.000000      0.000432
     -4.08143     -2.69649     -9.52917        -0.000255      0.000000      0.000011
     -1.43477      0.00000     -9.52692         0.002078      0.000000     -0.000432
 -----------------------------------------------------------------------------------
    total drift:                               -0.000000      0.000000      0.000000
```

Step 5:

```
point 1
DAV:  17    -0.208095829542E+03   -0.44212E-06   -0.22549E-06 16296   0.180E-02
   1 F= -.20809583E+03 E0= -.20809583E+03  d E =0.000000E+00
  in kB     -38.99568   -37.86531   -92.12842     0.00000     0.00000    -0.21222
  largest force 150.1 meV/Å
point 2
DAV:  15    -0.208203426267E+03   -0.70623E-06   -0.64973E-07 14336   0.137E-02
   1 F= -.20820343E+03 E0= -.20820343E+03  d E =0.000000E+00
  in kB      -9.13248   -10.00522   -57.21660     0.00000     0.00000    -0.04844
  largest force 28.6 meV/Å
point 3
DAV:  13    -0.208205352047E+03    0.85227E-06   -0.32873E-07 13496   0.778E-03
   1 F= -.20820535E+03 E0= -.20820535E+03  d E =0.000000E+00
  in kB      -6.41676    -6.69272   -53.79310     0.00000     0.00000     0.22193
  largest force 12.7 meV/Å
point 4
DAV:  11    -0.208205294267E+03   -0.85936E-07   -0.27926E-07 13312   0.622E-03
   1 F= -.20820529E+03 E0= -.20820529E+03  d E =0.000000E+00
  in kB      -6.84939    -7.13448   -53.70682     0.00000     0.00000    -0.15497
  largest force 3.1 meV/Å
```

The last point's cell, positions and forces are:

```
  volume of cell :      284.74
      direct lattice vectors                 reciprocal lattice vectors
     0.000000000 -5.340246873 -0.000000000     0.000000000 -0.187257261  0.000000000
    -5.423935059 -0.000000000 -0.002293800    -0.184367979  0.000000000 -0.000022846
     0.001218177  0.000000000 -9.830559831     0.000043019  0.000000000 -0.101723601

 POSITION                                       TOTAL-FORCE (eV/Angst)
 -----------------------------------------------------------------------------------
     -4.07314     -2.67012     -3.36998         0.000971      0.000000     -0.000190
     -1.34893      0.00000     -3.37194         0.002279      0.000000     -0.000508
     -4.07378      0.00000     -6.46091        -0.002279      0.000000      0.000508
     -1.34957     -2.67012     -6.46288        -0.000971      0.000000      0.000190
     -2.71113     -4.00578     -1.84915        -0.002862     -0.000701     -0.000942
     -2.71136     -1.33573     -4.91643         0.000000     -0.000498      0.000000
     -2.71159     -1.33447     -7.98371         0.002862      0.000701      0.000942
      0.00073     -1.33447     -8.08833        -0.000690     -0.000462     -0.001125
     -5.42345     -4.00577     -1.74452         0.000690      0.000462      0.001125
     -5.42345     -1.33447     -1.74452         0.000690     -0.000462      0.001125
     -2.71113     -1.33447     -1.84915        -0.002862      0.000701     -0.000942
      0.00073     -4.00577     -8.08833        -0.000690      0.000462     -0.001125
     -2.71159     -4.00578     -7.98371         0.002862     -0.000701      0.000942
     -2.71136     -4.00452     -4.91643         0.000000      0.000498      0.000000
     -4.28616     -2.67012     -6.28369         0.002925      0.000000     -0.000907
     -1.13617      0.00000     -6.28026         0.000655      0.000000     -0.001071
     -1.13656     -2.67012     -3.54916        -0.002925      0.000000      0.000907
     -4.28654      0.00000     -3.55259        -0.000655      0.000000      0.001071
     -1.38875     -2.67012     -0.02150         0.001610      0.000000     -0.000223
     -4.03522      0.00000     -0.02312         0.001381      0.000000      0.000095
     -4.03397     -2.67012     -9.81135        -0.001610      0.000000      0.000223
     -1.38750      0.00000     -9.80973        -0.001381      0.000000     -0.000095
 -----------------------------------------------------------------------------------
    total drift:                                0.000000      0.000000      0.000000
```

The table follows the longest of each kind of bond that the unstrained crystal has, which are the contacts within 1.2 times an atom's nearest distance and under 1 Å longer than the sum of the covalent radii. Together, the steps are:

| strain (%) | stress (GPa) | energy (meV/atom) | volume (Å³/atom) | space group | longest Cu–Cu (Å) | longest Cu–Si (Å) | longest Cu–Zn (Å) | longest Si–Zn (Å) | longest Zn–Zn (Å) |
| --- | --- | --- | --- | --- | --- | --- | --- | --- | --- |
| 0.00 | 0.052 | 0.00 | 12.678 | P2/m | 2.833 | 2.525 | 2.692 | 2.818 | 2.902 |
| 3.00 | 3.050 | 3.65 | 12.754 | P2/m | 2.823 | 2.516 | 2.708 | 2.785 | 3.000 |
| 6.09 | 4.268 | 12.26 | 12.816 | P2/m | 3.012 | 2.488 | 2.691 | 3.048 | 3.328 |
| 9.27 | 4.950 | 22.94 | 12.855 | Pccm | 3.197 | 2.480 | 2.690 | 3.177 | 3.415 |
| 12.55 | 5.477 | 35.20 | 12.909 | Pccm | 3.360 | 2.489 | 2.690 | 3.293 | 3.486 |
| 15.93 | 4.802 | 47.55 | 12.943 | Pccm | 3.484 | 2.502 | 2.677 | 3.389 | 3.555 |

In the relaxed steps the other five stresses stay within 0.045 GPa of the unstrained cell's. The first step's rise in stress over its strain is 99.9 GPa, where the elastic tensor, calculated separately, gives 123.2 for a very small one. The work of a step is the mean of stress times volume at its two ends, times its logarithmic strain, summed over the components. Up to step 4 that comes to 34.6 meV per atom, against a rise in energy of 35.2.

The highest stress is 5.48 GPa, at step 4, so the peak lies at a strain between 9.3 and 15.9%. If the curve bends downwards, no step rises by more than the one before it, so the peak is at most 2 × 5.477 − 4.950 = 6.00 GPa. The strength is then 5.48 to 6.00 GPa. At step 5 the bond that has stretched most in proportion, which need not be the longest, is Cu–Cu, from 2.71 Å at rest to 3.48. By the last relaxed step a new bond has formed, Zn–Zn, from 3.27 Å at rest to 2.78, so the structure is rearranging and not only stretching. A contact that was no bond at rest counts as a new one once it comes from beyond 1.25 to within 1.15 times its atom's nearest distance at rest, or from beyond 1.5 to within 1.2, if it is then under 1 Å longer than the sum of the covalent radii.

### The pull along [0 −1 0]

In Cartesian axes the pull is along (0.00, 1.00, 0.00). Each step adds a strain of 3% to the last cell. At step 11 the stress fell when the relaxation started from the guess, so that run is set aside, and from that step on the listings are of runs without one.

Step 1:

```
point 1
DAV:  14    -0.209216601132E+03   -0.70840E-06   -0.92424E-07 15064   0.295E-02
   1 F= -.20921660E+03 E0= -.20921660E+03  d E =0.000000E+00
  in kB     -11.51441   -15.07226    -4.87086     0.00000     0.00000    -0.24103
  largest force 77.0 meV/Å
point 2
DAV:  13    -0.209220809532E+03   -0.22150E-06   -0.70454E-07 14360   0.209E-02
   1 F= -.20922081E+03 E0= -.20922081E+03  d E =0.000000E+00
  in kB      -7.60111   -14.73256    -6.55200     0.00000     0.00000     0.14184
  largest force 11.8 meV/Å
point 3
DAV:  12    -0.209221514702E+03    0.20726E-06   -0.60983E-07 14096   0.212E-02
   1 F= -.20922151E+03 E0= -.20922151E+03  d E =0.000000E+00
  in kB      -7.27260   -13.11865    -6.28275     0.00000     0.00000    -0.16863
  largest force 9.0 meV/Å
```

The last point's cell, positions and forces are:

```
  volume of cell :      280.21
      direct lattice vectors                 reciprocal lattice vectors
    -0.000000000 -5.747262200  0.000000000     0.000000000 -0.173995890  0.000000000
    -5.779467162 -0.000000000 -0.008279179    -0.173026578  0.000000000  0.000172371
    -0.008403979 -0.000000000 -8.435940592     0.000169811 -0.000000000 -0.118540596

 POSITION                                       TOTAL-FORCE (eV/Angst)
 -----------------------------------------------------------------------------------
     -4.37426     -2.87363     -2.78630         0.000704     -0.000000     -0.006350
     -1.34348     -0.00000     -2.87842        -0.007340     -0.000000      0.005250
     -4.44439     -0.00000     -5.56580         0.007340     -0.000000     -0.005250
     -1.41361     -2.87363     -5.65792        -0.000704     -0.000000      0.006350
     -2.80949     -4.29673     -1.67623         0.003320     -0.000650      0.000860
     -2.89394     -1.45835     -4.22211         0.000000      0.001123      0.000000
     -2.97838     -1.45053     -6.76799        -0.003320      0.000650     -0.000860
     -5.73992     -1.44516     -7.08049         0.002699     -0.000423      0.000246
     -0.04796     -4.30210     -1.36373        -0.002699      0.000423     -0.000246
     -0.04796     -1.44516     -1.36373        -0.002699     -0.000423     -0.000246
     -2.80949     -1.45053     -1.67623         0.003320      0.000650      0.000860
     -5.73992     -4.30210     -7.08049         0.002699      0.000423      0.000246
     -2.97838     -4.29673     -6.76799        -0.003320     -0.000650     -0.000860
     -2.89394     -4.28891     -4.22211         0.000000     -0.001123      0.000000
     -4.70542     -2.87363     -5.29876        -0.001236     -0.000000      0.002564
     -1.20796     -0.00000     -5.43458        -0.003344     -0.000000     -0.004074
     -1.08245     -2.87363     -3.14546         0.001236     -0.000000     -0.002564
     -4.57991     -0.00000     -3.00964         0.003344     -0.000000      0.004074
     -1.58887     -2.87363     -8.38609         0.001816     -0.000000      0.004013
     -4.20124     -0.00000     -0.04996        -0.002977     -0.000000     -0.005893
     -4.19900     -2.87363     -0.05813        -0.001816     -0.000000     -0.004013
     -1.58663     -0.00000     -8.39426         0.002977     -0.000000      0.005893
 -----------------------------------------------------------------------------------
    total drift:                               -0.000000     -0.000000      0.000000
```

Step 2:

```
point 1
DAV:  14    -0.209163514795E+03   -0.98598E-06   -0.68346E-07 15000   0.214E-02
   1 F= -.20916351E+03 E0= -.20916351E+03  d E =0.000000E+00
  in kB      -4.63264   -22.64602    -6.18671     0.00000     0.00000    -0.59496
  largest force 45.3 meV/Å
point 2
DAV:  13    -0.209164760000E+03   -0.59066E-07   -0.69287E-07 14276   0.166E-02
   1 F= -.20916476E+03 E0= -.20916476E+03  d E =0.000000E+00
  in kB      -7.60899   -24.96247    -6.66687     0.00000     0.00000    -0.18559
  largest force 16.7 meV/Å
point 3
DAV:   9    -0.209164918440E+03    0.94708E-06   -0.15592E-06 14200   0.292E-02
   1 F= -.20916492E+03 E0= -.20916492E+03  d E =0.000000E+00
  in kB      -7.45865   -24.58543    -6.26872     0.00000     0.00000    -0.03932
  largest force 4.0 meV/Å
```

The last point's cell, positions and forces are:

```
  volume of cell :      281.96
      direct lattice vectors                 reciprocal lattice vectors
     0.000000000 -5.919680100  0.000000000     0.000000000 -0.168928047  0.000000000
    -5.704962715  0.000000000 -0.005186773    -0.175286058  0.000000000  0.000081455
    -0.003879740  0.000000000 -8.348917697     0.000108897  0.000000000 -0.119776055

 POSITION                                       TOTAL-FORCE (eV/Angst)
 -----------------------------------------------------------------------------------
     -4.33054     -2.95984     -2.78592        -0.000427      0.000000      0.002063
     -1.36911      0.00000     -2.80567        -0.001391      0.000000      0.000897
     -4.33973      0.00000     -5.54843         0.001391      0.000000     -0.000897
     -1.37830     -2.95984     -5.56818         0.000427      0.000000     -0.002063
     -2.83798     -4.43432     -1.63672        -0.000336      0.000065      0.000008
     -2.85442     -1.49656     -4.17705        -0.000000      0.000923      0.000000
     -2.87086     -1.48536     -6.71739         0.000336     -0.000065     -0.000008
     -5.70118     -1.47520     -6.99371         0.000718     -0.003897     -0.000642
     -0.00766     -4.44448     -1.36039        -0.000718      0.003897      0.000642
     -0.00766     -1.47520     -1.36039        -0.000718     -0.003897      0.000642
     -2.83798     -1.48536     -1.63672        -0.000336     -0.000065      0.000008
     -5.70118     -4.44448     -6.99371         0.000718      0.003897     -0.000642
     -2.87086     -4.43432     -6.71739         0.000336      0.000065     -0.000008
     -2.85442     -4.42312     -4.17705        -0.000000     -0.000923      0.000000
     -4.58360     -2.95984     -5.30868        -0.000859      0.000000     -0.002884
     -1.16077      0.00000     -5.32959         0.002334      0.000000     -0.002235
     -1.12524     -2.95984     -3.04543         0.000859      0.000000      0.002884
     -4.54807      0.00000     -3.02451        -0.002334      0.000000      0.002235
     -1.54057     -2.95984     -8.34034        -0.002402      0.000000      0.000393
     -4.16241      0.00000     -0.00795        -0.002656      0.000000     -0.000061
     -4.16827     -2.95984     -0.01376         0.002402      0.000000     -0.000393
     -1.54643      0.00000     -8.34616         0.002656      0.000000      0.000061
 -----------------------------------------------------------------------------------
    total drift:                                0.000000      0.000000      0.000000
```

Step 3:

```
point 1
DAV:  14    -0.209029403999E+03   -0.42633E-07   -0.28781E-06 18760   0.225E-02
   1 F= -.20902940E+03 E0= -.20902940E+03  d E =0.000000E+00
  in kB      -3.27280   -37.31458    -4.37483     0.00000     0.00000    -0.12386
  largest force 27.5 meV/Å
point 2
DAV:  13    -0.209030515027E+03   -0.51859E-06   -0.72207E-07 13988   0.198E-02
   1 F= -.20903052E+03 E0= -.20903052E+03  d E =0.000000E+00
  in kB      -7.28857   -40.24045    -5.98073     0.00000     0.00000    -0.11092
  largest force 5.9 meV/Å
```

The last point's cell, positions and forces are:

```
  volume of cell :      284.03
      direct lattice vectors                 reciprocal lattice vectors
     0.000000000 -6.097270500  0.000000000     0.000000000 -0.164007813  0.000000000
    -5.637683139  0.000000000 -0.004101147    -0.177377866  0.000000000  0.000049745
    -0.002317288  0.000000000 -8.262825172     0.000088039  0.000000000 -0.121024006

 POSITION                                       TOTAL-FORCE (eV/Angst)
 -----------------------------------------------------------------------------------
     -4.26894     -3.04864     -2.75599         0.000436      0.000000      0.000248
     -1.37069      0.00000     -2.76492        -0.001499     -0.000000      0.001352
     -4.26931      0.00000     -5.50201         0.001499      0.000000     -0.001352
     -1.37106     -3.04864     -5.51094        -0.000436      0.000000     -0.000248
     -2.81467     -4.57119     -1.59849         0.000380     -0.000506      0.000886
     -2.82000     -1.53738     -4.13346         0.000000      0.004111     -0.000000
     -2.82533     -1.52608     -6.66843        -0.000380      0.000506     -0.000886
     -5.63724     -1.52009     -6.91217        -0.001257      0.002551      0.001980
     -0.00276     -4.57718     -1.35476         0.001257     -0.002551     -0.001980
     -0.00276     -1.52009     -1.35476         0.001257      0.002551     -0.001980
     -2.81467     -1.52608     -1.59849         0.000380      0.000506      0.000886
     -5.63724     -4.57718     -6.91217        -0.001257     -0.002551      0.001980
     -2.82533     -4.57119     -6.66843        -0.000380     -0.000506     -0.000886
     -2.82000     -4.55989     -4.13346         0.000000     -0.004111     -0.000000
     -4.50332     -3.04864     -5.27467         0.000063      0.000000     -0.002223
     -1.15204      0.00000     -5.27818        -0.004595     -0.000000      0.003752
     -1.13668     -3.04864     -2.99226        -0.000063     -0.000000      0.002223
     -4.48796      0.00000     -2.98875         0.004595      0.000000     -0.003752
     -1.50489     -3.04864     -8.26047         0.004071      0.000000      0.000942
     -4.13195      0.00000     -0.00402         0.001382     -0.000000     -0.000004
     -4.13511     -3.04864     -0.00645        -0.004071     -0.000000     -0.000942
     -1.50805      0.00000     -8.26291        -0.001382      0.000000      0.000004
 -----------------------------------------------------------------------------------
    total drift:                                0.000000     -0.000000      0.000000
```

Step 4:

```
point 1
DAV:  13    -0.208829084393E+03    0.47322E-06   -0.41961E-06 19128   0.295E-02
   1 F= -.20882908E+03 E0= -.20882908E+03  d E =0.000000E+00
  in kB      -5.60113   -45.37425    -4.86081     0.00000     0.00000     0.09283
  largest force 25.8 meV/Å
point 2
DAV:  12    -0.208829558632E+03    0.75659E-06   -0.68924E-07 13836   0.191E-02
   1 F= -.20882956E+03 E0= -.20882956E+03  d E =0.000000E+00
  in kB      -7.71517   -47.67522    -6.83439     0.00000     0.00000    -0.05064
  largest force 2.8 meV/Å
point 3
DAV:  11    -0.208829666515E+03    0.66766E-06   -0.25972E-07 13008   0.754E-03
   1 F= -.20882967E+03 E0= -.20882967E+03  d E =0.000000E+00
  in kB      -7.06340   -47.05969    -6.16616     0.00000     0.00000    -0.04363
  largest force 2.2 meV/Å
```

The last point's cell, positions and forces are:

```
  volume of cell :      285.58
      direct lattice vectors                 reciprocal lattice vectors
    -0.000000000 -6.280188600  0.000000000     0.000000000 -0.159230887  0.000000000
    -5.556941810 -0.000000000 -0.004397201    -0.179955145  0.000000000  0.000061065
    -0.002776786 -0.000000000 -8.183011087     0.000096700 -0.000000000 -0.122204438

 POSITION                                       TOTAL-FORCE (eV/Angst)
 -----------------------------------------------------------------------------------
     -4.19509     -3.14009     -2.72591         0.000277     -0.000000     -0.000367
     -1.36854     -0.00000     -2.73117        -0.000548     -0.000000     -0.000427
     -4.19118     -0.00000     -5.45624         0.000548     -0.000000      0.000427
     -1.36463     -3.14009     -5.46150        -0.000277     -0.000000      0.000367
     -2.77774     -4.70899     -1.56128         0.000185      0.000435     -0.001247
     -2.77986     -1.58275     -4.09370         0.000000     -0.000949      0.000000
     -2.78197     -1.57120     -6.62613        -0.000185     -0.000435      0.001247
     -5.55867     -1.56358     -6.83598        -0.000341      0.001273     -0.001767
     -0.00105     -4.71661     -1.35143         0.000341     -0.001273      0.001767
     -0.00105     -1.56358     -1.35143         0.000341      0.001273      0.001767
     -2.77774     -1.57120     -1.56128         0.000185     -0.000435     -0.001247
     -5.55867     -4.71661     -6.83598        -0.000341     -0.001273     -0.001767
     -2.78197     -4.70899     -6.62613        -0.000185      0.000435      0.001247
     -2.77986     -4.69744     -4.09370         0.000000      0.000949      0.000000
     -4.41680     -3.14009     -5.24408        -0.000191     -0.000000     -0.000171
     -1.15407     -0.00000     -5.23941        -0.000089     -0.000000     -0.000100
     -1.14292     -3.14009     -2.94333         0.000191     -0.000000      0.000171
     -4.40565     -0.00000     -2.94800         0.000089     -0.000000      0.000100
     -1.46316     -3.14009     -0.00217        -0.000006     -0.000000      0.000308
     -4.08871     -0.00000     -0.00552        -0.000340     -0.000000     -0.000026
     -4.09655     -3.14009     -8.18524         0.000006     -0.000000     -0.000308
     -1.47101     -0.00000     -8.18189         0.000340     -0.000000      0.000026
 -----------------------------------------------------------------------------------
    total drift:                                0.000000     -0.000000     -0.000000
```

Step 5:

```
point 1
DAV:  13    -0.208611293130E+03    0.62068E-06   -0.43881E-06 21168   0.393E-02
   1 F= -.20861129E+03 E0= -.20861129E+03  d E =0.000000E+00
  in kB      -6.44080   -47.25844    -4.03779     0.00000     0.00000    -0.18479
  largest force 28.2 meV/Å
point 2
DAV:  12    -0.208611790079E+03   -0.73024E-06   -0.27559E-07 13516   0.101E-02
   1 F= -.20861179E+03 E0= -.20861179E+03  d E =0.000000E+00
  in kB      -8.80925   -49.11541    -7.73974     0.00000     0.00000    -0.04172
  largest force 3.7 meV/Å
point 3
DAV:  11    -0.208612166041E+03    0.69717E-06   -0.25520E-07 13128   0.115E-02
   1 F= -.20861217E+03 E0= -.20861217E+03  d E =0.000000E+00
  in kB      -7.57524   -47.91640    -6.78774     0.00000     0.00000    -0.02255
  largest force 3.2 meV/Å
point 4
DAV:  11    -0.208612299592E+03    0.29728E-06   -0.21051E-07 12912   0.612E-03
   1 F= -.20861230E+03 E0= -.20861230E+03  d E =0.000000E+00
  in kB      -7.11343   -47.52785    -6.22918     0.00000     0.00000    -0.04800
  largest force 1.1 meV/Å
```

The last point's cell, positions and forces are:

```
  volume of cell :      286.56
      direct lattice vectors                 reciprocal lattice vectors
    -0.000000000 -6.468594300  0.000000000     0.000000000 -0.154593093  0.000000000
    -5.469809278 -0.000000000 -0.004107546    -0.182821771  0.000000000  0.000053508
    -0.002370425 -0.000000000 -8.099062401     0.000092720 -0.000000000 -0.123471109

 POSITION                                       TOTAL-FORCE (eV/Angst)
 -----------------------------------------------------------------------------------
     -4.10889     -3.23430     -2.69343        -0.000425     -0.000000     -0.000286
     -1.36147     -0.00000     -2.69533         0.000599     -0.000000     -0.000372
     -4.11071     -0.00000     -5.40784        -0.000599     -0.000000      0.000372
     -1.36329     -3.23430     -5.40974         0.000425     -0.000000      0.000286
     -2.73398     -4.85172     -1.52054         0.000013      0.000014     -0.000892
     -2.73609     -1.62135     -4.05158        -0.000000     -0.001148      0.000000
     -2.73820     -1.61687     -6.58263        -0.000013     -0.000014      0.000892
     -5.47132     -1.61617     -6.75701        -0.000069      0.000405      0.000260
     -0.00086     -4.85242     -1.34616         0.000069     -0.000405     -0.000260
     -0.00086     -1.61617     -1.34616         0.000069      0.000405     -0.000260
     -2.73398     -1.61687     -1.52054         0.000013     -0.000014     -0.000892
     -5.47132     -4.85242     -6.75701        -0.000069     -0.000405      0.000260
     -2.73820     -4.85172     -6.58263        -0.000013      0.000014      0.000892
     -2.73609     -4.84725     -4.05158        -0.000000      0.001148      0.000000
     -4.32051     -3.23430     -5.20701        -0.000281     -0.000000     -0.000220
     -1.15878     -0.00000     -5.20722        -0.000289     -0.000000     -0.000330
     -1.15167     -3.23430     -2.89616         0.000281     -0.000000      0.000220
     -4.31340     -0.00000     -2.89595         0.000289     -0.000000      0.000330
     -1.42520     -3.23430     -0.00698        -0.000319     -0.000000     -0.000345
     -4.04462     -0.00000     -0.00982         0.000211     -0.000000     -0.000309
     -4.04698     -3.23430     -8.09619         0.000319     -0.000000      0.000345
     -1.42756     -0.00000     -8.09335        -0.000211     -0.000000      0.000309
 -----------------------------------------------------------------------------------
    total drift:                                0.000000     -0.000000      0.000000
```

Step 6:

```
point 1
DAV:  13    -0.208398950862E+03    0.28455E-06   -0.38653E-06 22224   0.367E-02
   1 F= -.20839895E+03 E0= -.20839895E+03  d E =0.000000E+00
  in kB      -8.86077   -47.83684    -3.05752     0.00000     0.00000    -0.06256
  largest force 29.4 meV/Å
point 2
DAV:  11    -0.208400886209E+03    0.22130E-06   -0.73399E-07 14100   0.159E-02
   1 F= -.20840089E+03 E0= -.20840089E+03  d E =0.000000E+00
  in kB      -7.93095   -48.07882    -7.35448     0.00000     0.00000    -0.04245
  largest force 3.5 meV/Å
point 3
DAV:  11    -0.208401130803E+03    0.19241E-06   -0.72512E-07 13104   0.688E-03
   1 F= -.20840113E+03 E0= -.20840113E+03  d E =0.000000E+00
  in kB      -7.12353   -47.31266    -6.39604     0.00000     0.00000    -0.04469
  largest force 2.9 meV/Å
```

The last point's cell, positions and forces are:

```
  volume of cell :      287.35
      direct lattice vectors                 reciprocal lattice vectors
    -0.000000000 -6.662652100 -0.000000000     0.000000000 -0.150090382  0.000000000
    -5.377927005 -0.000000000 -0.004379316    -0.185945306  0.000000000  0.000064673
    -0.002789280 -0.000000000 -8.019593512     0.000101540  0.000000000 -0.124694635

 POSITION                                       TOTAL-FORCE (eV/Angst)
 -----------------------------------------------------------------------------------
     -4.02261     -3.33133     -2.66342        -0.000955     -0.000000      0.000032
     -1.35582     -0.00000     -2.66414         0.000936     -0.000000     -0.000058
     -4.02489     -0.00000     -5.35983        -0.000936     -0.000000      0.000058
     -1.35811     -3.33133     -5.36055         0.000955     -0.000000     -0.000032
     -2.68840     -4.99712     -1.48162        -0.000006     -0.000138     -0.000094
     -2.69036     -1.66854     -4.01199        -0.000000     -0.000359     -0.000000
     -2.69231     -1.66553     -6.54235         0.000006      0.000138      0.000094
     -5.38006     -1.66513     -6.68374         0.000032     -0.000035      0.002948
     -0.00065     -4.99752     -1.34023        -0.000032      0.000035     -0.002948
     -0.00065     -1.66513     -1.34023        -0.000032     -0.000035     -0.002948
     -2.68840     -1.66553     -1.48162        -0.000006      0.000138     -0.000094
     -5.38006     -4.99752     -6.68374         0.000032      0.000035      0.002948
     -2.69231     -4.99712     -6.54235         0.000006     -0.000138      0.000094
     -2.69036     -4.99411     -4.01199        -0.000000      0.000359     -0.000000
     -4.22114     -3.33133     -5.17804         0.000042     -0.000000      0.000545
     -1.16570     -0.00000     -5.17759        -0.000171     -0.000000      0.000161
     -1.15958     -3.33133     -2.84593        -0.000042     -0.000000     -0.000545
     -4.21502     -0.00000     -2.84639         0.000171     -0.000000     -0.000161
     -1.38528     -3.33133     -0.01086        -0.000323     -0.000000      0.001011
     -3.99277     -0.00000     -0.01310         0.000182     -0.000000      0.001019
     -3.99543     -3.33133     -8.01311         0.000323     -0.000000     -0.001011
     -1.38795     -0.00000     -8.01087        -0.000182     -0.000000     -0.001019
 -----------------------------------------------------------------------------------
    total drift:                               -0.000000     -0.000000      0.000000
```

Step 7:

```
point 1
DAV:  15    -0.208184434297E+03   -0.19086E-06   -0.13272E-06 14776   0.407E-02
   1 F= -.20818443E+03 E0= -.20818443E+03  d E =0.000000E+00
  in kB     -10.21421   -48.21693    -6.27396     0.00000     0.00000     0.08291
  largest force 32.0 meV/Å
point 2
DAV:  12    -0.208185909160E+03    0.20391E-07   -0.54674E-07 13984   0.108E-02
   1 F= -.20818591E+03 E0= -.20818591E+03  d E =0.000000E+00
  in kB      -7.10530   -47.57290    -6.28782     0.00000     0.00000    -0.05260
  largest force 2.3 meV/Å
```

The last point's cell, positions and forces are:

```
  volume of cell :      287.82
      direct lattice vectors                 reciprocal lattice vectors
    -0.000000000 -6.862531700  0.000000000     0.000000000 -0.145718817  0.000000000
    -5.291531484 -0.000000000 -0.006097856    -0.188981354  0.000000000  0.000128292
    -0.005380642 -0.000000000 -7.926015228     0.000145392 -0.000000000 -0.126166901

 POSITION                                       TOTAL-FORCE (eV/Angst)
 -----------------------------------------------------------------------------------
     -3.94234     -3.43127     -2.63038        -0.000791      0.000000     -0.000109
     -1.35124     -0.00000     -2.63028         0.001237      0.000000     -0.000174
     -3.94567     -0.00000     -5.30183        -0.001237      0.000000      0.000174
     -1.35457     -3.43127     -5.30173         0.000791     -0.000000      0.000109
     -2.64585     -5.14705     -1.44413         0.000045      0.000126     -0.000656
     -2.64846     -1.71793     -3.96606        -0.000000      0.000016     -0.000000
     -2.65106     -1.71548     -6.48798        -0.000045     -0.000126      0.000656
     -0.00458     -1.71546     -6.59262         0.000084      0.000052     -0.001359
     -5.29233     -5.14707     -1.33949        -0.000084     -0.000052      0.001359
     -5.29233     -1.71546     -1.33949        -0.000084      0.000052      0.001359
     -2.64585     -1.71548     -1.44413         0.000045     -0.000126     -0.000656
     -0.00458     -5.14707     -6.59262         0.000084     -0.000052     -0.001359
     -2.65106     -5.14705     -6.48798        -0.000045      0.000126      0.000656
     -2.64846     -5.14460     -3.96606        -0.000000     -0.000016      0.000000
     -4.13710     -3.43127     -5.13490        -0.000724     -0.000000      0.002200
     -1.16678     -0.00000     -5.13386         0.001035     -0.000000      0.001129
     -1.15981     -3.43127     -2.79721         0.000724     -0.000000     -0.002200
     -4.13013     -0.00000     -2.79825        -0.001035      0.000000     -0.001129
     -1.35104     -3.43127     -0.01608        -0.000480      0.000000     -0.000446
     -3.94124     -0.00000     -0.01829         0.000108     -0.000000     -0.000568
     -3.94587     -3.43127     -7.91604         0.000480     -0.000000      0.000446
     -1.35568     -0.00000     -7.91382        -0.000108      0.000000      0.000568
 -----------------------------------------------------------------------------------
    total drift:                               -0.000000     -0.000000     -0.000000
```

Step 8:

```
point 1
DAV:  14    -0.207967861481E+03   -0.19943E-06   -0.15880E-06 15232   0.329E-02
   1 F= -.20796786E+03 E0= -.20796786E+03  d E =0.000000E+00
  in kB      -6.05285   -51.01439    -6.46552     0.00000     0.00000    -0.11394
  largest force 22.6 meV/Å
point 2
DAV:   8    -0.207968118577E+03   -0.95063E-06   -0.17321E-06 14896   0.323E-02
   1 F= -.20796812E+03 E0= -.20796812E+03  d E =0.000000E+00
  in kB      -7.49514   -51.50051    -6.03378     0.00000     0.00000    -0.01982
  largest force 4.2 meV/Å
```

The last point's cell, positions and forces are:

```
  volume of cell :      288.69
      direct lattice vectors                 reciprocal lattice vectors
    -0.000000000 -7.068407700  0.000000000     0.000000000 -0.141474578  0.000000000
    -5.223217511  0.000000000 -0.007698771    -0.191453156  0.000000000  0.000191862
    -0.007836130  0.000000000 -7.819437214     0.000188499 -0.000000000 -0.127886630

 POSITION                                       TOTAL-FORCE (eV/Angst)
 -----------------------------------------------------------------------------------
     -3.87660     -3.53420     -2.59045         0.000263     -0.000000     -0.000837
     -1.35114      0.00000     -2.58837         0.000426      0.000000     -0.001473
     -3.87991      0.00000     -5.23877        -0.000426     -0.000000      0.001473
     -1.35445     -3.53420     -5.23669        -0.000263     -0.000000      0.000837
     -2.61268     -5.30129     -1.40395        -0.000133      0.000356      0.000584
     -2.61553     -1.76854     -3.91357         0.000000     -0.000282      0.000000
     -2.61837     -1.76712     -6.42319         0.000133     -0.000356     -0.000584
     -5.22961     -1.76713     -6.50139        -0.000277     -0.000222     -0.000655
     -0.00144     -5.30128     -1.32574         0.000277      0.000222      0.000655
     -0.00144     -1.76713     -1.32574         0.000277     -0.000222      0.000655
     -2.61268     -1.76712     -1.40395        -0.000133     -0.000356      0.000584
     -5.22961     -5.30128     -6.50139        -0.000277      0.000222     -0.000655
     -2.61837     -5.30129     -6.42319         0.000133      0.000356     -0.000584
     -2.61553     -5.29987     -3.91357         0.000000      0.000282      0.000000
     -4.06919     -3.53420     -5.08193        -0.000955      0.000000     -0.002668
     -1.16779      0.00000     -5.07926        -0.000869      0.000000     -0.004157
     -1.16187     -3.53420     -2.74520         0.000955     -0.000000      0.002668
     -4.06327      0.00000     -2.74787         0.000869     -0.000000      0.004157
     -1.32389     -3.53420     -0.02446         0.000842      0.000000     -0.001299
     -3.90023      0.00000     -0.02735        -0.001299      0.000000     -0.000919
     -3.90717     -3.53420     -7.80268        -0.000842     -0.000000      0.001299
     -1.33082      0.00000     -7.79978         0.001299      0.000000      0.000919
 -----------------------------------------------------------------------------------
    total drift:                                0.000282     -0.000000      0.000002
```

Step 9:

```
point 1
DAV:  15    -0.207713559558E+03   -0.61111E-06   -0.15240E-06 14760   0.497E-02
   1 F= -.20771356E+03 E0= -.20771356E+03  d E =0.000000E+00
  in kB      -4.48125   -59.62183    -9.09257     0.00000     0.00000     0.20175
  largest force 18.6 meV/Å
point 2
DAV:  11    -0.207714538865E+03    0.47085E-06   -0.85785E-07 14400   0.243E-02
   1 F= -.20771454E+03 E0= -.20771454E+03  d E =0.000000E+00
  in kB      -7.95398   -59.41065    -5.62735     0.00000     0.00000    -0.11801
  largest force 4.0 meV/Å
point 3
DAV:  10    -0.207714632834E+03   -0.33546E-06   -0.49192E-07 13428   0.108E-02
   1 F= -.20771463E+03 E0= -.20771463E+03  d E =0.000000E+00
  in kB      -6.99530   -59.22024    -6.08682     0.00000     0.00000    -0.04008
  largest force 2.4 meV/Å
```

The last point's cell, positions and forces are:

```
  volume of cell :      289.80
      direct lattice vectors                 reciprocal lattice vectors
     0.000000000 -7.280459900  0.000000000     0.000000000 -0.137353960  0.000000000
    -5.166065906  0.000000000 -0.017506937    -0.193572822  0.000000000  0.000568773
    -0.022640140  0.000000000 -7.705208486     0.000439815  0.000000000 -0.129783634

 POSITION                                       TOTAL-FORCE (eV/Angst)
 -----------------------------------------------------------------------------------
     -3.81791     -3.64023     -2.55205         0.000061     -0.000000      0.000075
     -1.35927      0.00000     -2.54792         0.000327      0.000000     -0.000192
     -3.82944      0.00000     -5.17479        -0.000327     -0.000000      0.000192
     -1.37080     -3.64023     -5.17067        -0.000061     -0.000000     -0.000075
     -2.58575     -5.46005     -1.36897        -0.000825      0.000492     -0.001183
     -2.59435     -1.82233     -3.86136         0.000000      0.000995      0.000000
     -2.60296     -1.82041     -6.35375         0.000825     -0.000492      0.001183
     -0.01906     -1.82080     -6.38800        -0.000288      0.000926     -0.002141
     -5.16965     -5.45966     -1.33471         0.000288     -0.000926      0.002141
     -5.16965     -1.82080     -1.33471         0.000288      0.000926      0.002141
     -2.58575     -1.82041     -1.36897        -0.000825     -0.000492     -0.001183
     -0.01906     -5.45966     -6.38800        -0.000288     -0.000926     -0.002141
     -2.60296     -5.46005     -6.35375         0.000825      0.000492      0.001183
     -2.59435     -5.45813     -3.86136         0.000000     -0.000995      0.000000
     -4.02887     -3.64023     -5.02747         0.000029     -0.000000      0.000472
     -1.17517      0.00000     -5.02366        -0.001109     -0.000000     -0.001033
     -1.15984     -3.64023     -2.69525        -0.000029     -0.000000     -0.000472
     -4.01353      0.00000     -2.69906         0.001109     -0.000000      0.001033
     -1.30373     -3.64023     -0.03760        -0.000455     -0.000000     -0.000827
     -3.86420      0.00000     -0.04389        -0.000072      0.000000     -0.000188
     -3.88497     -3.64023     -7.68512         0.000455      0.000000      0.000827
     -1.32450      0.00000     -7.67883         0.000072     -0.000000      0.000188
 -----------------------------------------------------------------------------------
    total drift:                               -0.000000     -0.000000      0.000000
```

Step 10:

```
point 1
DAV:  14    -0.207400735334E+03    0.63902E-06   -0.94663E-07 14880   0.188E-02
   1 F= -.20740074E+03 E0= -.20740074E+03  d E =0.000000E+00
  in kB      -4.37185   -73.82794    -5.43981     0.00000     0.00000    -0.02402
  largest force 15.7 meV/Å
point 2
DAV:  13    -0.207401277484E+03   -0.23481E-06   -0.47551E-07 14064   0.152E-02
   1 F= -.20740128E+03 E0= -.20740128E+03  d E =0.000000E+00
  in kB      -7.01924   -75.38479    -5.84360     0.00000     0.00000    -0.03022
  largest force 8.9 meV/Å
```

The last point's cell, positions and forces are:

```
  volume of cell :      292.21
      direct lattice vectors                 reciprocal lattice vectors
    -0.000000000 -7.498873700  0.000000000     0.000000000 -0.133353359  0.000000000
    -5.117734402  0.000000000 -0.067939408    -0.195432378  0.000000000  0.002517016
    -0.098080122  0.000000000 -7.615380101     0.001743519 -0.000000000 -0.131335664

 POSITION                                       TOTAL-FORCE (eV/Angst)
 -----------------------------------------------------------------------------------
     -3.76880     -3.74944     -2.54060         0.000945      0.000000     -0.000675
     -1.38579      0.00000     -2.52761         0.001706      0.000000     -0.004088
     -3.83003      0.00000     -5.15571        -0.001706      0.000000      0.004088
     -1.44701     -3.74944     -5.14272        -0.000945      0.000000      0.000675
     -2.56764     -5.62300     -1.36832        -0.000803      0.002558      0.000518
     -2.60791     -1.88016     -3.84166         0.000000     -0.001672      0.000000
     -2.64817     -1.87587     -6.31500         0.000803     -0.002558     -0.000518
     -0.08600     -1.87698     -6.30786        -0.000076     -0.003087     -0.000234
     -5.12982     -5.62189     -1.37546         0.000076      0.003087      0.000234
     -5.12982     -1.87698     -1.37546         0.000076     -0.003087      0.000234
     -2.56764     -1.87587     -1.36832        -0.000803     -0.002558      0.000518
     -0.08600     -5.62189     -6.30786        -0.000076      0.003087     -0.000234
     -2.64817     -5.62300     -6.31500         0.000803      0.002558     -0.000518
     -2.60791     -5.61871     -3.84166         0.000000      0.001672     -0.000000
     -4.06422     -3.74944     -5.00010         0.001839      0.000000      0.000048
     -1.22339      0.00000     -4.99441        -0.008795      0.000000     -0.001202
     -1.15159     -3.74944     -2.68322        -0.001839      0.000000     -0.000048
     -3.99242      0.00000     -2.68890         0.008795      0.000000      0.001202
     -1.28909     -3.74944     -0.06944        -0.000799      0.000000     -0.001214
     -3.83279      0.00000     -0.08881         0.000823      0.000000      0.003482
     -3.92672     -3.74944     -7.61388         0.000799      0.000000      0.001214
     -1.38303      0.00000     -7.59451        -0.000823      0.000000     -0.003482
 -----------------------------------------------------------------------------------
    total drift:                                0.000000     -0.000000     -0.000000
```

Step 11:

```
point 1
DAV:  18    -0.206943031074E+03   -0.33679E-06   -0.19522E-07 14312   0.729E-03
   1 F= -.20694303E+03 E0= -.20694303E+03  d E =0.000000E+00
  in kB     -29.62743  -111.16253   -29.49873     0.00000     0.00000     2.62376
  largest force 146.1 meV/Å
point 2
DAV:  17    -0.207015321846E+03   -0.79208E-06   -0.52891E-07 14272   0.738E-03
   1 F= -.20701532E+03 E0= -.20701532E+03  d E =0.000000E+00
  in kB      -7.11827   -94.47391    -6.53709     0.00000     0.00000     6.91271
  largest force 46.5 meV/Å
point 3
DAV:  15    -0.207055901975E+03    0.88263E-06   -0.52335E-07 14456   0.111E-02
   1 F= -.20705590E+03 E0= -.20705590E+03  d E =0.000000E+00
  in kB      -2.83592   -85.07643    -1.64710     0.00000     0.00000     8.12415
  largest force 100.2 meV/Å
point 4
DAV:  15    -0.207096496455E+03    0.91241E-06   -0.31102E-07 14392   0.914E-03
   1 F= -.20709650E+03 E0= -.20709650E+03  d E =0.000000E+00
  in kB       0.52885   -75.64129    -1.38450     0.00000     0.00000     6.78544
  largest force 102.4 meV/Å
point 5
DAV:  12    -0.207124181051E+03    0.15543E-06   -0.60572E-06 24416   0.535E-02
   1 F= -.20712418E+03 E0= -.20712418E+03  d E =0.000000E+00
  in kB      -3.31170   -67.88974    -2.04871     0.00000     0.00000     2.18193
  largest force 83.0 meV/Å
point 6
DAV:  13    -0.207118781194E+03    0.55057E-06   -0.12270E-06 14688   0.261E-02
   1 F= -.20711878E+03 E0= -.20711878E+03  d E =0.000000E+00
  in kB      -3.28572   -60.94330    -0.97954     0.00000     0.00000    -3.18118
  largest force 159.6 meV/Å
point 7
DAV:  16    -0.207130399947E+03   -0.40210E-06   -0.21093E-07 13936   0.715E-03
   1 F= -.20713040E+03 E0= -.20713040E+03  d E =0.000000E+00
  in kB      -8.70163   -70.00432    -7.56695     0.00000     0.00000     0.58643
  largest force 34.0 meV/Å
point 8
DAV:  14    -0.207133639689E+03    0.74029E-07   -0.62219E-07 13904   0.139E-02
   1 F= -.20713364E+03 E0= -.20713364E+03  d E =0.000000E+00
  in kB      -7.11025   -68.21932    -6.41120     0.00000     0.00000    -0.53197
  largest force 48.4 meV/Å
point 9
DAV:   7    -0.207134486195E+03    0.20248E-06   -0.35145E-06 21312   0.822E-02
   1 F= -.20713449E+03 E0= -.20713449E+03  d E =0.000000E+00
  in kB      -6.98881   -68.46348    -6.09100     0.00000     0.00000    -0.43929
  largest force 12.4 meV/Å
```

The last point's cell, positions and forces are:

```
  volume of cell :      291.61
      direct lattice vectors                 reciprocal lattice vectors
     0.000000000 -7.723839900  0.000000000    -0.000000000 -0.129469281  0.000000000
    -5.065135238  0.000000000 -0.378097407    -0.198535697  0.000000000  0.014837853
    -0.560189727  0.000000000 -7.495535799     0.010014739  0.000000000 -0.134161210

 POSITION                                       TOTAL-FORCE (eV/Angst)
 -----------------------------------------------------------------------------------
     -3.79975     -3.86192     -2.68804        -0.001117     -0.000000     -0.007333
     -1.47786      0.00000     -2.60528         0.005435     -0.000000     -0.011199
     -4.14747      0.00000     -5.26835        -0.005435      0.000000      0.011199
     -1.82558     -3.86192     -5.18560         0.001117     -0.000000      0.007333
     -2.57679     -5.78303     -1.49361         0.003139     -0.001894     -0.004555
     -2.81266     -1.95691     -3.93682         0.000000     -0.006518     -0.000000
     -3.04854     -1.94081     -6.38003        -0.003139      0.001894      0.004555
     -0.50838     -1.95154     -6.18904        -0.002390      0.002260      0.004213
     -5.11695     -5.77230     -1.68459         0.002390     -0.002260     -0.004213
     -5.11695     -1.95154     -1.68459         0.002390      0.002260     -0.004213
     -2.57679     -1.94081     -1.49361         0.003139      0.001894     -0.004555
     -0.50838     -5.77230     -6.18904        -0.002390     -0.002260      0.004213
     -3.04854     -5.78303     -6.38003        -0.003139     -0.001894      0.004555
     -2.81266     -5.76693     -3.93682         0.000000      0.006518     -0.000000
     -4.42154     -3.86192     -5.09865        -0.005008      0.000000      0.000062
     -1.58978      0.00000     -5.05254         0.001648     -0.000000      0.009203
     -1.20379     -3.86192     -2.77498         0.005008     -0.000000     -0.000062
     -4.03554      0.00000     -2.82109        -0.001648     -0.000000     -0.009203
     -1.27636     -3.86192     -0.20815         0.002894     -0.000000      0.000762
     -3.80332      0.00000     -0.29447        -0.004166      0.000000      0.003182
     -4.34896     -3.86192     -7.66548        -0.002894      0.000000     -0.000762
     -1.82200      0.00000     -7.57917         0.004166     -0.000000     -0.003182
 -----------------------------------------------------------------------------------
    total drift:                               -0.000000     -0.000000     -0.000000
```

The table follows the longest of each kind of bond that the unstrained crystal has, which are the contacts within 1.2 times an atom's nearest distance and under 1 Å longer than the sum of the covalent radii. Together, the steps are:

| strain (%) | stress (GPa) | energy (meV/atom) | volume (Å³/atom) | space group | longest Cu–Cu (Å) | longest Cu–Si (Å) | longest Cu–Zn (Å) | longest Si–Zn (Å) | longest Zn–Zn (Å) |
| --- | --- | --- | --- | --- | --- | --- | --- | --- | --- |
| 0.00 | 0.167 | 0.00 | 12.678 | P2/m | 2.833 | 2.525 | 2.692 | 2.818 | 2.902 |
| 3.00 | 0.734 | 1.35 | 12.737 | P2/m | 2.917 | 2.517 | 2.677 | 2.898 | 3.042 |
| 6.09 | 1.884 | 3.93 | 12.816 | P2/m | 2.993 | 2.515 | 2.663 | 2.980 | 3.185 |
| 9.27 | 3.454 | 10.04 | 12.910 | P2/m | 3.075 | 2.517 | 2.660 | 3.066 | 3.217 |
| 12.55 | 4.139 | 19.17 | 12.981 | P2/m | 3.166 | 2.521 | 2.654 | 3.155 | 3.238 |
| 15.93 | 4.187 | 29.05 | 13.025 | P2/m | 3.243 | 2.521 | 2.648 | 3.247 | 3.258 |
| 19.41 | 4.167 | 38.65 | 13.061 | P2/m | 3.337 | 2.526 | 2.641 | 3.342 | 3.331 |
| 22.99 | 4.194 | 48.43 | 13.083 | P2/m | 3.436 | 2.539 | 2.643 | 3.441 | 3.431 |
| 26.68 | 4.589 | 58.33 | 13.122 | P2/m | 3.537 | 2.557 | 2.652 | 3.543 | 3.534 |
| 30.48 | 5.363 | 69.85 | 13.173 | P2/m | 3.645 | 2.582 | 2.669 | 3.649 | 3.641 |
| 34.39 | 6.984 | 84.09 | 13.282 | P2/m | 3.760 | 2.627 | 2.701 | 3.760 | 3.751 |
| 38.42 | 6.291 | 96.22 | 13.255 | P2/m | 3.914 | 2.744 | 2.776 | 3.875 | 3.864 |

In the relaxed steps the other five stresses stay within 0.046 GPa of the unstrained cell's. The first step's rise in stress over its strain is 18.9 GPa, where the elastic tensor, calculated separately, gives 59.5 for a very small one. The work of a step is the mean of stress times volume at its two ends, times its logarithmic strain, summed over the components. Up to step 10 that comes to 85.3 meV per atom, against a rise in energy of 84.1.

The highest stress is 6.98 GPa, at step 10, so the peak lies at a strain between 30.5 and 38.4%. The curve doesn't bend steadily downwards before it, so the steps set no upper limit, and the strength is at least that. At step 11 the bond that has stretched most in proportion, which need not be the longest, is Cu–Cu, from 2.75 Å at rest to 3.84. By the last relaxed step a new bond has formed, Zn–Zn, from 3.27 Å at rest to 2.53, so the structure is rearranging and not only stretching. A contact that was no bond at rest counts as a new one once it comes from beyond 1.25 to within 1.15 times its atom's nearest distance at rest, or from beyond 1.5 to within 1.2, if it is then under 1 Å longer than the sum of the covalent radii.

### The pull along [−1 0 0]

In Cartesian axes the pull is along (1.00, 0.00, 0.00). Each step adds a strain of 3% to the last cell. At step 5 the stress fell when the relaxation started from the guess, so that run is set aside, and from that step on the listings are of runs without one.

Step 1:

```
point 1
DAV:  14    -0.209169935334E+03    0.20162E-06   -0.10653E-06 14936   0.302E-02
   1 F= -.20916994E+03 E0= -.20916994E+03  d E =0.000000E+00
  in kB     -36.67261    -4.31632    -5.16891     0.00000     0.00000     0.11541
  largest force 26.5 meV/Å
point 2
DAV:  13    -0.209170792558E+03   -0.50101E-06   -0.90923E-07 14368   0.249E-02
   1 F= -.20917079E+03 E0= -.20917079E+03  d E =0.000000E+00
  in kB     -38.28966    -8.30973    -6.39584     0.00000     0.00000    -0.06583
  largest force 18.8 meV/Å
point 3
DAV:  12    -0.209171245532E+03    0.28856E-06   -0.29287E-07 13416   0.105E-02
   1 F= -.20917125E+03 E0= -.20917125E+03  d E =0.000000E+00
  in kB     -37.95499    -7.41611    -6.24044     0.00000     0.00000    -0.10491
  largest force 3.7 meV/Å
```

The last point's cell, positions and forces are:

```
  volume of cell :      280.90
      direct lattice vectors                 reciprocal lattice vectors
     0.000000000 -5.490279638  0.000000000     0.000000000 -0.182140085  0.000000000
    -6.071488165  0.000000000 -0.003436212    -0.164704286  0.000000000  0.000036221
    -0.001853203  0.000000000 -8.426815793     0.000067162  0.000000000 -0.118668801

 POSITION                                       TOTAL-FORCE (eV/Angst)
 -----------------------------------------------------------------------------------
     -4.57755     -2.74514     -2.72849        -0.000606      0.000000      0.000205
     -1.34586      0.00000     -2.91535        -0.000409      0.000000      0.000275
     -4.72748      0.00000     -5.51490         0.000409      0.000000     -0.000275
     -1.49579     -2.74514     -5.70176         0.000606      0.000000     -0.000205
     -2.85499     -4.09746     -1.69920        -0.002597     -0.000309      0.000408
     -3.03667     -1.38869     -4.21513        -0.000000     -0.000285     -0.000000
     -3.21835     -1.39282     -6.73105         0.002597      0.000309     -0.000408
     -5.97956     -1.38608     -7.09966        -0.001069      0.000176     -0.000346
     -0.09378     -4.10420     -1.33059         0.001069     -0.000176      0.000346
     -0.09378     -1.38608     -1.33059         0.001069      0.000176      0.000346
     -2.85499     -1.39282     -1.69920        -0.002597      0.000309      0.000408
     -5.97956     -4.10420     -7.09966        -0.001069     -0.000176     -0.000346
     -3.21835     -4.09746     -6.73105         0.002597     -0.000309     -0.000408
     -3.03667     -4.10159     -4.21513        -0.000000      0.000285     -0.000000
     -5.01373     -2.74514     -5.21939         0.002460      0.000000     -0.001351
     -1.29515      0.00000     -5.49375         0.003436      0.000000      0.001366
     -1.05961     -2.74514     -3.21087        -0.002460      0.000000      0.001351
     -4.77819      0.00000     -2.93651        -0.003436      0.000000     -0.001366
     -1.70253     -2.74514     -8.32168         0.001013      0.000000     -0.000442
     -4.37367      0.00000     -0.10340        -0.001640      0.000000      0.002521
     -4.37082     -2.74514     -0.10857        -0.001013      0.000000      0.000442
     -1.69967      0.00000     -8.32685         0.001640      0.000000     -0.002521
 -----------------------------------------------------------------------------------
    total drift:                               -0.000000     -0.000000      0.000000
```

Step 2:

```
point 1
DAV:  14    -0.208942617793E+03    0.67211E-06   -0.10539E-06 14888   0.311E-02
   1 F= -.20894262E+03 E0= -.20894262E+03  d E =0.000000E+00
  in kB     -59.89891    -6.54223    -5.28747     0.00000     0.00000    -0.68656
  largest force 28.9 meV/Å
point 2
DAV:  12    -0.208943216650E+03   -0.43279E-06   -0.39207E-07 13640   0.115E-02
   1 F= -.20894322E+03 E0= -.20894322E+03  d E =0.000000E+00
  in kB     -60.77215    -7.32095    -6.21972     0.00000     0.00000     0.13151
  largest force 3.3 meV/Å
```

The last point's cell, positions and forces are:

```
  volume of cell :      283.28
      direct lattice vectors                 reciprocal lattice vectors
     0.000000000 -5.426513634  0.000000000     0.000000000 -0.184280381  0.000000000
    -6.253629707  0.000000000 -0.003555118    -0.159907157  0.000000000  0.000041756
    -0.002179767  0.000000000 -8.347616936     0.000068102  0.000000000 -0.119794686

 POSITION                                       TOTAL-FORCE (eV/Angst)
 -----------------------------------------------------------------------------------
     -4.73247     -2.71326     -2.70743         0.000256     -0.000000      0.000963
     -1.41335      0.00000     -2.85319         0.000270     -0.000000      0.000081
     -4.84246      0.00000     -5.49798        -0.000270     -0.000000     -0.000081
     -1.52334     -2.71326     -5.64374        -0.000256      0.000000     -0.000963
     -2.98195     -4.05463     -1.67352        -0.002002      0.000414      0.000315
     -3.12790     -1.36887     -4.17559         0.000000     -0.000135      0.000000
     -3.27386     -1.37188     -6.67765         0.002002     -0.000414     -0.000315
     -6.18066     -1.36387     -7.03554        -0.002954      0.001155      0.000974
     -0.07515     -4.06264     -1.31563         0.002954     -0.001155     -0.000974
     -0.07515     -1.36387     -1.31563         0.002954      0.001155     -0.000974
     -2.98195     -1.37188     -1.67352        -0.002002     -0.000414      0.000315
     -6.18066     -4.06264     -7.03554        -0.002954     -0.001155      0.000974
     -3.27386     -4.05463     -6.67765         0.002002      0.000414     -0.000315
     -3.12790     -4.05765     -4.17559         0.000000      0.000135     -0.000000
     -5.13494     -2.71326     -5.19556        -0.000343      0.000000     -0.001923
     -1.30503      0.00000     -5.41022        -0.002708     -0.000000     -0.000812
     -1.12087     -2.71326     -3.15561         0.000343      0.000000      0.001923
     -4.95078      0.00000     -2.94095         0.002708      0.000000      0.000812
     -1.74864     -2.71326     -8.26118        -0.002367     -0.000000      0.000712
     -4.50706      0.00000     -0.08536        -0.000050     -0.000000     -0.002305
     -4.50717     -2.71326     -0.09000         0.002367     -0.000000     -0.000712
     -1.74875      0.00000     -8.26582         0.000050      0.000000      0.002305
 -----------------------------------------------------------------------------------
    total drift:                                0.000011     -0.000000      0.000233
```

Step 3:

```
point 1
DAV:  13    -0.208622404548E+03    0.43284E-06   -0.96284E-07 15128   0.200E-02
   1 F= -.20862240E+03 E0= -.20862240E+03  d E =0.000000E+00
  in kB     -70.27778    -7.84601    -1.26300     0.00000     0.00000    -1.47002
  largest force 46.3 meV/Å
point 2
DAV:  14    -0.208627659206E+03   -0.72869E-07   -0.94742E-07 14392   0.193E-02
   1 F= -.20862766E+03 E0= -.20862766E+03  d E =0.000000E+00
  in kB     -73.79005    -6.56958    -7.19941     0.00000     0.00000     0.33633
  largest force 32.0 meV/Å
point 3
DAV:  12    -0.208628019145E+03   -0.76526E-06   -0.11026E-06 14192   0.221E-02
   1 F= -.20862802E+03 E0= -.20862802E+03  d E =0.000000E+00
  in kB     -72.88936    -7.73196    -6.33053     0.00000     0.00000     0.10159
  largest force 11.9 meV/Å
point 4
DAV:   8    -0.208628161906E+03    0.84242E-06   -0.47453E-06 22576   0.400E-02
   1 F= -.20862816E+03 E0= -.20862816E+03  d E =0.000000E+00
  in kB     -73.35278    -7.72924    -6.51176     0.00000     0.00000    -0.13535
  largest force 4.3 meV/Å
```

The last point's cell, positions and forces are:

```
  volume of cell :      285.70
      direct lattice vectors                 reciprocal lattice vectors
     0.000000000 -5.381740656  0.000000000     0.000000000 -0.185813487  0.000000000
    -6.441225565  0.000000000 -0.002712633    -0.155249969  0.000000000  0.000026283
    -0.001395276  0.000000000 -8.241815627     0.000051097  0.000000000 -0.121332497

 POSITION                                       TOTAL-FORCE (eV/Angst)
 -----------------------------------------------------------------------------------
     -4.91194     -2.69087     -2.72097         0.000938      0.000000      0.001743
     -1.52137      0.00000     -2.73422         0.003517      0.000000     -0.001571
     -4.92125      0.00000     -5.51031        -0.003517      0.000000      0.001571
     -1.53068     -2.69087     -5.52356        -0.000938      0.000000     -0.001743
     -3.20625     -4.03394     -1.61971        -0.002612     -0.001195      0.001151
     -3.22131     -1.34851     -4.12226        -0.000000      0.000382      0.000000
     -3.23637     -1.34780     -6.62482         0.002612      0.001195     -0.001151
     -6.43557     -1.34511     -6.93244        -0.001103     -0.000497      0.000062
     -0.00705     -4.03663     -1.31209         0.001103      0.000497     -0.000062
     -0.00705     -1.34511     -1.31209         0.001103     -0.000497     -0.000062
     -3.20625     -1.34780     -1.61971        -0.002612      0.001195      0.001151
     -6.43557     -4.03663     -6.93244        -0.001103      0.000497      0.000062
     -3.23637     -4.03394     -6.62482         0.002612     -0.001195     -0.001151
     -3.22131     -4.03323     -4.12226        -0.000000     -0.000382      0.000000
     -5.17561     -2.69087     -5.23316         0.003726      0.000000     -0.001890
     -1.29459      0.00000     -5.25658        -0.003682      0.000000      0.002144
     -1.26701     -2.69087     -3.01136        -0.003726      0.000000      0.001890
     -5.14803      0.00000     -2.98794         0.003682      0.000000     -0.002144
     -1.77083     -2.69087     -8.23100         0.002288      0.000000     -0.001005
     -4.67087      0.00000     -0.00704         0.000545      0.000000      0.000796
     -4.67179     -2.69087     -0.01353        -0.002288      0.000000      0.001005
     -1.77175      0.00000     -8.23749        -0.000545      0.000000     -0.000796
 -----------------------------------------------------------------------------------
    total drift:                               -0.000000     -0.000000     -0.000000
```

Step 4:

```
point 1
DAV:  13    -0.208252531871E+03    0.54988E-06   -0.79700E-07 15104   0.237E-02
   1 F= -.20825253E+03 E0= -.20825253E+03  d E =0.000000E+00
  in kB     -62.45022    -8.11022    -0.93669     0.00000     0.00000    -0.12499
  largest force 67.6 meV/Å
point 2
DAV:  13    -0.208262893299E+03    0.79015E-06   -0.23881E-06 15880   0.410E-02
   1 F= -.20826289E+03 E0= -.20826289E+03  d E =0.000000E+00
  in kB     -75.80027    -6.91437    -7.10032     0.00000     0.00000    -0.03672
  largest force 49.4 meV/Å
point 3
DAV:  12    -0.208263888165E+03   -0.36346E-06   -0.11353E-06 14432   0.299E-02
   1 F= -.20826389E+03 E0= -.20826389E+03  d E =0.000000E+00
  in kB     -72.46612    -7.37138    -6.75503     0.00000     0.00000    -0.13451
  largest force 21.8 meV/Å
point 4
DAV:   8    -0.208264482222E+03    0.19974E-06   -0.98711E-06 25960   0.372E-02
   1 F= -.20826448E+03 E0= -.20826448E+03  d E =0.000000E+00
  in kB     -73.59112    -7.39914    -6.17617     0.00000     0.00000    -0.10919
  largest force 3.0 meV/Å
```

The last point's cell, positions and forces are:

```
  volume of cell :      287.50
      direct lattice vectors                 reciprocal lattice vectors
     0.000000000 -5.345247259 -0.000000000    -0.000000000 -0.187082085  0.000000000
    -6.634466334  0.000000000 -0.000585566    -0.150728022  0.000000000 -0.000020518
     0.001103621 -0.000000000 -8.107153487     0.000010887  0.000000000 -0.123347854

 POSITION                                       TOTAL-FORCE (eV/Angst)
 -----------------------------------------------------------------------------------
     -5.03621     -2.67262     -2.67520        -0.001348     -0.000000     -0.002714
     -1.59960      0.00000     -2.67338         0.001030     -0.000000     -0.001585
     -5.03376      0.00000     -5.43436        -0.001030     -0.000000      0.001585
     -1.59715     -2.67262     -5.43254         0.001348     -0.000000      0.002714
     -3.31829     -4.00847     -1.52863        -0.000256     -0.000810      0.001358
     -3.31668     -1.33618     -4.05387         0.000000      0.000621      0.000000
     -3.31507     -1.33678     -6.57910         0.000256      0.000810     -0.001358
      0.00050     -1.33579     -6.77997        -0.000394     -0.000118     -0.001085
     -6.63386     -4.00946     -1.32777         0.000394      0.000118      0.001085
     -6.63386     -1.33579     -1.32777         0.000394     -0.000118      0.001085
     -3.31829     -1.33678     -1.52863        -0.000256      0.000810      0.001358
      0.00050     -4.00946     -6.77997        -0.000394      0.000118     -0.001085
     -3.31507     -4.00847     -6.57910         0.000256     -0.000810     -0.001358
     -3.31668     -4.00906     -4.05387         0.000000     -0.000621      0.000000
     -5.23887     -2.67262     -5.19183        -0.001679     -0.000000      0.001127
     -1.39362      0.00000     -5.19043         0.002866     -0.000000      0.000346
     -1.39449     -2.67262     -2.91591         0.001679     -0.000000     -0.001127
     -5.23974      0.00000     -2.91731        -0.002866     -0.000000     -0.000346
     -1.76424     -2.67262     -0.00630        -0.000081     -0.000000      0.000671
     -4.86873      0.00000     -0.00518        -0.002966     -0.000000      0.000544
     -4.86912     -2.67262     -8.10144         0.000081     -0.000000     -0.000671
     -1.76464      0.00000     -8.10256         0.002966     -0.000000     -0.000544
 -----------------------------------------------------------------------------------
    total drift:                               -0.000000     -0.000000      0.000000
```

Step 5:

```
point 1
DAV:  13    -0.207826321614E+03    0.38618E-06   -0.15081E-06 15720   0.220E-02
   1 F= -.20782632E+03 E0= -.20782632E+03  d E =0.000000E+00
  in kB     -98.97601   -42.36091   -36.37397     0.00000     0.00000    -0.12732
  largest force 121.6 meV/Å
point 2
DAV:  14    -0.207970830254E+03   -0.93103E-06   -0.11413E-06 14640   0.203E-02
   1 F= -.20797083E+03 E0= -.20797083E+03  d E =0.000000E+00
  in kB     -58.66180   -11.32881    -9.40394     0.00000     0.00000    -0.12214
  largest force 39.6 meV/Å
point 3
DAV:  13    -0.207978270449E+03    0.42655E-06   -0.22636E-06 14760   0.332E-02
   1 F= -.20797827E+03 E0= -.20797827E+03  d E =0.000000E+00
  in kB     -47.56906    -8.17867    -2.53024     0.00000     0.00000     0.04600
  largest force 29.0 meV/Å
point 4
DAV:  12    -0.207981157373E+03   -0.92834E-06   -0.11479E-06 14392   0.177E-02
   1 F= -.20798116E+03 E0= -.20798116E+03  d E =0.000000E+00
  in kB     -49.72269    -6.30659    -6.03352     0.00000     0.00000    -0.17381
  largest force 11.7 meV/Å
point 5
DAV:  12    -0.207981126951E+03   -0.36037E-06   -0.21664E-07 13296   0.973E-03
   1 F= -.20798113E+03 E0= -.20798113E+03  d E =0.000000E+00
  in kB     -50.12610    -7.50686    -6.19473     0.00000     0.00000    -0.08849
  largest force 2.9 meV/Å
```

The last point's cell, positions and forces are:

```
  volume of cell :      287.82
      direct lattice vectors                 reciprocal lattice vectors
    -0.000000000 -5.297258878  0.000000000     0.000000000 -0.188776879  0.000000000
    -6.833500170 -0.000000000 -0.000815493    -0.146337889  0.000000000 -0.000015430
     0.000838372  0.000000000 -7.950964344     0.000015009 -0.000000000 -0.125770906

 POSITION                                       TOTAL-FORCE (eV/Angst)
 -----------------------------------------------------------------------------------
     -5.13787     -2.64863     -2.61690         0.000747     -0.000000     -0.001428
     -1.69596      0.00000     -2.61532        -0.000913     -0.000000      0.000032
     -5.13671      0.00000     -5.33646         0.000913     -0.000000     -0.000032
     -1.69479     -2.64863     -5.33488        -0.000747     -0.000000      0.001428
     -3.41651     -3.97241     -1.40942        -0.000149      0.000035     -0.002155
     -3.41633     -1.32447     -3.97589        -0.000000      0.000304      0.000000
     -3.41615     -1.32485     -6.54236         0.000149     -0.000035      0.002155
     -6.83265     -1.32438     -6.58224        -0.000251      0.000356     -0.000372
     -0.00001     -3.97288     -1.36954         0.000251     -0.000356      0.000372
     -0.00001     -1.32438     -1.36954         0.000251      0.000356      0.000372
     -3.41651     -1.32485     -1.40942        -0.000149     -0.000035     -0.002155
     -6.83265     -3.97288     -6.58224        -0.000251     -0.000356     -0.000372
     -3.41615     -3.97241     -6.54236         0.000149      0.000035      0.002155
     -3.41633     -3.97279     -3.97589        -0.000000     -0.000304     -0.000000
     -5.29491     -2.64863     -5.13373         0.001323     -0.000000     -0.000224
     -1.53896      0.00000     -5.13479        -0.000861     -0.000000     -0.000764
     -1.53775     -2.64863     -2.81805        -0.001323     -0.000000      0.000224
     -5.29370      0.00000     -2.81699         0.000861     -0.000000      0.000764
     -1.73349     -2.64863     -0.01961        -0.002726     -0.000000     -0.000912
     -5.09959      0.00000     -0.02045         0.002820     -0.000000     -0.000724
     -5.09917     -2.64863     -7.93217         0.002726     -0.000000      0.000912
     -1.73307      0.00000     -7.93133        -0.002820     -0.000000      0.000724
 -----------------------------------------------------------------------------------
    total drift:                                0.000000     -0.000000     -0.000000
```

The table follows the longest of each kind of bond that the unstrained crystal has, which are the contacts within 1.2 times an atom's nearest distance and under 1 Å longer than the sum of the covalent radii. Together, the steps are:

| strain (%) | stress (GPa) | energy (meV/atom) | volume (Å³/atom) | space group | longest Cu–Cu (Å) | longest Cu–Si (Å) | longest Cu–Zn (Å) | longest Si–Zn (Å) | longest Zn–Zn (Å) |
| --- | --- | --- | --- | --- | --- | --- | --- | --- | --- |
| 0.00 | 0.142 | 0.00 | 12.678 | P2/m | 2.833 | 2.525 | 2.692 | 2.818 | 2.902 |
| 3.00 | 3.219 | 3.64 | 12.768 | P2/m | 2.786 | 2.545 | 2.709 | 2.776 | 2.916 |
| 6.09 | 5.505 | 14.00 | 12.876 | P2/m | 2.929 | 2.562 | 2.731 | 2.746 | 3.027 |
| 9.27 | 6.768 | 28.33 | 12.986 | P2/m | 3.214 | 2.576 | 2.739 | 2.826 | 3.367 |
| 12.55 | 6.795 | 44.86 | 13.068 | Pccm | 3.325 | 2.578 | 2.722 | 3.004 | 3.600 |
| 15.93 | 4.450 | 57.74 | 13.083 | Pccm | 3.417 | 2.562 | 2.696 | 3.242 | 3.850 |

In the relaxed steps the other five stresses stay within 0.039 GPa of the unstrained cell's. The first step's rise in stress over its strain is 102.5 GPa, where the elastic tensor, calculated separately, gives 86.9 for a very small one. The work of a step is the mean of stress times volume at its two ends, times its logarithmic strain, summed over the components. Up to step 4 that comes to 44.4 meV per atom, against a rise in energy of 44.9.

The highest stress is 6.80 GPa, at step 4, so the peak lies at a strain between 9.3 and 15.9%. If the curve bends downwards, no step rises by more than the one before it, so the peak is at most 2 × 6.768 − 5.505 = 8.03 GPa. The strength is then 6.80 to 8.03 GPa. At step 5 the bond that has stretched most in proportion, which need not be the longest, is Zn–Zn, from 2.90 Å at rest to 3.85. By the last relaxed step a new bond has formed, Si–Zn, from 3.05 Å at rest to 2.64, so the structure is rearranging and not only stretching. A contact that was no bond at rest counts as a new one once it comes from beyond 1.25 to within 1.15 times its atom's nearest distance at rest, or from beyond 1.5 to within 1.2, if it is then under 1 Å longer than the sum of the covalent radii.

### The shear on (0 0 1) along [0 1 0]

In Cartesian axes the plane's normal is (0.00, 0.00, 1.00), and the side that it faces slides along (0.00, -1.00, 0.00). Each step adds a strain of 4% to the last cell. At step 4 the stress fell when the relaxation started from the guess, so that run is set aside, and from that step on the listings are of runs without one.

Step 1:

```
point 1
DAV:  15    -0.209142902047E+03    0.87950E-06   -0.55452E-07 23256   0.166E-02
   1 F= -.20914290E+03 E0= -.20914290E+03  d E =0.000000E+00
  in kB      -7.13068    -7.89783    -6.44407     0.23449    31.10469     0.07929
  largest force 20.7 meV/Å
point 2
DAV:   9    -0.209143173745E+03   -0.88219E-06   -0.14155E-06 24056   0.317E-02
   1 F= -.20914317E+03 E0= -.20914317E+03  d E =0.000000E+00
  in kB      -6.99270    -7.44933    -6.23614    -0.09789    31.16018    -0.10875
  largest force 7.2 meV/Å
point 3
DAV:   8    -0.209143364970E+03    0.51804E-06   -0.19339E-06 24208   0.224E-02
   1 F= -.20914336E+03 E0= -.20914336E+03  d E =0.000000E+00
  in kB      -7.37709    -7.42983    -6.38517    -0.04783    31.03279    -0.04474
  largest force 2.8 meV/Å
```

The last point's cell, positions and forces are:

```
  volume of cell :      278.96
      direct lattice vectors                 reciprocal lattice vectors
    -0.001729527 -5.553152285 -0.000001734     0.000061324 -0.180077917 -0.007154037
    -5.911930634 -0.001833431 -0.004526619    -0.169149545  0.000052682  0.000061430
    -0.002980767  0.337569229 -8.497152484     0.000090110  0.000000009 -0.117686515

 POSITION                                       TOTAL-FORCE (eV/Angst)
 -----------------------------------------------------------------------------------
     -4.45618     -2.68357     -2.76005        -0.000361      0.000011      0.000018
     -1.30914      0.09242     -2.95196         0.000303      0.000558      0.000301
     -4.60750     -5.30983     -5.54972        -0.000303     -0.000558     -0.000301
     -1.46046     -2.53384     -5.74163         0.000361     -0.000011     -0.000018
     -2.79486     -4.09174     -1.71343        -0.002629      0.000208      0.000370
     -2.93014     -1.23901     -4.25490        -0.000730      0.000625      0.000314
     -3.12178     -1.12568     -6.78825         0.002629     -0.000208     -0.000370
     -5.81919     -1.11707     -7.14838        -0.001947      0.001907     -0.000599
     -0.09745     -4.10035     -1.35330         0.001947     -0.001907      0.000599
     -0.09251     -1.35979     -1.34814         0.001177     -0.001359     -0.000253
     -2.77255     -1.35555     -1.71726        -0.002295      0.000894      0.000643
     -5.82413     -3.85763     -7.15354        -0.001177      0.001359      0.000253
     -3.14409     -3.86187     -6.78442         0.002295     -0.000894     -0.000643
     -2.98650     -3.97840     -4.24678         0.000730     -0.000625     -0.000314
     -4.88055     -2.52906     -5.25991         0.001310     -0.000825     -0.000720
     -1.27327     -5.30044     -5.54205         0.001449     -0.000188      0.002156
     -1.03609     -2.68835     -3.24177        -0.001310      0.000825      0.000720
     -4.64337      0.08302     -2.95963        -0.001449      0.000188     -0.002156
     -1.65477     -2.43897     -8.39464        -0.000040      0.001324      0.000178
     -4.26869     -0.00473     -0.10258         0.000242     -0.000240      0.000682
     -4.26187     -2.77845     -0.10704         0.000040     -0.001324     -0.000178
     -1.64795     -5.21269     -8.39910        -0.000242      0.000240     -0.000682
 -----------------------------------------------------------------------------------
    total drift:                                0.000000     -0.000000     -0.000000
```

Step 2:

```
point 1
DAV:  12    -0.208832261882E+03   -0.89784E-06   -0.78137E-06 38704   0.367E-02
   1 F= -.20883226E+03 E0= -.20883226E+03  d E =0.000000E+00
  in kB      -6.87931    -7.32338    -6.33586     0.11946    56.92591    -0.41943
  largest force 34.6 meV/Å
point 2
DAV:  12    -0.208833043801E+03   -0.36993E-06   -0.43663E-07 22144   0.136E-02
   1 F= -.20883304E+03 E0= -.20883304E+03  d E =0.000000E+00
  in kB      -7.68030    -8.07988    -6.80408    -0.10414    57.24465     0.10167
  largest force 8.4 meV/Å
point 3
DAV:  12    -0.208833303231E+03    0.23243E-06   -0.18739E-07 20916   0.905E-03
   1 F= -.20883330E+03 E0= -.20883330E+03  d E =0.000000E+00
  in kB      -7.42272    -7.52989    -6.44140    -0.07665    57.03940    -0.03381
  largest force 3.2 meV/Å
```

The last point's cell, positions and forces are:

```
  volume of cell :      279.21
      direct lattice vectors                 reciprocal lattice vectors
    -0.005629321 -5.495885614 -0.000001965     0.000174588 -0.181954470 -0.014293359
    -5.952389223 -0.006048956  0.004297204    -0.168000076  0.000172079 -0.000186917
     0.010182648  0.670462889 -8.534868714    -0.000084586  0.000000129 -0.117166509

 POSITION                                       TOTAL-FORCE (eV/Angst)
 -----------------------------------------------------------------------------------
     -4.49160     -2.56933     -2.74831        -0.000681     -0.000112      0.000028
     -1.28910      0.18512     -2.98124         0.000019     -0.000576      0.000402
     -4.65874     -5.01659     -5.54933        -0.000019      0.000576     -0.000402
     -1.45623     -2.26214     -5.78226         0.000681      0.000112     -0.000028
     -2.79911     -3.99739     -1.73116        -0.003173      0.000136     -0.000136
     -2.92443     -1.05246     -4.28066        -0.001812      0.001335      0.000393
     -3.14872     -0.83408     -6.79942         0.003173     -0.000136      0.000136
     -5.83228     -0.82093     -7.18367        -0.001487     -0.000860     -0.000271
     -0.11556     -4.01055     -1.34691         0.001487      0.000860      0.000271
     -0.10450     -1.30186     -1.33630         0.000949      0.000659      0.000952
     -2.75803     -1.28875     -1.74608        -0.002554      0.001726     -0.000276
     -5.84334     -3.52961     -7.19428        -0.000949     -0.000659     -0.000952
     -3.18981     -3.54272     -6.78449         0.002554     -0.001726      0.000276
     -3.02341     -3.77901     -4.24992         0.001812     -0.001335     -0.000393
     -4.92416     -2.27120     -5.25055         0.000089     -0.000667      0.000231
     -1.27810     -4.99399     -5.57917         0.000508     -0.000013      0.001481
     -1.02368     -2.56027     -3.28003        -0.000089      0.000667     -0.000231
     -4.66973      0.16252     -2.95140        -0.000508      0.000013     -0.001481
     -1.67152     -2.07223     -8.41912         0.001325      0.000624      0.000594
     -4.27930     -0.01318     -0.11551        -0.000785      0.000502      0.000995
     -4.27631     -2.75924     -0.11145        -0.001325     -0.000624     -0.000594
     -1.66853     -4.81829     -8.41506         0.000785     -0.000502     -0.000995
 -----------------------------------------------------------------------------------
    total drift:                               -0.000000     -0.000000     -0.000000
```

Step 3:

```
point 1
DAV:  15    -0.208374119679E+03    0.22280E-06   -0.55530E-07 23128   0.191E-02
   1 F= -.20837412E+03 E0= -.20837412E+03  d E =0.000000E+00
  in kB      -9.10069    -6.98900    -5.90862    -0.02760    72.82121    -1.83096
  largest force 53.3 meV/Å
point 2
DAV:  13    -0.208376822361E+03   -0.80396E-06   -0.98818E-07 22672   0.146E-02
   1 F= -.20837682E+03 E0= -.20837682E+03  d E =0.000000E+00
  in kB      -6.39725    -7.93711    -6.37131    -0.41615    73.39974     0.52884
  largest force 25.4 meV/Å
point 3
DAV:  10    -0.208377415894E+03    0.76828E-06   -0.13525E-06 22416   0.243E-02
   1 F= -.20837742E+03 E0= -.20837742E+03  d E =0.000000E+00
  in kB      -7.17086    -7.47772    -6.33555    -0.07204    72.84261    -0.02646
  largest force 3.7 meV/Å
```

The last point's cell, positions and forces are:

```
  volume of cell :      279.57
      direct lattice vectors                 reciprocal lattice vectors
    -0.015835086 -5.415430374  0.000023210     0.000432551 -0.184658887 -0.021444239
    -6.013681614 -0.017503916  0.029426512    -0.166293175  0.000486249 -0.000873252
     0.047996796  0.997059598 -8.584830279    -0.000570008  0.000001167 -0.116487591

 POSITION                                       TOTAL-FORCE (eV/Angst)
 -----------------------------------------------------------------------------------
     -4.55036     -2.46754     -2.70465        -0.000843      0.000720      0.000259
     -1.25604      0.27552     -3.02263         0.000543     -0.000262     -0.001531
     -4.72548     -4.71139     -5.53275        -0.000543      0.000262      0.001531
     -1.43116     -1.96833     -5.85073         0.000843     -0.000720     -0.000259
     -2.80606     -3.90028     -1.74664        -0.000493      0.000493      0.001378
     -2.91923     -0.86140     -4.32078        -0.000897     -0.001596      0.000498
     -3.17546     -0.53559     -6.80874         0.000493     -0.000493     -0.001378
     -5.84349     -0.52831     -7.21895         0.000100      0.001772     -0.000368
     -0.13803     -3.90757     -1.33643        -0.000100     -0.001772      0.000368
     -0.12309     -1.24031     -1.31267         0.000053      0.000801     -0.001834
     -2.74274     -1.22421     -1.79413        -0.000440      0.001125     -0.000254
     -5.85843     -3.19556     -7.24271        -0.000053     -0.000801      0.001834
     -3.23878     -3.21166     -6.76125         0.000440     -0.001125      0.000254
     -3.06229     -3.57447     -4.23460         0.000897      0.001596     -0.000498
     -4.98256     -2.02065     -5.21367         0.000694     -0.001280      0.000180
     -1.27465     -4.65483     -5.62802         0.003712     -0.000130     -0.000424
     -0.99896     -2.41523     -3.34171        -0.000694      0.001280     -0.000180
     -4.70687      0.21896     -2.92736        -0.003712      0.000130      0.000424
     -1.67781     -1.69080     -8.45502        -0.001117     -0.000581      0.001339
     -4.29530     -0.03340     -0.11856         0.000502      0.000532      0.001469
     -4.30371     -2.74507     -0.10036         0.001117      0.000581     -0.001339
     -1.68622     -4.40247     -8.43682        -0.000502     -0.000532     -0.001469
 -----------------------------------------------------------------------------------
    total drift:                                0.000000     -0.000000     -0.000000
```

Step 4:

```
point 1
DAV:  15    -0.207796341857E+03    0.27198E-06   -0.63993E-07 23264   0.200E-02
   1 F= -.20779634E+03 E0= -.20779634E+03  d E =0.000000E+00
  in kB       3.39417    -7.38389     6.80322     0.01581    92.02889    -2.05711
  largest force 191.6 meV/Å
point 2
DAV:  16    -0.207867919801E+03   -0.53146E-06   -0.14848E-06 22904   0.138E-02
   1 F= -.20786792E+03 E0= -.20786792E+03  d E =0.000000E+00
  in kB      -6.19603    -5.40772    -2.04195     0.17405    71.85907    -1.78107
  largest force 59.5 meV/Å
point 3
DAV:  13    -0.207875222662E+03   -0.99958E-06   -0.26329E-06 25416   0.326E-02
   1 F= -.20787522E+03 E0= -.20787522E+03  d E =0.000000E+00
  in kB      -7.16626    -8.42884    -7.42575    -0.58515    66.94485     0.43360
  largest force 43.2 meV/Å
point 4
DAV:  12    -0.207878945531E+03    0.75110E-06   -0.10714E-06 22648   0.201E-02
   1 F= -.20787895E+03 E0= -.20787895E+03  d E =0.000000E+00
  in kB      -7.04961    -7.69484    -6.02419    -0.71974    66.73321     0.05272
  largest force 20.7 meV/Å
point 5
DAV:   7    -0.207879213057E+03    0.14337E-06   -0.35576E-06 29552   0.432E-02
   1 F= -.20787921E+03 E0= -.20787921E+03  d E =0.000000E+00
  in kB      -7.10055    -7.15464    -6.03572    -0.35747    66.27181     0.10918
  largest force 7.0 meV/Å
```

The last point's cell, positions and forces are:

```
  volume of cell :      280.53
      direct lattice vectors                 reciprocal lattice vectors
    -0.047163329 -5.328673360  0.000158791     0.001201912 -0.187675460 -0.028589488
    -6.085698029 -0.053207972  0.093438338    -0.164371967  0.001454756 -0.002576579
     0.147322394  1.319181549 -8.653562882    -0.001774813  0.000012264 -0.115587684

 POSITION                                       TOTAL-FORCE (eV/Angst)
 -----------------------------------------------------------------------------------
     -4.64487     -2.42836     -2.58279         0.002066      0.001242      0.000451
     -1.23088      0.37944     -3.07274        -0.001146     -0.000082      0.001447
     -4.75466     -4.44214     -5.48723         0.001146      0.000082     -0.001447
     -1.34067     -1.63434     -5.97718        -0.002066     -0.001242     -0.000451
     -2.85766     -3.85338     -1.71471         0.003664      0.004300     -0.003355
     -2.89013     -0.68109     -4.40869        -0.000517     -0.002463     -0.001686
     -3.12788     -0.20932     -6.84525        -0.003664     -0.004300      0.003355
     -5.82335     -0.23882     -7.23264         0.002965     -0.000664     -0.001300
     -0.16219     -3.82388     -1.32732        -0.002965      0.000664      0.001300
     -0.15645     -1.17835     -1.28522        -0.001352      0.001566     -0.002907
     -2.73436     -1.18703     -1.87909         0.002578     -0.002952     -0.005834
     -5.82909     -2.88435     -7.27475         0.001352     -0.001566      0.002907
     -3.25118     -2.87567     -6.68088        -0.002578      0.002952      0.005834
     -3.09541     -3.38161     -4.15128         0.000517      0.002463      0.001686
     -5.02529     -1.81833     -5.12181        -0.002350     -0.001340      0.000229
     -1.23325     -4.26937     -5.65417         0.000521     -0.001257     -0.001142
     -0.96025     -2.24437     -3.43816         0.002350      0.001340     -0.000229
     -4.75228      0.20667     -2.90580        -0.000521      0.001257      0.001142
     -1.62858     -1.28630     -8.53654         0.001312     -0.002548     -0.000080
     -4.31246     -0.09536     -0.09423        -0.001040     -0.001478     -0.002974
     -4.35695     -2.77640     -0.02342        -0.001312      0.002548      0.000080
     -1.67308     -3.96734     -8.46573         0.001040      0.001478      0.002974
 -----------------------------------------------------------------------------------
    total drift:                               -0.000000     -0.000000     -0.000000
```

The table follows the longest of each kind of bond that the unstrained crystal has, which are the contacts within 1.2 times an atom's nearest distance and under 1 Å longer than the sum of the covalent radii. Together, the steps are:

| strain (%) | stress (GPa) | energy (meV/atom) | volume (Å³/atom) | space group | longest Cu–Cu (Å) | longest Cu–Si (Å) | longest Cu–Zn (Å) | longest Si–Zn (Å) | longest Zn–Zn (Å) |
| --- | --- | --- | --- | --- | --- | --- | --- | --- | --- |
| 0.00 | 0.000 | 0.00 | 12.678 | P2/m | 2.833 | 2.525 | 2.692 | 2.818 | 2.902 |
| 3.98 | 3.103 | 4.91 | 12.680 | P-1 | 2.817 | 2.585 | 2.720 | 2.809 | 2.890 |
| 7.91 | 5.704 | 19.00 | 12.691 | P-1 | 2.788 | 2.666 | 2.760 | 2.780 | 2.868 |
| 11.76 | 7.284 | 39.72 | 12.708 | P-1 | 2.748 | 2.802 | 2.831 | 2.757 | 2.850 |
| 15.56 | 6.627 | 62.37 | 12.752 | P-1 | 2.723 | 3.077 | 3.026 | 2.748 | 2.862 |

In the relaxed steps the other five stresses stay within 0.029 GPa of the unstrained cell's. The first step's rise in stress over its strain is 78.0 GPa, where the elastic tensor, calculated separately, gives 79.2 for a very small one. The work of a step is the mean of stress times volume at its two ends, times its logarithmic strain, summed over the components. Up to step 3 that comes to 39.0 meV per atom, against a rise in energy of 39.7.

The highest stress is 7.28 GPa, at step 3, so the peak lies at a strain between 7.9 and 15.6%. If the curve bends downwards, no step rises by more than the one before it, so the peak is at most 2 × 7.284 − 5.704 = 8.86 GPa. The strength is then 7.28 to 8.86 GPa. At step 4 the bond that has stretched most in proportion, which need not be the longest, is Cu–Si, from 2.51 Å at rest to 3.08.

### All the loads

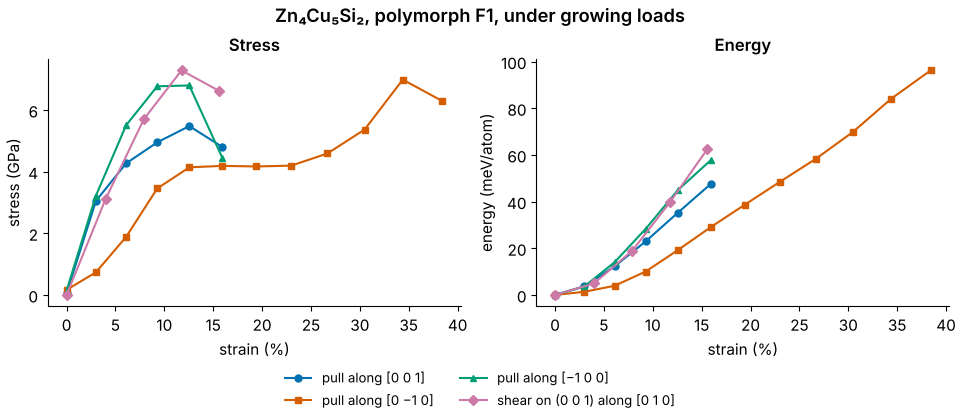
The stress (left) and the energy (right) of polymorph F1 along each load, with the other strains and the atoms relaxed at every step. A curve's peak, which lies near its highest point, is its ideal strength.

The pull along [0 −1 0] passes a shallow first maximum of 4.19 GPa near 15.9%, and then dips by 0.02 GPa before it rises again. Unless that dip is noise, the crystal first gives way there. These strengths are for a perfect crystal at 0 K, with its symmetry kept, and along these loads alone. The weakest direction may be another, and vibrations and flaws would lower them all. Their ranges come from the steps' size alone, and leave out the k-mesh and the functional's error.

## The vibrations under pressure: polymorph F1 of Zn4Cu5Si2

The state of this polymorph that was run is F1-1.

The modes are from r²SCAN+rVV10, in our DFT code. The log of the vibrations tells of the occupations.

Pressure shortens bonds and usually raises their frequencies, and a mode that falls instead may point to a coming distortion. The elastic constants and the atoms' shifts under strain, from strained cells, gave the cell and the atoms for a small pressure of each sign. Each of those cells then had its force constants calculated as the relaxed one had, by displacements of 0.015 Å in r²SCAN+rVV10, in our DFT code.

The relaxed cell was strained in each of the six ways, in both senses, with the atoms held at their fractional places. The stress in GPa, positive in tension, and the forces in eV/Å are from r²SCAN+rVV10 on a mesh of 7×7×5 k-points. Shears are engineering strains, and tensors are listed as xx, yy, zz, yz, xz and xy. Our DFT code returned:

```
strain xx +1%
stress 1.6952 1.3000 1.1293 0.0000 0.0123 0.0000
Si1 0.01930 0.00000 0.00139
Si2 -0.03058 0.00000 0.01069
Si3 0.03058 0.00000 -0.01069
Si4 -0.01930 0.00000 -0.00139
Cu1 0.02794 0.00319 -0.00749
Cu2 0.00000 -0.00409 0.00000
Cu3 -0.02794 -0.00319 0.00749
Cu4 0.01302 0.00335 -0.00178
Cu5 -0.01302 -0.00335 0.00178
Cu6 -0.01302 0.00335 0.00178
Cu7 0.02794 -0.00319 -0.00749
Cu8 0.01302 -0.00335 -0.00178
Cu9 -0.02794 0.00319 0.00749
Cu10 0.00000 0.00409 0.00000
Zn1 -0.00455 0.00000 0.00091
Zn2 -0.00319 0.00000 0.01320
Zn3 0.00455 0.00000 -0.00091
Zn4 0.00319 0.00000 -0.01320
Zn5 -0.02458 0.00000 0.01037
Zn6 0.02396 0.00000 0.00661
Zn7 0.02458 0.00000 -0.01037
Zn8 -0.02396 0.00000 -0.00661

strain xx -1%
stress -2.2392 -0.9622 -1.0943 0.0000 -0.0206 0.0000
Si1 0.02825 0.00000 -0.08744
Si2 -0.03105 0.00000 -0.09198
Si3 0.03105 0.00000 0.09198
Si4 -0.02825 0.00000 0.08744
Cu1 0.00269 0.00263 0.00817
Cu2 0.00000 -0.00040 0.00000
Cu3 -0.00269 -0.00263 -0.00817
Cu4 -0.00016 0.00096 0.00809
Cu5 0.00016 -0.00096 -0.00809
Cu6 0.00016 0.00096 -0.00809
Cu7 0.00269 -0.00263 0.00817
Cu8 -0.00016 -0.00096 0.00809
Cu9 -0.00269 0.00263 -0.00817
Cu10 0.00000 0.00040 0.00000
Zn1 0.01586 0.00000 0.03832
Zn2 -0.02406 0.00000 0.05494
Zn3 -0.01586 0.00000 -0.03832
Zn4 0.02406 0.00000 -0.05494
Zn5 0.00859 0.00000 0.00661
Zn6 -0.00466 0.00000 0.01418
Zn7 -0.00859 0.00000 -0.00661
Zn8 0.00466 0.00000 -0.01418

strain yy +1%
stress 0.8881 1.7476 1.1841 0.0000 -0.0001 0.0000
Si1 0.06712 0.00000 -0.03393
Si2 -0.07480 0.00000 -0.01247
Si3 0.07480 0.00000 0.01247
Si4 -0.06712 0.00000 0.03393
Cu1 0.01114 0.00528 -0.00542
Cu2 0.00000 -0.00674 0.00000
Cu3 -0.01114 -0.00528 0.00542
Cu4 0.00607 0.00135 0.00527
Cu5 -0.00607 -0.00135 -0.00527
Cu6 -0.00607 0.00135 -0.00527
Cu7 0.01114 -0.00528 -0.00542
Cu8 0.00607 -0.00135 0.00527
Cu9 -0.01114 0.00528 0.00542
Cu10 0.00000 0.00674 0.00000
Zn1 0.02792 0.00000 -0.00080
Zn2 -0.03255 0.00000 0.02357
Zn3 -0.02792 0.00000 0.00080
Zn4 0.03255 0.00000 -0.02357
Zn5 0.01077 0.00000 -0.00089
Zn6 -0.00833 0.00000 0.01441
Zn7 -0.01077 0.00000 0.00089
Zn8 0.00833 0.00000 -0.01441

strain yy -1%
stress -1.3719 -1.4502 -1.1392 0.0000 -0.0025 0.0000
Si1 -0.02586 0.00000 -0.04933
Si2 0.01962 0.00000 -0.06678
Si3 -0.01962 0.00000 0.06678
Si4 0.02586 0.00000 0.04933
Cu1 0.02340 0.00065 0.00463
Cu2 0.00000 0.00285 0.00000
Cu3 -0.02340 -0.00065 -0.00463
Cu4 0.01003 0.00301 -0.00118
Cu5 -0.01003 -0.00301 0.00118
Cu6 -0.01003 0.00301 0.00118
Cu7 0.02340 -0.00065 0.00463
Cu8 0.01003 -0.00301 -0.00118
Cu9 -0.02340 0.00065 -0.00463
Cu10 0.00000 -0.00285 0.00000
Zn1 -0.02299 0.00000 0.03930
Zn2 0.01041 0.00000 0.04273
Zn3 0.02299 0.00000 -0.03930
Zn4 -0.01041 0.00000 -0.04273
Zn5 -0.03217 0.00000 0.01778
Zn6 0.03274 0.00000 0.00435
Zn7 0.03217 0.00000 -0.01778
Zn8 -0.03274 0.00000 -0.00435

strain zz +1%
stress 0.8753 1.3450 1.9904 0.0000 0.0499 0.0000
Si1 0.02977 0.00000 -0.05689
Si2 -0.04355 0.00000 -0.04111
Si3 0.04355 0.00000 0.04111
Si4 -0.02977 0.00000 0.05689
Cu1 0.01498 -0.00044 -0.02595
Cu2 0.00000 0.00302 0.00000
Cu3 -0.01498 0.00044 0.02595
Cu4 0.01349 0.00085 0.01497
Cu5 -0.01349 -0.00085 -0.01497
Cu6 -0.01349 0.00085 -0.01497
Cu7 0.01498 0.00044 -0.02595
Cu8 0.01349 -0.00085 0.01497
Cu9 -0.01498 -0.00044 0.02595
Cu10 0.00000 -0.00302 0.00000
Zn1 0.00060 0.00000 0.03104
Zn2 -0.00962 0.00000 0.04433
Zn3 -0.00060 0.00000 -0.03104
Zn4 0.00962 0.00000 -0.04433
Zn5 -0.01358 0.00000 0.01037
Zn6 0.01589 0.00000 0.02294
Zn7 0.01358 0.00000 -0.01037
Zn8 -0.01589 0.00000 -0.02294

strain zz -1%
stress -1.3407 -0.9691 -2.0949 0.0000 -0.0616 0.0000
Si1 0.01147 0.00000 -0.02615
Si2 -0.01194 0.00000 -0.03466
Si3 0.01194 0.00000 0.03466
Si4 -0.01147 0.00000 0.02615
Cu1 0.01883 0.00671 0.03326
Cu2 0.00000 -0.00793 0.00000
Cu3 -0.01883 -0.00671 -0.03326
Cu4 0.00153 0.00336 -0.00779
Cu5 -0.00153 -0.00336 0.00779
Cu6 -0.00153 0.00336 0.00779
Cu7 0.01883 -0.00671 0.03326
Cu8 0.00153 -0.00336 -0.00779
Cu9 -0.01883 0.00671 -0.03326
Cu10 0.00000 0.00793 0.00000
Zn1 0.00577 0.00000 0.00118
Zn2 -0.01365 0.00000 0.01709
Zn3 -0.00577 0.00000 -0.00118
Zn4 0.01365 0.00000 -0.01709
Zn5 -0.00538 0.00000 0.00245
Zn6 0.00622 0.00000 -0.00526
Zn7 0.00538 0.00000 -0.00245
Zn8 -0.00622 0.00000 0.00526

strain yz +2%
stress -0.2978 0.1472 0.0314 1.8475 -0.0017 0.0103
Si1 0.02044 0.04299 -0.04307
Si2 -0.02730 0.06570 -0.04379
Si3 0.02730 -0.06570 0.04379
Si4 -0.02044 -0.04299 0.04307
Cu1 0.04589 -0.00044 -0.00535
Cu2 -0.03057 -0.00275 0.00720
Cu3 -0.04589 0.00044 0.00535
Cu4 -0.00204 0.00966 -0.00589
Cu5 0.00204 -0.00966 0.00589
Cu6 -0.01804 -0.00666 -0.00456
Cu7 -0.01149 -0.00831 -0.00006
Cu8 0.01804 0.00666 0.00456
Cu9 0.01149 0.00831 0.00006
Cu10 0.03057 0.00275 -0.00720
Zn1 0.00445 -0.02081 0.02145
Zn2 -0.01250 -0.01887 0.03379
Zn3 -0.00445 0.02081 -0.02145
Zn4 0.01250 0.01887 -0.03379
Zn5 -0.01159 -0.01219 0.00767
Zn6 0.01310 0.01057 0.00535
Zn7 0.01159 0.01219 -0.00767
Zn8 -0.01310 -0.01057 -0.00535

strain yz -2%
stress -0.2978 0.1472 0.0314 -1.8475 -0.0017 -0.0103
Si1 0.02044 -0.04299 -0.04307
Si2 -0.02730 -0.06570 -0.04379
Si3 0.02730 0.06570 0.04379
Si4 -0.02044 0.04299 0.04307
Cu1 -0.01149 0.00831 -0.00006
Cu2 0.03057 -0.00275 -0.00720
Cu3 0.01149 -0.00831 0.00006
Cu4 0.01804 -0.00666 0.00456
Cu5 -0.01804 0.00666 -0.00456
Cu6 0.00204 0.00966 0.00589
Cu7 0.04589 0.00044 -0.00535
Cu8 -0.00204 -0.00966 -0.00589
Cu9 -0.04589 -0.00044 0.00535
Cu10 -0.03057 0.00275 0.00720
Zn1 0.00445 0.02081 0.02145
Zn2 -0.01250 0.01887 0.03379
Zn3 -0.00445 -0.02081 -0.02145
Zn4 0.01250 -0.01887 -0.03379
Zn5 -0.01159 0.01219 0.00767
Zn6 0.01310 -0.01057 0.00535
Zn7 0.01159 -0.01219 -0.00767
Zn8 -0.01310 0.01057 -0.00535

strain xz +2%
stress -0.2492 0.1406 0.1282 0.0000 1.9095 0.0000
Si1 0.05988 0.00000 -0.03098
Si2 0.03508 0.00000 -0.07101
Si3 -0.03508 0.00000 0.07101
Si4 -0.05988 0.00000 0.03098
Cu1 0.00182 0.03115 0.00336
Cu2 0.00000 -0.03563 0.00000
Cu3 -0.00182 -0.03115 -0.00336
Cu4 -0.01732 -0.01114 0.01386
Cu5 0.01732 0.01114 -0.01386
Cu6 0.01732 -0.01114 -0.01386
Cu7 0.00182 -0.03115 0.00336
Cu8 -0.01732 0.01114 0.01386
Cu9 -0.00182 0.03115 -0.00336
Cu10 0.00000 0.03563 0.00000
Zn1 -0.00093 0.00000 0.00567
Zn2 -0.02450 0.00000 0.03447
Zn3 0.00093 0.00000 -0.00567
Zn4 0.02450 0.00000 -0.03447
Zn5 -0.00504 0.00000 0.00770
Zn6 0.00852 0.00000 0.00285
Zn7 0.00504 0.00000 -0.00770
Zn8 -0.00852 0.00000 -0.00285

strain xz -2%
stress -0.3128 0.1350 -0.0942 0.0000 -1.9064 0.0000
Si1 -0.02155 0.00000 -0.05604
Si2 -0.08408 0.00000 -0.01491
Si3 0.08408 0.00000 0.01491
Si4 0.02155 0.00000 0.05604
Cu1 0.03435 -0.02388 -0.00667
Cu2 0.00000 0.02943 0.00000
Cu3 -0.03435 0.02388 0.00667
Cu4 0.03525 0.01398 -0.01225
Cu5 -0.03525 -0.01398 0.01225
Cu6 -0.03525 0.01398 0.01225
Cu7 0.03435 0.02388 -0.00667
Cu8 0.03525 -0.01398 -0.01225
Cu9 -0.03435 -0.02388 0.00667
Cu10 0.00000 -0.02943 0.00000
Zn1 0.00374 0.00000 0.03500
Zn2 0.00565 0.00000 0.03465
Zn3 -0.00374 0.00000 -0.03500
Zn4 -0.00565 0.00000 -0.03465
Zn5 -0.01629 0.00000 0.00797
Zn6 0.01738 0.00000 0.01325
Zn7 0.01629 0.00000 -0.00797
Zn8 -0.01738 0.00000 -0.01325

strain xy +2%
stress -0.2899 0.1384 0.0183 0.0093 0.0020 1.7157
Si1 0.01660 0.05172 -0.04944
Si2 -0.02481 -0.03634 -0.04771
Si3 0.02481 0.03634 0.04771
Si4 -0.01660 -0.05172 0.04944
Cu1 0.01465 0.00105 0.02722
Cu2 -0.01201 -0.00277 -0.03212
Cu3 -0.01465 -0.00105 -0.02722
Cu4 0.01469 0.00296 -0.01258
Cu5 -0.01469 -0.00296 0.01258
Cu6 -0.00461 -0.00005 -0.01936
Cu7 0.02253 -0.00584 -0.02414
Cu8 0.00461 0.00005 0.01936
Cu9 -0.02253 0.00584 0.02414
Cu10 0.01201 0.00277 0.03212
Zn1 -0.00037 -0.00160 0.01922
Zn2 -0.00803 -0.00340 0.03457
Zn3 0.00037 0.00160 -0.01922
Zn4 0.00803 0.00340 -0.03457
Zn5 -0.01258 0.02406 0.00684
Zn6 0.01379 -0.02185 0.00803
Zn7 0.01258 -0.02406 -0.00684
Zn8 -0.01379 0.02185 -0.00803

strain xy -2%
stress -0.2899 0.1384 0.0183 -0.0093 0.0020 -1.7157
Si1 0.01660 -0.05172 -0.04944
Si2 -0.02481 0.03634 -0.04771
Si3 0.02481 -0.03634 0.04771
Si4 -0.01660 0.05172 0.04944
Cu1 0.02253 0.00584 -0.02414
Cu2 0.01201 -0.00277 0.03212
Cu3 -0.02253 -0.00584 0.02414
Cu4 0.00461 -0.00005 0.01936
Cu5 -0.00461 0.00005 -0.01936
Cu6 -0.01469 0.00296 0.01258
Cu7 0.01465 -0.00105 0.02722
Cu8 0.01469 -0.00296 -0.01258
Cu9 -0.01465 0.00105 -0.02722
Cu10 -0.01201 0.00277 -0.03212
Zn1 -0.00037 0.00160 0.01922
Zn2 -0.00803 0.00340 0.03457
Zn3 0.00037 -0.00160 -0.01922
Zn4 0.00803 -0.00340 -0.03457
Zn5 -0.01258 -0.02406 0.00684
Zn6 0.01379 0.02185 0.00803
Zn7 0.01258 0.02406 -0.00684
Zn8 -0.01379 -0.02185 -0.00803
```

### The squeezed cell

Its vectors, as rows in Å, are:

```
 0.0000  -5.5885   0.0000
-5.8324   0.0000  -0.0064
-0.0058   0.0000  -8.4576
```

It returned this stress in GPa, positive in tension:

```
-1.6054   0.0000  -0.0010
 0.0000  -1.6977   0.0000
-0.0010   0.0000  -1.5207
```

So its pressure is +1.6082 GPa from the relaxed cell's -0.0003, at a volume -1.20% from it. The largest force left on an atom is 6.2 meV/Å. Its displaced cells returned these forces in eV/Å, with the shifts in Å:

```
at rest
Si1 0.00537 0.00000 -0.00314
Si2 -0.00468 0.00000 -0.00352
Si3 0.00468 0.00000 0.00352
Si4 -0.00537 0.00000 0.00314
Cu1 -0.00113 -0.00105 -0.00121
Cu2 0.00000 0.00228 0.00000
Cu3 0.00113 0.00105 0.00121
Cu4 -0.00037 0.00111 -0.00181
Cu5 0.00037 -0.00111 0.00181
Cu6 0.00037 0.00111 0.00181
Cu7 -0.00113 0.00105 -0.00121
Cu8 -0.00037 -0.00111 -0.00181
Cu9 0.00113 -0.00105 0.00121
Cu10 0.00000 -0.00228 0.00000
Zn1 0.00370 0.00000 0.00016
Zn2 -0.00298 0.00000 0.00182
Zn3 -0.00370 0.00000 -0.00016
Zn4 0.00298 0.00000 -0.00182
Zn5 0.00307 0.00000 -0.00069
Zn6 -0.00092 0.00000 -0.00074
Zn7 -0.00307 0.00000 0.00069
Zn8 0.00092 0.00000 0.00074

Si1 moved by -0.01083 -0.01038 -0.00001
Si1 0.11745 0.07428 -0.00270
Si2 -0.01606 -0.01133 -0.00448
Si3 0.00569 -0.00528 0.00345
Si4 -0.01078 0.00132 0.00093
Cu1 -0.00211 0.00239 -0.00341
Cu2 -0.01049 -0.00872 0.01247
Cu3 0.00070 0.00054 0.00208
Cu4 -0.00097 0.00040 -0.00122
Cu5 -0.01581 -0.01665 0.01662
Cu6 0.00176 0.00541 0.00460
Cu7 -0.03483 -0.02589 -0.02188
Cu8 -0.00135 -0.00159 -0.00051
Cu9 0.00057 -0.00201 0.00207
Cu10 0.00083 0.00091 0.00173
Zn1 0.00443 0.00185 -0.00323
Zn2 -0.00253 0.00025 0.00227
Zn3 -0.03887 0.00299 -0.00656
Zn4 0.00446 -0.01683 -0.00081
Zn5 -0.00026 0.00117 -0.00111
Zn6 0.00015 -0.00375 -0.00033
Zn7 -0.00229 0.00142 -0.00070
Zn8 0.00034 -0.00088 0.00072

Si1 moved by 0.01083 0.01038 0.00001
Si1 -0.10712 -0.07636 -0.00492
Si2 0.00668 0.01140 -0.00263
Si3 0.00369 0.00529 0.00364
Si4 0.00005 -0.00132 0.00539
Cu1 -0.00034 -0.00433 0.00090
Cu2 0.01131 0.01405 -0.01354
Cu3 0.00158 0.00159 0.00033
Cu4 0.00025 0.00181 -0.00241
Cu5 0.01557 0.01352 -0.01186
Cu6 -0.00082 -0.00334 -0.00116
Cu7 0.03466 0.02966 0.02112
Cu8 0.00060 -0.00064 -0.00311
Cu9 0.00168 -0.00010 0.00034
Cu10 -0.00103 -0.00527 -0.00161
Zn1 0.00305 -0.00182 0.00380
Zn2 -0.00341 -0.00024 0.00139
Zn3 0.03008 -0.00271 0.00595
Zn4 0.00147 0.01675 -0.00287
Zn5 0.00639 -0.00117 -0.00027
Zn6 -0.00197 0.00375 -0.00116
Zn7 -0.00387 -0.00142 0.00190
Zn8 0.00150 0.00089 0.00081

Si1 moved by -0.00001 0.00000 -0.01500
Si1 0.00651 0.00000 0.13474
Si2 -0.00345 0.00000 -0.00244
Si3 0.00363 0.00000 -0.00645
Si4 -0.00845 0.00000 -0.00879
Cu1 -0.01794 0.01269 -0.01105
Cu2 0.01176 0.01313 -0.00745
Cu3 0.00173 0.00213 -0.00024
Cu4 0.00036 -0.00050 -0.00242
Cu5 0.01235 0.00821 -0.00724
Cu6 0.01235 -0.00821 -0.00724
Cu7 -0.01794 -0.01269 -0.01105
Cu8 0.00036 0.00050 -0.00242
Cu9 0.00173 -0.00213 -0.00024
Cu10 0.01176 -0.01313 -0.00745
Zn1 -0.00423 0.00000 -0.04028
Zn2 -0.00242 0.00000 0.00231
Zn3 -0.00972 0.00000 0.00453
Zn4 0.00436 0.00000 0.00207
Zn5 0.00297 0.00000 -0.00513
Zn6 -0.00139 0.00000 -0.00500
Zn7 -0.00503 0.00000 -0.01928
Zn8 0.00068 0.00000 0.00053

Si1 moved by 0.00001 0.00000 0.01500
Si1 0.00352 0.00000 -0.13979
Si2 -0.00590 0.00000 -0.00470
Si3 0.00572 0.00000 0.01351
Si4 -0.00229 0.00000 0.01504
Cu1 0.01616 -0.01519 0.00865
Cu2 -0.01127 -0.00808 0.00720
Cu3 0.00054 0.00000 0.00265
Cu4 -0.00112 0.00274 -0.00120
Cu5 -0.01212 -0.01086 0.01112
Cu6 -0.01212 0.01086 0.01112
Cu7 0.01616 0.01519 0.00865
Cu8 -0.00112 -0.00274 -0.00120
Cu9 0.00054 0.00000 0.00265
Cu10 -0.01127 0.00808 0.00720
Zn1 0.01114 0.00000 0.03776
Zn2 -0.00352 0.00000 0.00136
Zn3 0.00243 0.00000 -0.00473
Zn4 0.00161 0.00000 -0.00573
Zn5 0.00312 0.00000 0.00376
Zn6 -0.00041 0.00000 0.00350
Zn7 -0.00095 0.00000 0.02219
Zn8 0.00112 0.00000 0.00099

Si2 moved by -0.01083 -0.01038 -0.00001
Si1 -0.00601 -0.01141 -0.00227
Si2 0.09405 0.08676 0.00616
Si3 -0.00107 0.00119 0.00387
Si4 -0.00437 -0.00529 0.00241
Cu1 0.00005 0.00087 -0.00068
Cu2 -0.01311 -0.01071 -0.01223
Cu3 0.00093 0.00091 0.00034
Cu4 -0.00119 0.00017 -0.00252
Cu5 -0.01200 -0.01901 -0.01697
Cu6 0.00352 0.00360 0.00085
Cu7 -0.03082 -0.02906 0.02436
Cu8 -0.00065 -0.00131 -0.00265
Cu9 0.00009 -0.00214 0.00051
Cu10 -0.00054 0.00136 -0.00157
Zn1 0.00389 -0.00013 -0.00013
Zn2 -0.00092 0.00104 0.00214
Zn3 -0.00158 -0.01694 -0.00133
Zn4 -0.02763 0.00220 -0.00189
Zn5 0.00415 -0.00337 -0.00050
Zn6 -0.00429 0.00108 -0.00031
Zn7 -0.00369 -0.00085 0.00066
Zn8 0.00119 0.00105 0.00176

Si2 moved by 0.01083 0.01038 0.00001
Si1 0.01674 0.01132 -0.00406
Si2 -0.10306 -0.08493 -0.01516
Si3 0.01042 -0.00115 0.00324
Si4 -0.00637 0.00528 0.00393
Cu1 -0.00208 -0.00319 -0.00186
Cu2 0.01215 0.01440 0.01123
Cu3 0.00131 0.00118 0.00205
Cu4 0.00045 0.00205 -0.00111
Cu5 0.01343 0.01768 0.02192
Cu6 -0.00296 -0.00114 0.00252
Cu7 0.02689 0.02959 -0.02500
Cu8 -0.00005 -0.00090 -0.00097
Cu9 0.00215 0.00003 0.00191
Cu10 0.00076 -0.00606 0.00165
Zn1 0.00351 0.00014 0.00045
Zn2 -0.00508 -0.00103 0.00168
Zn3 -0.00577 0.01709 0.00093
Zn4 0.03492 -0.00243 -0.00175
Zn5 0.00197 0.00337 -0.00089
Zn6 0.00247 -0.00108 -0.00117
Zn7 -0.00245 0.00084 0.00077
Zn8 0.00063 -0.00105 -0.00032

Si2 moved by -0.00001 0.00000 -0.01500
Si1 0.00406 0.00000 -0.00206
Si2 0.01049 0.00000 0.11916
Si3 0.00511 0.00000 -0.00536
Si4 -0.00548 0.00000 -0.00681
Cu1 0.01546 -0.01807 -0.01457
Cu2 -0.01058 -0.00831 -0.00511
Cu3 0.00062 -0.00035 0.00059
Cu4 -0.00055 0.00173 -0.00237
Cu5 -0.01296 -0.01649 -0.01295
Cu6 -0.01296 0.01649 -0.01295
Cu7 0.01546 0.01807 -0.01457
Cu8 -0.00055 -0.00173 -0.00237
Cu9 0.00062 0.00035 0.00059
Cu10 -0.01058 0.00831 -0.00511
Zn1 0.00304 0.00000 0.00104
Zn2 -0.00180 0.00000 -0.03103
Zn3 -0.00439 0.00000 0.00414
Zn4 0.00383 0.00000 0.00441
Zn5 0.00374 0.00000 -0.00564
Zn6 -0.00136 0.00000 -0.00558
Zn7 -0.00288 0.00000 0.00029
Zn8 0.00164 0.00000 -0.00371

Si2 moved by 0.00001 0.00000 0.01500
Si1 0.00664 0.00000 -0.00433
Si2 -0.01895 0.00000 -0.12535
Si3 0.00423 0.00000 0.01247
Si4 -0.00524 0.00000 0.01315
Cu1 -0.01832 0.01658 0.01235
Cu2 0.01018 0.01248 0.00500
Cu3 0.00159 0.00242 0.00180
Cu4 -0.00014 0.00047 -0.00126
Cu5 0.01436 0.01505 0.01713
Cu6 0.01436 -0.01505 0.01713
Cu7 -0.01832 -0.01658 0.01235
Cu8 -0.00014 -0.00047 -0.00126
Cu9 0.00159 -0.00242 0.00180
Cu10 0.01018 -0.01248 0.00500
Zn1 0.00437 0.00000 -0.00069
Zn2 -0.00415 0.00000 0.03226
Zn3 -0.00304 0.00000 -0.00450
Zn4 0.00198 0.00000 -0.00807
Zn5 0.00236 0.00000 0.00427
Zn6 -0.00044 0.00000 0.00410
Zn7 -0.00324 0.00000 0.00115
Zn8 0.00014 0.00000 0.00552

Cu1 moved by 0.00000 -0.01500 0.00000
Si1 0.02646 -0.01749 0.01049
Si2 0.01748 -0.01989 -0.02124
Si3 0.00533 -0.00088 0.00212
Si4 -0.00506 -0.00107 0.00421
Cu1 -0.02922 0.08837 0.00565
Cu2 0.00065 -0.00021 -0.00004
Cu3 0.00092 -0.00130 0.00118
Cu4 -0.00046 0.00292 -0.00190
Cu5 0.00222 -0.00074 0.00205
Cu6 0.00003 -0.00295 0.00195
Cu7 -0.00402 -0.01102 -0.00089
Cu8 -0.00092 -0.00052 -0.00185
Cu9 0.00111 -0.00106 0.00120
Cu10 -0.00087 -0.00004 0.00026
Zn1 0.00326 -0.00005 0.00009
Zn2 -0.00335 -0.00034 0.00163
Zn3 -0.00913 -0.00138 0.00420
Zn4 -0.00578 -0.00350 -0.00700
Zn5 -0.00479 -0.00760 -0.01307
Zn6 -0.00905 -0.00630 0.00805
Zn7 0.00587 -0.00704 -0.01030
Zn8 0.00932 -0.00792 0.01321

Cu1 moved by 0.00000 0.01500 0.00000
Si1 -0.01662 0.01779 -0.01736
Si2 -0.02598 0.01955 0.01344
Si3 0.00402 0.00088 0.00490
Si4 -0.00566 0.00107 0.00208
Cu1 0.02722 -0.09066 -0.00824
Cu2 -0.00064 0.00477 0.00005
Cu3 0.00134 0.00341 0.00126
Cu4 -0.00027 -0.00069 -0.00173
Cu5 -0.00156 -0.00147 0.00154
Cu6 0.00067 0.00518 0.00168
Cu7 0.00174 0.01338 -0.00150
Cu8 0.00020 -0.00170 -0.00180
Cu9 0.00114 -0.00105 0.00120
Cu10 0.00089 -0.00452 -0.00003
Zn1 0.00413 0.00005 0.00025
Zn2 -0.00259 0.00033 0.00203
Zn3 0.00197 0.00142 -0.00474
Zn4 0.01140 0.00343 0.00313
Zn5 0.01126 0.00775 0.01219
Zn6 0.00688 0.00616 -0.00916
Zn7 -0.01234 0.00718 0.01206
Zn8 -0.00719 0.00776 -0.01125

Cu1 moved by -0.01500 0.00000 -0.00002
Si1 -0.01971 0.02503 -0.02063
Si2 -0.02365 0.02116 0.01296
Si3 0.00383 0.00060 0.00303
Si4 -0.00606 0.00009 0.00373
Cu1 0.08905 -0.02929 0.00473
Cu2 0.00143 0.00171 -0.00013
Cu3 0.00139 0.00084 0.00144
Cu4 0.00166 0.00097 -0.00195
Cu5 -0.00920 -0.00273 0.00042
Cu6 -0.00367 0.00063 0.00149
Cu7 0.00010 0.00392 -0.00127
Cu8 -0.00317 -0.00146 -0.00183
Cu9 0.00091 -0.00104 0.00147
Cu10 0.00385 -0.00365 -0.00206
Zn1 0.00389 -0.00047 -0.00036
Zn2 -0.00320 -0.00017 0.00167
Zn3 -0.00852 -0.00684 0.00513
Zn4 -0.00620 -0.00972 -0.00889
Zn5 -0.00134 -0.00873 -0.01160
Zn6 -0.00732 -0.00957 0.00933
Zn7 -0.01075 0.01057 0.01319
Zn8 -0.00331 0.00815 -0.00987

Cu1 moved by 0.01500 0.00000 0.00002
Si1 0.02962 -0.02393 0.01346
Si2 0.01482 -0.02205 -0.02083
Si3 0.00552 -0.00062 0.00400
Si4 -0.00468 -0.00007 0.00255
Cu1 -0.09171 0.02713 -0.00653
Cu2 -0.00141 0.00284 0.00017
Cu3 0.00087 0.00126 0.00097
Cu4 -0.00238 0.00125 -0.00167
Cu5 0.01103 0.00051 0.00339
Cu6 0.00437 0.00159 0.00214
Cu7 -0.00236 -0.00183 -0.00113
Cu8 0.00243 -0.00076 -0.00179
Cu9 0.00134 -0.00107 0.00093
Cu10 -0.00382 -0.00090 0.00227
Zn1 0.00350 0.00048 0.00070
Zn2 -0.00274 0.00016 0.00198
Zn3 0.00136 0.00715 -0.00580
Zn4 0.01178 0.00924 0.00482
Zn5 0.00751 0.00897 0.01053
Zn6 0.00534 0.00922 -0.01041
Zn7 0.00446 -0.01019 -0.01138
Zn8 0.00515 -0.00836 0.01163

Cu1 moved by -0.00001 0.00000 -0.01500
Si1 -0.01127 0.01418 -0.01304
Si2 0.01313 -0.01769 -0.01711
Si3 0.00359 -0.00013 0.00290
Si4 -0.00414 0.00003 0.00169
Cu1 0.00440 0.00591 0.10997
Cu2 -0.00018 0.00228 -0.00239
Cu3 0.00137 0.00101 -0.00237
Cu4 -0.00054 0.00104 0.00100
Cu5 -0.00133 -0.00085 0.00348
Cu6 0.00062 0.00107 0.00325
Cu7 -0.00121 0.00074 0.00193
Cu8 -0.00068 -0.00122 -0.00530
Cu9 0.00140 -0.00105 0.00261
Cu10 -0.00191 -0.00219 -0.03499
Zn1 0.00246 0.00040 0.00053
Zn2 -0.00245 -0.00059 0.00174
Zn3 0.00261 0.00537 -0.00455
Zn4 -0.00476 -0.00601 -0.00590
Zn5 -0.00808 -0.01354 -0.01468
Zn6 0.00850 0.01007 -0.00875
Zn7 0.00762 -0.01109 -0.00853
Zn8 -0.00914 0.01226 -0.01150

Cu1 moved by 0.00001 0.00000 0.01500
Si1 0.02148 -0.01379 0.00666
Si2 -0.02185 0.01709 0.00981
Si3 0.00574 0.00009 0.00411
Si4 -0.00655 0.00002 0.00459
Cu1 -0.00675 -0.00794 -0.11077
Cu2 0.00019 0.00227 0.00242
Cu3 0.00089 0.00109 0.00484
Cu4 -0.00020 0.00119 -0.00461
Cu5 0.00201 -0.00137 0.00005
Cu6 0.00010 0.00116 0.00037
Cu7 -0.00106 0.00135 -0.00436
Cu8 -0.00007 -0.00100 0.00165
Cu9 0.00086 -0.00106 -0.00029
Cu10 0.00174 -0.00236 0.03241
Zn1 0.00490 -0.00036 -0.00024
Zn2 -0.00347 0.00054 0.00188
Zn3 -0.00974 -0.00517 0.00404
Zn4 0.01046 0.00585 0.00215
Zn5 0.01483 0.01427 0.01393
Zn6 -0.01078 -0.01052 0.00758
Zn7 -0.01425 0.01158 0.01025
Zn8 0.01150 -0.01292 0.01353

Cu2 moved by -0.01083 -0.01038 -0.00001
Si1 -0.00696 -0.01065 0.01300
Si2 -0.01863 -0.01029 -0.01775
Si3 0.00591 0.00178 0.00328
Si4 -0.00347 0.00208 0.00419
Cu1 -0.00050 -0.00232 -0.00134
Cu2 0.05845 0.04506 -0.00134
Cu3 0.00296 0.00198 0.00003
Cu4 -0.00257 0.00279 -0.00195
Cu5 0.00099 -0.00077 0.00158
Cu6 -0.00032 0.00154 0.00146
Cu7 0.00257 0.00324 -0.00269
Cu8 0.00069 -0.00010 -0.00210
Cu9 0.00255 -0.00325 0.00108
Cu10 0.00232 -0.01205 -0.00003
Zn1 -0.01877 -0.01370 -0.01455
Zn2 -0.02140 -0.01407 0.01954
Zn3 -0.00668 0.00527 -0.00174
Zn4 0.00337 0.00462 -0.00016
Zn5 0.00275 -0.00034 -0.00093
Zn6 -0.00118 -0.00047 -0.00101
Zn7 -0.00288 -0.00010 0.00064
Zn8 0.00080 -0.00024 0.00079

Cu2 moved by 0.01083 0.01038 0.00001
Si1 0.01690 0.00998 -0.01832
Si2 0.01023 0.01106 0.01164
Si3 0.00361 -0.00189 0.00389
Si4 -0.00738 -0.00196 0.00226
Cu1 -0.00177 0.00020 -0.00107
Cu2 -0.05840 -0.04033 0.00129
Cu3 -0.00067 0.00015 0.00261
Cu4 0.00185 -0.00057 -0.00169
Cu5 -0.00025 -0.00146 0.00194
Cu6 0.00104 0.00069 0.00216
Cu7 -0.00486 -0.00113 0.00012
Cu8 -0.00144 -0.00214 -0.00149
Cu9 -0.00028 0.00113 0.00136
Cu10 -0.00230 0.00735 0.00000
Zn1 0.02486 0.01282 0.01397
Zn2 0.01651 0.01490 -0.01692
Zn3 -0.00093 -0.00519 0.00138
Zn4 0.00275 -0.00474 -0.00360
Zn5 0.00340 0.00033 -0.00044
Zn6 -0.00065 0.00048 -0.00047
Zn7 -0.00328 0.00007 0.00071
Zn8 0.00106 0.00027 0.00067

Cu2 moved by -0.00001 0.00000 -0.01500
Si1 0.01527 0.00793 -0.01032
Si2 -0.01371 -0.00712 -0.00850
Si3 -0.00476 0.00752 -0.00161
Si4 0.00505 -0.00842 -0.00433
Cu1 -0.00128 -0.00110 -0.00363
Cu2 -0.00189 0.00222 0.11838
Cu3 -0.00108 0.00121 -0.03378
Cu4 -0.00075 0.00111 -0.00507
Cu5 0.00062 -0.00055 0.00275
Cu6 -0.00002 0.00111 -0.00144
Cu7 -0.00317 0.00091 -0.03362
Cu8 -0.00013 -0.00168 -0.00085
Cu9 0.00098 -0.00101 -0.00117
Cu10 -0.00002 -0.00227 0.00210
Zn1 -0.00653 -0.00780 -0.00210
Zn2 0.00944 0.01032 -0.00365
Zn3 -0.01372 0.00762 -0.00247
Zn4 0.01502 -0.00999 -0.00723
Zn5 0.00303 -0.00014 -0.00139
Zn6 -0.00054 -0.00053 -0.00176
Zn7 -0.00314 0.00006 -0.00001
Zn8 0.00133 0.00060 -0.00030

Cu4 moved by 0.00000 -0.01500 0.00000
Si1 0.00522 -0.00086 -0.00475
Si2 -0.00521 -0.00082 -0.00288
Si3 -0.00940 -0.01141 -0.01188
Si4 -0.01910 -0.00785 0.01292
Cu1 -0.00127 0.00075 -0.00129
Cu2 0.00087 0.00380 -0.00002
Cu3 -0.00053 0.00142 0.00146
Cu4 0.00267 0.08908 0.00122
Cu5 0.00093 -0.00412 0.00203
Cu6 0.00036 0.00139 0.00170
Cu7 -0.00078 0.00164 -0.00109
Cu8 0.00078 -0.01513 -0.00142
Cu9 0.00160 -0.00512 0.00126
Cu10 -0.00047 -0.00130 0.00054
Zn1 0.01439 -0.00759 0.01793
Zn2 0.01064 -0.00821 -0.01231
Zn3 -0.00360 -0.00070 -0.00027
Zn4 0.00331 -0.00057 -0.00146
Zn5 -0.01059 -0.00855 -0.01103
Zn6 -0.01364 -0.00926 0.01101
Zn7 0.01065 -0.00880 -0.01142
Zn8 0.01314 -0.00781 0.00975

Cu4 moved by 0.00000 0.01500 0.00000
Si1 0.00554 0.00084 -0.00151
Si2 -0.00419 0.00084 -0.00414
Si3 0.01926 0.01167 0.01964
Si4 0.00788 0.00762 -0.00616
Cu1 -0.00099 -0.00286 -0.00113
Cu2 -0.00087 0.00075 -0.00002
Cu3 0.00271 0.00069 0.00094
Cu4 -0.00318 -0.08668 -0.00562
Cu5 -0.00020 0.00190 0.00163
Cu6 0.00039 0.00083 0.00201
Cu7 -0.00148 0.00046 -0.00132
Cu8 -0.00153 0.01263 -0.00219
Cu9 0.00063 0.00301 0.00117
Cu10 0.00047 -0.00326 -0.00059
Zn1 -0.00666 0.00745 -0.01700
Zn2 -0.01703 0.00837 0.01648
Zn3 -0.00382 0.00069 -0.00006
Zn4 0.00265 0.00058 -0.00218
Zn5 0.01623 0.00840 0.00929
Zn6 0.01229 0.00943 -0.01295
Zn7 -0.01630 0.00866 0.01234
Zn8 -0.01179 0.00798 -0.00864

Cu4 moved by -0.01500 0.00000 -0.00002
Si1 0.00428 0.00024 -0.00239
Si2 -0.00548 -0.00035 -0.00371
Si3 -0.00183 -0.01135 -0.00990
Si4 -0.01548 -0.01256 0.01569
Cu1 0.00088 -0.00115 -0.00137
Cu2 -0.00200 0.00117 -0.00036
Cu3 -0.00843 0.00296 -0.00037
Cu4 0.09072 0.00403 -0.00157
Cu5 0.00169 -0.00055 0.00175
Cu6 0.00024 0.00113 0.00096
Cu7 -0.00393 0.00161 -0.00152
Cu8 0.00129 -0.00227 -0.00197
Cu9 -0.00291 -0.00073 0.00147
Cu10 0.00117 -0.00259 0.00022
Zn1 0.00161 0.00863 -0.01106
Zn2 -0.00957 0.01248 0.01606
Zn3 -0.00375 0.00008 -0.00020
Zn4 0.00238 0.00001 -0.00176
Zn5 -0.01216 -0.01371 -0.01392
Zn6 -0.01201 -0.01175 0.01169
Zn7 -0.01438 0.01213 0.01327
Zn8 -0.01233 0.01253 -0.01098

Cu4 moved by 0.01500 0.00000 0.00002
Si1 0.00647 -0.00028 -0.00387
Si2 -0.00392 0.00040 -0.00330
Si3 0.01129 0.01175 0.01744
Si4 0.00445 0.01197 -0.00878
Cu1 -0.00315 -0.00096 -0.00104
Cu2 0.00200 0.00337 0.00041
Cu3 0.01180 -0.00082 0.00295
Cu4 -0.09192 -0.00183 -0.00180
Cu5 -0.00095 -0.00167 0.00188
Cu6 0.00051 0.00110 0.00273
Cu7 0.00167 0.00049 -0.00090
Cu8 -0.00202 0.00005 -0.00162
Cu9 0.00514 -0.00137 0.00095
Cu10 -0.00116 -0.00196 -0.00027
Zn1 0.00573 -0.00878 0.01157
Zn2 0.00354 -0.01208 -0.01199
Zn3 -0.00365 -0.00010 -0.00013
Zn4 0.00359 0.00001 -0.00188
Zn5 0.01782 0.01303 0.01191
Zn6 0.01045 0.01229 -0.01370
Zn7 0.00856 -0.01270 -0.01245
Zn8 0.01373 -0.01190 0.01190

Cu4 moved by -0.00001 0.00000 -0.01500
Si1 0.00670 -0.00054 -0.00376
Si2 -0.00577 0.00013 -0.00407
Si3 -0.00903 -0.01309 -0.01121
Si4 0.00624 0.00798 -0.00588
Cu1 -0.00128 -0.00114 0.00158
Cu2 -0.00033 0.00244 -0.00325
Cu3 -0.00039 0.00131 0.00288
Cu4 -0.00044 0.00452 0.09853
Cu5 0.00030 -0.00091 -0.00018
Cu6 -0.00055 0.00127 -0.01028
Cu7 -0.00115 0.00108 -0.00466
Cu8 -0.00055 -0.00148 0.00227
Cu9 0.00080 -0.00119 0.00263
Cu10 -0.00033 -0.00219 0.00093
Zn1 -0.00887 0.01566 -0.01930
Zn2 0.01136 -0.01318 -0.01120
Zn3 -0.00348 0.00041 -0.00138
Zn4 0.00386 0.00041 -0.00210
Zn5 -0.00958 -0.00974 -0.00725
Zn6 0.01195 0.01086 -0.00996
Zn7 0.01102 -0.01182 -0.00918
Zn8 -0.01048 0.00921 -0.00518

Cu4 moved by 0.00001 0.00000 0.01500
Si1 0.00407 0.00048 -0.00253
Si2 -0.00363 -0.00007 -0.00296
Si3 0.01902 0.01382 0.01887
Si4 -0.01746 -0.00842 0.01248
Cu1 -0.00099 -0.00097 -0.00402
Cu2 0.00033 0.00212 0.00326
Cu3 0.00260 0.00080 -0.00055
Cu4 -0.00057 -0.00232 -0.10251
Cu5 0.00043 -0.00131 0.00387
Cu6 0.00120 0.00096 0.01268
Cu7 -0.00111 0.00103 0.00229
Cu8 -0.00020 -0.00072 -0.00589
Cu9 0.00146 -0.00093 -0.00025
Cu10 0.00034 -0.00237 -0.00097
Zn1 0.01690 -0.01653 0.02051
Zn2 -0.01788 0.01379 0.01530
Zn3 -0.00396 -0.00044 0.00109
Zn4 0.00213 -0.00037 -0.00153
Zn5 0.01533 0.00942 0.00577
Zn6 -0.01332 -0.01042 0.00825
Zn7 -0.01665 0.01135 0.01030
Zn8 0.01197 -0.00890 0.00653

Zn1 moved by -0.01083 -0.01038 -0.00001
Si1 0.00603 0.00180 -0.00883
Si2 -0.00450 -0.00014 -0.00399
Si3 0.00682 -0.01692 0.00299
Si4 -0.04054 0.00297 -0.00137
Cu1 -0.00132 -0.00140 -0.00183
Cu2 -0.02051 -0.01115 -0.01217
Cu3 -0.00701 -0.00371 0.00902
Cu4 0.00416 0.00344 0.00007
Cu5 0.00038 -0.00152 0.00229
Cu6 0.00027 0.00055 0.00168
Cu7 -0.00065 0.00133 -0.00234
Cu8 -0.00800 -0.01416 -0.02274
Cu9 0.00236 0.00200 0.00203
Cu10 -0.00359 0.00363 -0.00200
Zn1 0.07515 0.03768 0.03461
Zn2 -0.00558 -0.00252 0.00177
Zn3 -0.00655 0.00061 0.00275
Zn4 0.00349 -0.00250 -0.00191
Zn5 0.00214 0.00038 -0.00121
Zn6 -0.00066 -0.00103 -0.00067
Zn7 -0.00300 0.00058 0.00107
Zn8 0.00110 0.00006 0.00077

Zn1 moved by 0.01083 0.01038 0.00001
Si1 0.00464 -0.00186 0.00233
Si2 -0.00488 0.00013 -0.00304
Si3 0.00263 0.01712 0.00396
Si4 0.02841 -0.00272 0.00735
Cu1 -0.00094 -0.00071 -0.00059
Cu2 0.02189 0.01666 0.01311
Cu3 0.00981 0.00623 -0.00720
Cu4 -0.00489 -0.00138 -0.00356
Cu5 0.00033 -0.00072 0.00135
Cu6 0.00046 0.00167 0.00193
Cu7 -0.00159 0.00078 -0.00005
Cu8 0.00700 0.01148 0.01815
Cu9 -0.00019 -0.00407 0.00042
Cu10 0.00339 -0.00812 0.00195
Zn1 -0.06769 -0.03892 -0.03329
Zn2 -0.00038 0.00251 0.00186
Zn3 -0.00088 -0.00059 -0.00300
Zn4 0.00246 0.00249 -0.00173
Zn5 0.00399 -0.00038 -0.00018
Zn6 -0.00117 0.00103 -0.00081
Zn7 -0.00314 -0.00058 0.00031
Zn8 0.00073 -0.00006 0.00071

Zn1 moved by -0.00001 0.00000 -0.01500
Si1 0.00080 0.00000 -0.04074
Si2 -0.00510 0.00000 -0.00266
Si3 0.00312 0.00000 0.00787
Si4 -0.01398 0.00000 0.00789
Cu1 -0.00165 -0.00114 -0.00081
Cu2 -0.01085 -0.00682 -0.00231
Cu3 0.00672 0.00563 -0.00314
Cu4 -0.01199 0.01905 -0.02214
Cu5 0.00032 -0.00123 0.00059
Cu6 0.00032 0.00123 0.00059
Cu7 -0.00165 0.00114 -0.00081
Cu8 -0.01199 -0.01905 -0.02214
Cu9 0.00672 -0.00563 -0.00314
Cu10 -0.01085 0.00682 -0.00231
Zn1 0.05060 0.00000 0.09851
Zn2 -0.00321 0.00000 0.00286
Zn3 0.00018 0.00000 -0.00349
Zn4 0.00275 0.00000 -0.00452
Zn5 0.00255 0.00000 -0.00311
Zn6 -0.00059 0.00000 -0.00344
Zn7 -0.00278 0.00000 -0.00384
Zn8 0.00053 0.00000 0.00031

Zn1 moved by 0.00001 0.00000 0.01500
Si1 0.01047 0.00000 0.03730
Si2 -0.00428 0.00000 -0.00439
Si3 0.00626 0.00000 -0.00077
Si4 0.00341 0.00000 -0.00138
Cu1 -0.00059 -0.00098 -0.00158
Cu2 0.01107 0.01154 0.00225
Cu3 -0.00422 -0.00331 0.00544
Cu4 0.01061 -0.01590 0.01767
Cu5 0.00039 -0.00102 0.00306
Cu6 0.00039 0.00102 0.00306
Cu7 -0.00059 0.00098 -0.00158
Cu8 0.01061 0.01590 0.01767
Cu9 -0.00422 0.00331 0.00544
Cu10 0.01107 -0.01154 0.00225
Zn1 -0.04335 0.00000 -0.09931
Zn2 -0.00274 0.00000 0.00078
Zn3 -0.00779 0.00000 0.00327
Zn4 0.00320 0.00000 0.00084
Zn5 0.00359 0.00000 0.00170
Zn6 -0.00122 0.00000 0.00194
Zn7 -0.00335 0.00000 0.00515
Zn8 0.00128 0.00000 0.00118

Zn2 moved by -0.01083 -0.01038 -0.00001
Si1 0.00580 0.00024 -0.00276
Si2 -0.00261 0.00104 -0.00279
Si3 -0.02592 0.00220 0.00421
Si4 -0.00391 -0.01685 0.00410
Cu1 -0.00141 -0.00156 -0.00123
Cu2 -0.01907 -0.01311 0.01642
Cu3 -0.01235 -0.00787 -0.00875
Cu4 0.00335 0.00542 -0.00053
Cu5 -0.00007 -0.00127 0.00272
Cu6 -0.00007 0.00048 0.00217
Cu7 -0.00119 0.00108 -0.00044
Cu8 -0.01329 -0.01648 0.01750
Cu9 0.00126 0.00273 -0.00017
Cu10 -0.00003 0.00280 0.00175
Zn1 0.00110 -0.00251 0.00000
Zn2 0.07096 0.04654 -0.02739
Zn3 -0.00318 -0.00249 -0.00032
Zn4 0.00085 0.00028 -0.00319
Zn5 0.00368 -0.00176 -0.00094
Zn6 -0.00191 0.00053 -0.00122
Zn7 -0.00311 -0.00003 0.00072
Zn8 0.00113 0.00059 0.00015

Zn2 moved by 0.01083 0.01038 0.00001
Si1 0.00493 -0.00025 -0.00355
Si2 -0.00676 -0.00102 -0.00443
Si3 0.03663 -0.00243 0.00281
Si4 -0.00690 0.01672 0.00211
Cu1 -0.00085 -0.00055 -0.00119
Cu2 0.01796 0.01678 -0.01533
Cu3 0.01375 0.00934 0.01044
Cu4 -0.00419 -0.00306 -0.00296
Cu5 0.00081 -0.00095 0.00092
Cu6 0.00080 0.00175 0.00146
Cu7 -0.00108 0.00101 -0.00196
Cu8 0.01319 0.01496 -0.02228
Cu9 0.00113 -0.00488 0.00262
Cu10 0.00024 -0.00749 -0.00185
Zn1 0.00630 0.00252 0.00033
Zn2 -0.07706 -0.04535 0.03199
Zn3 -0.00422 0.00250 0.00001
Zn4 0.00509 -0.00028 -0.00046
Zn5 0.00247 0.00177 -0.00044
Zn6 0.00008 -0.00053 -0.00025
Zn7 -0.00303 0.00003 0.00066
Zn8 0.00071 -0.00059 0.00134

Zn2 moved by -0.00001 0.00000 -0.01500
Si1 0.00597 0.00000 -0.00268
Si2 -0.00437 0.00000 -0.03396
Si3 0.00446 0.00000 0.00977
Si4 -0.00396 0.00000 0.00708
Cu1 -0.00129 -0.00125 -0.00127
Cu2 0.01360 0.01402 -0.00541
Cu3 -0.00584 -0.00411 -0.00284
Cu4 0.01398 -0.01359 -0.01526
Cu5 0.00043 -0.00074 0.00153
Cu6 0.00043 0.00074 0.00153
Cu7 -0.00129 0.00125 -0.00127
Cu8 0.01398 0.01359 -0.01526
Cu9 -0.00584 0.00411 -0.00284
Cu10 0.01360 -0.01402 -0.00541
Zn1 0.00363 0.00000 0.00120
Zn2 -0.04389 0.00000 0.08838
Zn3 -0.00382 0.00000 -0.00286
Zn4 0.00109 0.00000 -0.00493
Zn5 0.00289 0.00000 -0.00335
Zn6 -0.00065 0.00000 -0.00319
Zn7 -0.00301 0.00000 0.00054
Zn8 -0.00009 0.00000 -0.00952

Zn2 moved by 0.00001 0.00000 0.01500
Si1 0.00476 0.00000 -0.00363
Si2 -0.00509 0.00000 0.02934
Si3 0.00473 0.00000 -0.00270
Si4 -0.00681 0.00000 -0.00072
Cu1 -0.00098 -0.00085 -0.00113
Cu2 -0.01400 -0.00981 0.00547
Cu3 0.00786 0.00604 0.00521
Cu4 -0.01410 0.01518 0.01124
Cu5 0.00031 -0.00146 0.00210
Cu6 0.00031 0.00146 0.00210
Cu7 -0.00098 0.00085 -0.00113
Cu8 -0.01410 -0.01518 0.01124
Cu9 0.00786 -0.00604 0.00521
Cu10 -0.01400 0.00981 0.00547
Zn1 0.00377 0.00000 -0.00088
Zn2 0.03838 0.00000 -0.08590
Zn3 -0.00358 0.00000 0.00250
Zn4 0.00487 0.00000 0.00125
Zn5 0.00323 0.00000 0.00197
Zn6 -0.00117 0.00000 0.00172
Zn7 -0.00312 0.00000 0.00085
Zn8 0.00184 0.00000 0.01043

Zn5 moved by -0.01083 -0.01038 -0.00001
Si1 0.00205 0.00116 -0.00320
Si2 -0.00360 -0.00337 -0.00302
Si3 0.00406 -0.00084 0.00368
Si4 -0.00459 0.00141 0.00160
Cu1 -0.01063 -0.01243 -0.01958
Cu2 -0.00018 0.00179 -0.00011
Cu3 0.00289 0.00264 0.00120
Cu4 -0.01986 -0.01399 -0.01690
Cu5 0.00059 0.00262 0.00383
Cu6 -0.01604 -0.01423 0.01925
Cu7 0.00182 0.00148 0.00020
Cu8 -0.00205 0.00276 -0.00422
Cu9 -0.01185 -0.01282 0.01743
Cu10 0.00005 -0.00222 0.00003
Zn1 0.00277 0.00037 -0.00021
Zn2 -0.00237 -0.00176 0.00170
Zn3 -0.00363 0.00058 0.00003
Zn4 0.00294 -0.00002 -0.00179
Zn5 0.08622 0.06599 0.00173
Zn6 -0.00458 -0.00375 -0.00087
Zn7 -0.02714 0.00287 -0.00127
Zn8 0.00312 -0.01825 0.00049

Zn5 moved by 0.01083 0.01038 0.00001
Si1 0.00871 -0.00118 -0.00308
Si2 -0.00578 0.00337 -0.00401
Si3 0.00530 0.00084 0.00342
Si4 -0.00618 -0.00143 0.00458
Cu1 0.00798 0.00981 0.01621
Cu2 0.00019 0.00276 0.00011
Cu3 -0.00051 -0.00065 0.00111
Cu4 0.02028 0.01712 0.01434
Cu5 -0.00004 -0.00473 -0.00010
Cu6 0.01773 0.01730 -0.01678
Cu7 -0.00401 0.00049 -0.00248
Cu8 0.00112 -0.00489 0.00051
Cu9 0.01351 0.01015 -0.01406
Cu10 -0.00007 -0.00235 -0.00002
Zn1 0.00463 -0.00038 0.00055
Zn2 -0.00358 0.00177 0.00195
Zn3 -0.00378 -0.00058 -0.00037
Zn4 0.00302 0.00004 -0.00187
Zn5 -0.08018 -0.06679 -0.00290
Zn6 0.00277 0.00375 -0.00062
Zn7 0.02014 -0.00269 0.00257
Zn8 -0.00126 0.01827 0.00096

Zn5 moved by -0.00001 0.00000 -0.01500
Si1 0.00482 0.00000 -0.00758
Si2 -0.00439 0.00000 -0.00848
Si3 0.00460 0.00000 0.00312
Si4 -0.00710 0.00000 -0.01682
Cu1 -0.01249 -0.01407 -0.01581
Cu2 -0.00020 0.00214 -0.00070
Cu3 0.01315 -0.00987 -0.00802
Cu4 -0.01308 -0.00889 -0.00829
Cu5 0.01348 -0.01322 -0.00804
Cu6 0.01348 0.01322 -0.00804
Cu7 -0.01249 0.01407 -0.01581
Cu8 -0.01308 0.00889 -0.00829
Cu9 0.01315 0.00987 -0.00802
Cu10 -0.00020 -0.00214 -0.00070
Zn1 0.00300 0.00000 -0.00224
Zn2 -0.00332 0.00000 -0.00084
Zn3 -0.00317 0.00000 -0.00472
Zn4 0.00302 0.00000 -0.00199
Zn5 0.00631 0.00000 0.11301
Zn6 -0.00097 0.00000 0.00078
Zn7 -0.00568 0.00000 0.00374
Zn8 0.00113 0.00000 0.00375

Zn5 moved by 0.00001 0.00000 0.01500
Si1 0.00597 0.00000 0.00131
Si2 -0.00495 0.00000 0.00143
Si3 0.00476 0.00000 0.00397
Si4 -0.00355 0.00000 0.02465
Cu1 0.00963 0.01122 0.01279
Cu2 0.00018 0.00243 0.00070
Cu3 -0.01143 0.01248 0.01076
Cu4 0.01275 0.01144 0.00472
Cu5 -0.01224 0.01052 0.01144
Cu6 -0.01224 -0.01052 0.01144
Cu7 0.00963 -0.01122 0.01279
Cu8 0.01275 -0.01144 0.00472
Cu9 -0.01143 -0.01248 0.01076
Cu10 0.00018 -0.00243 0.00070
Zn1 0.00443 0.00000 0.00257
Zn2 -0.00263 0.00000 0.00448
Zn3 -0.00424 0.00000 0.00428
Zn4 0.00292 0.00000 -0.00168
Zn5 -0.00001 0.00000 -0.11502
Zn6 -0.00084 0.00000 -0.00227
Zn7 -0.00031 0.00000 -0.00229
Zn8 0.00067 0.00000 -0.00226

Zn6 moved by -0.01083 -0.01038 -0.00001
Si1 0.00643 -0.00375 -0.00350
Si2 -0.00806 0.00108 -0.00386
Si3 0.00496 0.00106 0.00405
Si4 -0.00595 -0.00089 0.00301
Cu1 -0.01192 -0.01083 0.01244
Cu2 -0.00031 0.00184 -0.00011
Cu3 0.00373 0.00167 0.00239
Cu4 -0.01725 -0.01513 0.01522
Cu5 -0.00051 0.00240 0.00000
Cu6 -0.01804 -0.01382 -0.01307
Cu7 0.00075 0.00254 -0.00133
Cu8 -0.00006 0.00171 -0.00012
Cu9 -0.00746 -0.01221 -0.01451
Cu10 -0.00008 -0.00256 0.00067
Zn1 0.00396 -0.00103 0.00038
Zn2 -0.00397 0.00053 0.00201
Zn3 -0.00352 0.00006 -0.00044
Zn4 0.00319 0.00060 -0.00252
Zn5 -0.00062 -0.00375 -0.00073
Zn6 0.07622 0.06620 -0.00067
Zn7 -0.00089 -0.01826 0.00086
Zn8 -0.02060 0.00256 -0.00021

Zn6 moved by 0.01083 0.01038 0.00001
Si1 0.00431 0.00375 -0.00278
Si2 -0.00130 -0.00107 -0.00319
Si3 0.00441 -0.00105 0.00298
Si4 -0.00479 0.00088 0.00333
Cu1 0.01024 0.00928 -0.01573
Cu2 0.00030 0.00271 0.00010
Cu3 -0.00155 0.00057 -0.00010
Cu4 0.01563 0.01652 -0.01776
Cu5 0.00142 -0.00469 0.00369
Cu6 0.01768 0.01514 0.01568
Cu7 -0.00312 -0.00033 -0.00099
Cu8 -0.00049 -0.00405 -0.00362
Cu9 0.01006 0.01058 0.01782
Cu10 0.00010 -0.00198 -0.00068
Zn1 0.00344 0.00103 -0.00006
Zn2 -0.00198 -0.00053 0.00164
Zn3 -0.00389 -0.00007 0.00010
Zn4 0.00277 -0.00059 -0.00111
Zn5 0.00674 0.00375 -0.00065
Zn6 -0.07793 -0.06539 -0.00096
Zn7 -0.00527 0.01826 0.00053
Zn8 0.02322 -0.00273 0.00177

Zn6 moved by -0.00001 0.00000 -0.01500
Si1 0.00595 0.00000 -0.00738
Si2 -0.00411 0.00000 -0.00836
Si3 0.00612 0.00000 -0.00092
Si4 -0.00542 0.00000 0.00295
Cu1 0.00899 0.00778 -0.00952
Cu2 -0.00014 0.00203 -0.00103
Cu3 -0.00933 0.01295 -0.01103
Cu4 0.01208 0.01285 -0.01082
Cu5 -0.01126 0.00825 -0.00408
Cu6 -0.01126 -0.00825 -0.00408
Cu7 0.00899 -0.00778 -0.00952
Cu8 0.01208 -0.01285 -0.01082
Cu9 -0.00933 -0.01295 -0.01103
Cu10 -0.00014 -0.00203 -0.00103
Zn1 0.00379 0.00000 -0.00251
Zn2 -0.00365 0.00000 -0.00063
Zn3 -0.00366 0.00000 -0.00061
Zn4 0.00213 0.00000 -0.01210
Zn5 0.00289 0.00000 0.00083
Zn6 -0.00078 0.00000 0.09464
Zn7 -0.00339 0.00000 0.00371
Zn8 -0.00055 0.00000 0.00335

Zn6 moved by 0.00001 0.00000 0.01500
Si1 0.00479 0.00000 0.00112
Si2 -0.00531 0.00000 0.00132
Si3 0.00323 0.00000 0.00832
Si4 -0.00530 0.00000 0.00341
Cu1 -0.01076 -0.00942 0.00681
Cu2 0.00015 0.00250 0.00103
Cu3 0.01215 -0.01153 0.01400
Cu4 -0.01331 -0.01110 0.00739
Cu5 0.01161 -0.01016 0.00763
Cu6 0.01161 0.01016 0.00763
Cu7 -0.01076 0.00942 0.00681
Cu8 -0.01331 0.01110 0.00739
Cu9 0.01215 0.01153 0.01400
Cu10 0.00015 -0.00250 0.00103
Zn1 0.00360 0.00000 0.00286
Zn2 -0.00231 0.00000 0.00428
Zn3 -0.00375 0.00000 0.00026
Zn4 0.00376 0.00000 0.00785
Zn5 0.00324 0.00000 -0.00223
Zn6 -0.00113 0.00000 -0.09670
Zn7 -0.00274 0.00000 -0.00231
Zn8 0.00223 0.00000 -0.00190
```

### The stretched cell

Its vectors, as rows in Å, are:

```
 0.0000  -5.6743   0.0000
-5.8572   0.0000  -0.0036
-0.0017   0.0000  -8.4959
```

It returned this stress in GPa, positive in tension:

```
 1.5039   0.0000  -0.0069
 0.0000   1.5875   0.0000
-0.0069   0.0000   1.4394
```

So its pressure is -1.5100 GPa from the relaxed cell's -0.0003, at a volume +1.20% from it. The largest force left on an atom is 5.1 meV/Å. Its displaced cells returned these forces in eV/Å, with the shifts in Å:

```
at rest
Si1 -0.00322 0.00000 0.00303
Si2 0.00504 0.00000 0.00067
Si3 -0.00504 0.00000 -0.00067
Si4 0.00322 0.00000 -0.00303
Cu1 0.00037 0.00025 0.00003
Cu2 0.00000 0.00085 0.00000
Cu3 -0.00037 -0.00025 -0.00003
Cu4 -0.00123 0.00027 0.00261
Cu5 0.00123 -0.00027 -0.00261
Cu6 0.00123 0.00027 -0.00261
Cu7 0.00037 -0.00025 0.00003
Cu8 -0.00123 -0.00027 0.00261
Cu9 -0.00037 0.00025 -0.00003
Cu10 0.00000 -0.00085 0.00000
Zn1 -0.00224 0.00000 -0.00149
Zn2 0.00256 0.00000 -0.00142
Zn3 0.00224 0.00000 0.00149
Zn4 -0.00256 0.00000 0.00142
Zn5 -0.00330 0.00000 0.00001
Zn6 0.00207 0.00000 -0.00026
Zn7 0.00330 0.00000 -0.00001
Zn8 -0.00207 0.00000 0.00026

Si1 moved by -0.01077 -0.01044 -0.00001
Si1 0.09935 0.06883 0.00351
Si2 -0.00601 -0.01082 -0.00014
Si3 -0.00404 -0.00485 -0.00062
Si4 -0.00208 0.00101 -0.00503
Cu1 -0.00008 0.00308 -0.00159
Cu2 -0.00915 -0.00901 0.01097
Cu3 -0.00083 -0.00072 0.00079
Cu4 -0.00189 -0.00043 0.00317
Cu5 -0.01325 -0.01487 0.01081
Cu6 0.00282 0.00437 -0.00015
Cu7 -0.03066 -0.02586 -0.01955
Cu8 -0.00216 -0.00076 0.00378
Cu9 -0.00100 -0.00074 0.00076
Cu10 0.00075 0.00219 0.00136
Zn1 -0.00144 0.00137 -0.00426
Zn2 0.00295 0.00041 -0.00101
Zn3 -0.02991 0.00247 -0.00381
Zn4 -0.00118 -0.01357 0.00248
Zn5 -0.00653 0.00113 -0.00051
Zn6 0.00308 -0.00356 0.00003
Zn7 0.00393 0.00113 -0.00129
Zn8 -0.00266 -0.00080 0.00028

Si1 moved by 0.01077 0.01044 0.00001
Si1 -0.10619 -0.07083 0.00121
Si2 0.01607 0.01089 0.00143
Si3 -0.00602 0.00487 -0.00069
Si4 0.00853 -0.00102 -0.00101
Cu1 0.00064 -0.00242 0.00155
Cu2 0.00991 0.01144 -0.01196
Cu3 0.00010 0.00026 -0.00086
Cu4 -0.00056 0.00096 0.00204
Cu5 0.01481 0.01346 -0.01498
Cu6 -0.00017 -0.00398 -0.00525
Cu7 0.03333 0.02697 0.02121
Cu8 -0.00031 0.00022 0.00145
Cu9 0.00026 0.00123 -0.00082
Cu10 -0.00093 -0.00371 -0.00125
Zn1 -0.00296 -0.00134 0.00151
Zn2 0.00219 -0.00041 -0.00180
Zn3 0.03311 -0.00223 0.00655
Zn4 -0.00397 0.01351 0.00032
Zn5 -0.00008 -0.00113 0.00052
Zn6 0.00108 0.00355 -0.00055
Zn7 0.00265 -0.00113 0.00112
Zn8 -0.00148 0.00081 0.00028

Si1 moved by 0.00000 0.00000 -0.01500
Si1 -0.00202 0.00000 0.12995
Si2 0.00617 0.00000 0.00185
Si3 -0.00594 0.00000 -0.01031
Si4 0.00043 0.00000 -0.01402
Cu1 -0.01533 0.01343 -0.00985
Cu2 0.01050 0.01150 -0.00629
Cu3 0.00020 0.00097 -0.00138
Cu4 -0.00059 -0.00113 0.00203
Cu5 0.01212 0.00847 -0.01123
Cu6 0.01212 -0.00847 -0.01123
Cu7 -0.01533 -0.01343 -0.00985
Cu8 -0.00059 0.00113 0.00203
Cu9 0.00020 -0.00097 -0.00138
Cu10 0.01050 -0.01150 -0.00629
Zn1 -0.00906 0.00000 -0.03854
Zn2 0.00313 0.00000 -0.00100
Zn3 -0.00278 0.00000 0.00620
Zn4 -0.00125 0.00000 0.00506
Zn5 -0.00335 0.00000 -0.00454
Zn6 0.00169 0.00000 -0.00464
Zn7 0.00164 0.00000 -0.01667
Zn8 -0.00243 0.00000 0.00008

Si1 moved by 0.00000 0.00000 0.01500
Si1 -0.00513 0.00000 -0.12271
Si2 0.00391 0.00000 -0.00060
Si3 -0.00415 0.00000 0.00899
Si4 0.00602 0.00000 0.00795
Cu1 0.01654 -0.01334 0.00994
Cu2 -0.01005 -0.00932 0.00607
Cu3 -0.00092 -0.00143 0.00130
Cu4 -0.00189 0.00169 0.00319
Cu5 -0.01013 -0.00942 0.00626
Cu6 -0.01013 0.00942 0.00626
Cu7 0.01654 0.01334 0.00994
Cu8 -0.00189 -0.00169 0.00319
Cu9 -0.00092 0.00143 0.00130
Cu10 -0.01005 0.00932 0.00607
Zn1 0.00417 0.00000 0.03292
Zn2 0.00200 0.00000 -0.00181
Zn3 0.00736 0.00000 -0.00314
Zn4 -0.00385 0.00000 -0.00227
Zn5 -0.00330 0.00000 0.00457
Zn6 0.00250 0.00000 0.00411
Zn7 0.00511 0.00000 0.01796
Zn8 -0.00175 0.00000 0.00048

Si2 moved by -0.01077 -0.01044 -0.00001
Si1 -0.01427 -0.01090 0.00383
Si2 0.09759 0.07993 0.00804
Si3 -0.01070 0.00099 -0.00013
Si4 0.00421 -0.00487 -0.00366
Cu1 0.00160 0.00183 0.00035
Cu2 -0.01117 -0.01085 -0.01117
Cu3 -0.00069 -0.00051 -0.00092
Cu4 -0.00202 -0.00062 0.00201
Cu5 -0.01068 -0.01694 -0.01926
Cu6 0.00407 0.00301 -0.00382
Cu7 -0.02810 -0.02903 0.02383
Cu8 -0.00152 -0.00051 0.00188
Cu9 -0.00143 -0.00079 -0.00072
Cu10 -0.00017 0.00251 -0.00126
Zn1 -0.00204 0.00013 -0.00183
Zn2 0.00429 0.00070 -0.00102
Zn3 0.00414 -0.01382 0.00032
Zn4 -0.03053 0.00181 0.00209
Zn5 -0.00229 -0.00325 0.00007
Zn6 -0.00115 0.00105 0.00024
Zn7 0.00267 -0.00080 -0.00003
Zn8 -0.00180 0.00092 0.00117

Si2 moved by 0.01077 0.01044 0.00001
Si1 0.00781 0.01081 0.00220
Si2 -0.08715 -0.07815 -0.00853
Si3 0.00063 -0.00096 -0.00117
Si4 0.00223 0.00486 -0.00236
Cu1 -0.00067 -0.00156 -0.00040
Cu2 0.01030 0.01176 0.01024
Cu3 -0.00006 0.00000 0.00084
Cu4 -0.00045 0.00116 0.00321
Cu5 0.01385 0.01728 0.01527
Cu6 -0.00178 -0.00225 -0.00163
Cu7 0.02721 0.02700 -0.02208
Cu8 -0.00091 -0.00001 0.00336
Cu9 0.00069 0.00127 0.00066
Cu10 0.00038 -0.00437 0.00134
Zn1 -0.00244 -0.00013 -0.00114
Zn2 0.00078 -0.00069 -0.00166
Zn3 0.00039 0.01393 0.00260
Zn4 0.02663 -0.00201 0.00072
Zn5 -0.00433 0.00326 -0.00006
Zn6 0.00531 -0.00105 -0.00077
Zn7 0.00393 0.00079 0.00006
Zn8 -0.00235 -0.00092 -0.00071

Si2 moved by 0.00000 0.00000 -0.01500
Si1 -0.00433 0.00000 0.00420
Si2 0.01695 0.00000 0.11562
Si3 -0.00433 0.00000 -0.00976
Si4 0.00329 0.00000 -0.01266
Cu1 0.01577 -0.01583 -0.01249
Cu2 -0.00975 -0.00921 -0.00466
Cu3 -0.00070 -0.00145 -0.00070
Cu4 -0.00153 0.00096 0.00200
Cu5 -0.01089 -0.01396 -0.01553
Cu6 -0.01089 0.01396 -0.01553
Cu7 0.01577 0.01583 -0.01249
Cu8 -0.00153 -0.00096 0.00200
Cu9 -0.00070 0.00145 -0.00070
Cu10 -0.00975 0.00921 -0.00466
Zn1 -0.00288 0.00000 -0.00075
Zn2 0.00455 0.00000 -0.03176
Zn3 0.00122 0.00000 0.00560
Zn4 -0.00149 0.00000 0.00723
Zn5 -0.00258 0.00000 -0.00477
Zn6 0.00174 0.00000 -0.00515
Zn7 0.00342 0.00000 -0.00040
Zn8 -0.00137 0.00000 -0.00464

Si2 moved by 0.00000 0.00000 0.01500
Si1 -0.00215 0.00000 0.00175
Si2 -0.00604 0.00000 -0.11337
Si3 -0.00578 0.00000 0.00846
Si4 0.00317 0.00000 0.00664
Cu1 -0.01561 0.01689 0.01272
Cu2 0.00937 0.01054 0.00454
Cu3 -0.00008 0.00093 0.00060
Cu4 -0.00088 -0.00044 0.00322
Cu5 0.01395 0.01410 0.01078
Cu6 0.01395 -0.01410 0.01078
Cu7 -0.01561 -0.01689 0.01272
Cu8 -0.00088 0.00044 0.00322
Cu9 -0.00008 -0.00093 0.00060
Cu10 0.00937 -0.01054 0.00454
Zn1 -0.00159 0.00000 -0.00219
Zn2 0.00062 0.00000 0.02664
Zn3 0.00324 0.00000 -0.00268
Zn4 -0.00374 0.00000 -0.00440
Zn5 -0.00406 0.00000 0.00479
Zn6 0.00243 0.00000 0.00464
Zn7 0.00321 0.00000 0.00044
Zn8 -0.00283 0.00000 0.00554

Cu1 moved by 0.00000 -0.01500 0.00000
Si1 0.01664 -0.01685 0.01613
Si2 0.02616 -0.01908 -0.01606
Si3 -0.00451 -0.00092 -0.00188
Si4 0.00357 -0.00106 -0.00183
Cu1 -0.02704 0.08086 0.00556
Cu2 0.00070 -0.00136 -0.00003
Cu3 -0.00062 -0.00248 -0.00005
Cu4 -0.00130 0.00202 0.00259
Cu5 0.00332 -0.00007 -0.00243
Cu6 0.00080 -0.00360 -0.00255
Cu7 -0.00264 -0.00829 0.00027
Cu8 -0.00177 0.00040 0.00264
Cu9 -0.00043 0.00022 -0.00002
Cu10 -0.00091 0.00113 0.00018
Zn1 -0.00264 -0.00005 -0.00155
Zn2 0.00219 -0.00027 -0.00154
Zn3 -0.00281 -0.00124 0.00535
Zn4 -0.01015 -0.00288 -0.00314
Zn5 -0.01056 -0.00681 -0.01092
Zn6 -0.00527 -0.00581 0.00788
Zn7 0.01152 -0.00660 -0.01024
Zn8 0.00576 -0.00727 0.01165

Cu1 moved by 0.00000 0.01500 0.00000
Si1 -0.02394 0.01715 -0.01064
Si2 -0.01522 0.01873 0.01668
Si3 -0.00559 0.00092 0.00051
Si4 0.00289 0.00106 -0.00424
Cu1 0.02795 -0.08051 -0.00562
Cu2 -0.00069 0.00308 0.00003
Cu3 -0.00012 0.00199 0.00001
Cu4 -0.00115 -0.00148 0.00264
Cu5 -0.00091 -0.00047 -0.00283
Cu6 0.00164 0.00414 -0.00266
Cu7 0.00336 0.00802 -0.00019
Cu8 -0.00068 -0.00095 0.00257
Cu9 -0.00031 0.00026 -0.00005
Cu10 0.00092 -0.00285 0.00003
Zn1 -0.00185 0.00005 -0.00141
Zn2 0.00294 0.00027 -0.00127
Zn3 0.00751 0.00129 -0.00257
Zn4 0.00472 0.00281 0.00576
Zn5 0.00427 0.00697 0.01139
Zn6 0.00912 0.00566 -0.00804
Zn7 -0.00523 0.00673 0.01060
Zn8 -0.00963 0.00711 -0.01069

Cu1 moved by -0.01500 0.00000 -0.00001
Si1 -0.02611 0.02325 -0.01332
Si2 -0.01315 0.02024 0.01598
Si3 -0.00601 0.00052 -0.00099
Si4 0.00246 0.00013 -0.00248
Cu1 0.08076 -0.02727 0.00445
Cu2 0.00145 0.00023 -0.00009
Cu3 -0.00015 -0.00050 0.00014
Cu4 0.00073 0.00013 0.00253
Cu5 -0.00501 -0.00196 -0.00356
Cu6 -0.00266 -0.00034 -0.00285
Cu7 0.00119 0.00275 0.00000
Cu8 -0.00398 -0.00060 0.00261
Cu9 -0.00062 0.00031 0.00016
Cu10 0.00367 -0.00223 -0.00150
Zn1 -0.00205 -0.00040 -0.00193
Zn2 0.00240 -0.00018 -0.00152
Zn3 -0.00218 -0.00626 0.00632
Zn4 -0.01004 -0.00842 -0.00459
Zn5 -0.00749 -0.00808 -0.00986
Zn6 -0.00340 -0.00865 0.00865
Zn7 -0.00351 0.00962 0.01134
Zn8 -0.00631 0.00771 -0.00948

Cu1 moved by 0.01500 0.00000 0.00001
Si1 0.01891 -0.02223 0.01857
Si2 0.02376 -0.02110 -0.01540
Si3 -0.00409 -0.00054 -0.00037
Si4 0.00399 -0.00011 -0.00360
Cu1 -0.08034 0.02772 -0.00379
Cu2 -0.00144 0.00146 0.00013
Cu3 -0.00058 0.00000 -0.00021
Cu4 -0.00318 0.00041 0.00271
Cu5 0.00829 0.00142 -0.00152
Cu6 0.00509 0.00087 -0.00237
Cu7 -0.00046 -0.00325 0.00008
Cu8 0.00151 0.00006 0.00262
Cu9 -0.00012 0.00018 -0.00024
Cu10 -0.00364 0.00053 0.00169
Zn1 -0.00245 0.00042 -0.00103
Zn2 0.00273 0.00017 -0.00131
Zn3 0.00690 0.00656 -0.00367
Zn4 0.00459 0.00800 0.00705
Zn5 0.00093 0.00832 0.01019
Zn6 0.00742 0.00833 -0.00880
Zn7 0.00998 -0.00928 -0.01097
Zn8 0.00220 -0.00792 0.01026

Cu1 moved by 0.00000 0.00000 -0.01500
Si1 -0.01875 0.01371 -0.00692
Si2 0.02158 -0.01649 -0.01205
Si3 -0.00615 -0.00016 -0.00134
Si4 0.00437 0.00005 -0.00438
Cu1 0.00441 0.00586 0.10181
Cu2 -0.00013 0.00088 -0.00225
Cu3 -0.00019 -0.00027 -0.00350
Cu4 -0.00133 0.00021 0.00529
Cu5 0.00002 -0.00005 -0.00106
Cu6 0.00139 0.00023 -0.00112
Cu7 0.00032 -0.00048 0.00273
Cu8 -0.00145 -0.00035 -0.00072
Cu9 -0.00017 0.00023 0.00147
Cu10 -0.00138 -0.00082 -0.03235
Zn1 -0.00332 0.00043 -0.00115
Zn2 0.00313 -0.00054 -0.00137
Zn3 0.00790 0.00484 -0.00236
Zn4 -0.00929 -0.00532 -0.00227
Zn5 -0.01332 -0.01203 -0.01200
Zn6 0.01066 0.00932 -0.00774
Zn7 0.01294 -0.01027 -0.00846
Zn8 -0.01124 0.01104 -0.01026

Cu1 moved by 0.00000 0.00000 0.01500
Si1 0.01179 -0.01331 0.01287
Si2 -0.01089 0.01594 0.01316
Si3 -0.00397 0.00011 -0.00004
Si4 0.00212 -0.00001 -0.00170
Cu1 -0.00375 -0.00532 -0.10013
Cu2 0.00014 0.00081 0.00228
Cu3 -0.00055 -0.00022 0.00349
Cu4 -0.00113 0.00033 -0.00006
Cu5 0.00240 -0.00049 -0.00425
Cu6 0.00105 0.00032 -0.00411
Cu7 0.00041 -0.00002 -0.00269
Cu8 -0.00101 -0.00019 0.00593
Cu9 -0.00056 0.00026 -0.00162
Cu10 0.00126 -0.00088 0.02992
Zn1 -0.00120 -0.00038 -0.00185
Zn2 0.00203 0.00050 -0.00149
Zn3 -0.00317 -0.00466 0.00516
Zn4 0.00393 0.00516 0.00499
Zn5 0.00725 0.01268 0.01256
Zn6 -0.00693 -0.00975 0.00753
Zn7 -0.00680 0.01074 0.00877
Zn8 0.00757 -0.01162 0.01126

Cu2 moved by -0.01077 -0.01044 -0.00001
Si1 -0.01433 -0.00930 0.01810
Si2 -0.00717 -0.00898 -0.01263
Si3 -0.00334 0.00141 -0.00062
Si4 0.00521 0.00177 -0.00283
Cu1 0.00097 -0.00081 -0.00004
Cu2 0.05186 0.03699 -0.00061
Cu3 0.00131 0.00049 -0.00087
Cu4 -0.00344 0.00191 0.00245
Cu5 0.00179 0.00004 -0.00273
Cu6 0.00062 0.00067 -0.00284
Cu7 0.00394 0.00180 -0.00102
Cu8 -0.00023 0.00077 0.00233
Cu9 0.00110 -0.00181 -0.00014
Cu10 0.00187 -0.00739 -0.00002
Zn1 -0.02282 -0.01261 -0.01578
Zn2 -0.01457 -0.01256 0.01454
Zn3 -0.00001 0.00461 0.00029
Zn4 -0.00226 0.00406 0.00266
Zn5 -0.00360 -0.00034 -0.00010
Zn6 0.00175 -0.00044 -0.00040
Zn7 0.00346 -0.00008 0.00000
Zn8 -0.00212 -0.00020 0.00026

Cu2 moved by 0.01077 0.01044 0.00001
Si1 0.00714 0.00868 -0.01115
Si2 0.01812 0.00968 0.01486
Si3 -0.00661 -0.00152 -0.00062
Si4 0.00112 -0.00165 -0.00309
Cu1 -0.00025 0.00128 0.00010
Cu2 -0.05181 -0.03515 0.00058
Cu3 -0.00202 -0.00095 0.00101
Cu4 0.00099 -0.00137 0.00277
Cu5 0.00067 -0.00059 -0.00261
Cu6 0.00182 -0.00012 -0.00239
Cu7 -0.00323 -0.00229 0.00095
Cu8 -0.00224 -0.00133 0.00293
Cu9 -0.00183 0.00228 0.00011
Cu10 -0.00185 0.00556 -0.00001
Zn1 0.01713 0.01179 0.01195
Zn2 0.02070 0.01334 -0.01831
Zn3 0.00429 -0.00453 0.00264
Zn4 -0.00270 -0.00417 0.00008
Zn5 -0.00299 0.00033 0.00013
Zn6 0.00240 0.00044 -0.00011
Zn7 0.00313 0.00006 -0.00004
Zn8 -0.00202 0.00022 0.00023

Cu2 moved by 0.00000 0.00000 -0.01500
Si1 0.00543 0.00706 -0.00301
Si2 -0.00312 -0.00655 -0.00385
Si3 -0.01359 0.00695 -0.00536
Si4 0.01235 -0.00752 -0.00935
Cu1 0.00026 0.00022 -0.00226
Cu2 -0.00088 0.00081 0.10815
Cu3 -0.00201 -0.00017 -0.03238
Cu4 -0.00151 0.00026 -0.00048
Cu5 0.00144 0.00017 -0.00178
Cu6 0.00094 0.00027 -0.00571
Cu7 -0.00115 -0.00032 -0.02989
Cu8 -0.00103 -0.00072 0.00348
Cu9 -0.00048 0.00027 -0.00227
Cu10 -0.00001 -0.00084 0.00163
Zn1 -0.01185 -0.00739 -0.00375
Zn2 0.01366 0.00917 -0.00595
Zn3 -0.00716 0.00721 -0.00081
Zn4 0.00821 -0.00887 -0.00307
Zn5 -0.00338 -0.00004 -0.00070
Zn6 0.00241 -0.00047 -0.00121
Zn7 0.00318 -0.00003 -0.00072
Zn8 -0.00170 0.00053 -0.00072

Cu4 moved by 0.00000 -0.01500 0.00000
Si1 -0.00335 -0.00086 0.00164
Si2 0.00458 -0.00081 0.00138
Si3 -0.01854 -0.01027 -0.01437
Si4 -0.00978 -0.00729 0.00614
Cu1 0.00022 0.00200 -0.00003
Cu2 0.00087 0.00231 -0.00002
Cu3 -0.00208 -0.00004 0.00018
Cu4 0.00163 0.07906 0.00488
Cu5 0.00180 -0.00331 -0.00243
Cu6 0.00125 0.00049 -0.00267
Cu7 0.00069 0.00043 0.00012
Cu8 -0.00009 -0.01023 0.00291
Cu9 0.00023 -0.00363 0.00002
Cu10 -0.00051 0.00013 0.00042
Zn1 0.00839 -0.00730 0.01505
Zn2 0.01512 -0.00755 -0.01477
Zn3 0.00235 -0.00063 0.00138
Zn4 -0.00225 -0.00055 0.00171
Zn5 -0.01586 -0.00807 -0.00972
Zn6 -0.00970 -0.00861 0.01050
Zn7 0.01589 -0.00809 -0.01098
Zn8 0.00913 -0.00718 0.00865

Cu4 moved by 0.00000 0.01500 0.00000
Si1 -0.00307 0.00084 0.00446
Si2 0.00547 0.00083 -0.00002
Si3 0.00894 0.01053 0.01368
Si4 0.01577 0.00706 -0.01175
Cu1 0.00051 -0.00151 0.00009
Cu2 -0.00087 -0.00061 -0.00001
Cu3 0.00129 -0.00044 -0.00025
Cu4 -0.00395 -0.07841 -0.00037
Cu5 0.00066 0.00278 -0.00277
Cu6 0.00121 0.00005 -0.00247
Cu7 0.00004 -0.00092 -0.00005
Cu8 -0.00238 0.00949 0.00233
Cu9 -0.00098 0.00411 -0.00007
Cu10 0.00051 -0.00184 -0.00047
Zn1 -0.01254 0.00716 -0.01746
Zn2 -0.01040 0.00772 0.01244
Zn3 0.00211 0.00062 0.00160
Zn4 -0.00286 0.00056 0.00112
Zn5 0.00878 0.00791 0.00938
Zn6 0.01432 0.00878 -0.01145
Zn7 -0.00882 0.00793 0.01054
Zn8 -0.01374 0.00735 -0.00848

Cu4 moved by -0.01500 0.00000 -0.00001
Si1 -0.00432 0.00017 0.00370
Si2 0.00427 -0.00032 0.00036
Si3 -0.01148 -0.01072 -0.01286
Si4 -0.00563 -0.01142 0.00837
Cu1 0.00232 0.00017 -0.00007
Cu2 -0.00196 -0.00032 -0.00027
Cu3 -0.00660 0.00188 -0.00115
Cu4 0.07930 0.00305 0.00311
Cu5 0.00247 0.00030 -0.00270
Cu6 0.00112 0.00025 -0.00327
Cu7 -0.00238 0.00030 -0.00019
Cu8 0.00009 -0.00141 0.00253
Cu9 -0.00425 0.00067 0.00014
Cu10 0.00109 -0.00117 0.00018
Zn1 -0.00440 0.00833 -0.01233
Zn2 -0.00292 0.01113 0.01145
Zn3 0.00212 0.00009 0.00149
Zn4 -0.00311 0.00003 0.00145
Zn5 -0.01675 -0.01252 -0.01212
Zn6 -0.00819 -0.01098 0.01115
Zn7 -0.00702 0.01111 0.01135
Zn8 -0.01379 0.01137 -0.01032

Cu4 moved by 0.01500 0.00000 0.00001
Si1 -0.00211 -0.00020 0.00239
Si2 0.00578 0.00036 0.00101
Si3 0.00151 0.01112 0.01200
Si4 0.01182 0.01089 -0.01387
Cu1 -0.00159 0.00032 0.00013
Cu2 0.00196 0.00201 0.00031
Cu3 0.00670 -0.00235 0.00122
Cu4 -0.08213 -0.00253 0.00234
Cu5 0.00000 -0.00084 -0.00251
Cu6 0.00136 0.00029 -0.00190
Cu7 0.00311 -0.00079 0.00025
Cu8 -0.00255 0.00087 0.00272
Cu9 0.00350 -0.00017 -0.00020
Cu10 -0.00109 -0.00053 -0.00023
Zn1 -0.00012 -0.00849 0.00954
Zn2 0.00799 -0.01078 -0.01391
Zn3 0.00235 -0.00011 0.00148
Zn4 -0.00199 -0.00001 0.00138
Zn5 0.00973 0.01191 0.01156
Zn6 0.01261 0.01148 -0.01217
Zn7 0.01392 -0.01164 -0.01188
Zn8 0.00927 -0.01079 0.01034

Cu4 moved by 0.00000 0.00000 -0.01500
Si1 -0.00200 -0.00046 0.00245
Si2 0.00409 0.00013 0.00007
Si3 -0.01753 -0.01130 -0.01357
Si4 0.01375 0.00721 -0.01162
Cu1 0.00027 0.00021 0.00269
Cu2 -0.00027 0.00090 -0.00308
Cu3 -0.00140 -0.00004 0.00153
Cu4 -0.00100 0.00290 0.09375
Cu5 0.00114 -0.00010 -0.00461
Cu6 0.00052 0.00037 -0.01286
Cu7 0.00037 -0.00028 -0.00328
Cu8 -0.00133 -0.00056 0.00624
Cu9 -0.00061 0.00018 0.00145
Cu10 -0.00025 -0.00068 0.00083
Zn1 -0.01421 0.01422 -0.01905
Zn2 0.01562 -0.01210 -0.01385
Zn3 0.00236 0.00031 0.00046
Zn4 -0.00185 0.00031 0.00108
Zn5 -0.01483 -0.00907 -0.00623
Zn6 0.01380 0.00995 -0.00848
Zn7 0.01591 -0.01070 -0.00864
Zn8 -0.01253 0.00857 -0.00528

Cu4 moved by 0.00000 0.00000 0.01500
Si1 -0.00441 0.00040 0.00362
Si2 0.00595 -0.00007 0.00129
Si3 0.00801 0.01194 0.01275
Si4 -0.00775 -0.00764 0.00587
Cu1 0.00046 0.00027 -0.00266
Cu2 0.00027 0.00080 0.00310
Cu3 0.00064 -0.00044 -0.00166
Cu4 -0.00169 -0.00235 -0.08883
Cu5 0.00132 -0.00044 -0.00056
Cu6 0.00188 0.00017 0.00652
Cu7 0.00037 -0.00021 0.00337
Cu8 -0.00114 0.00003 -0.00100
Cu9 -0.00012 0.00029 -0.00155
Cu10 0.00025 -0.00102 -0.00087
Zn1 0.01032 -0.01502 0.01686
Zn2 -0.01102 0.01269 0.01147
Zn3 0.00208 -0.00034 0.00255
Zn4 -0.00323 -0.00027 0.00177
Zn5 0.00786 0.00876 0.00613
Zn6 -0.00923 -0.00955 0.00776
Zn7 -0.00885 0.01028 0.00839
Zn8 0.00805 -0.00827 0.00567

Zn1 moved by -0.01077 -0.01044 -0.00001
Si1 -0.00249 0.00133 -0.00182
Si2 0.00524 0.00013 0.00022
Si3 -0.00313 -0.01379 -0.00144
Si4 -0.02893 0.00246 -0.00680
Cu1 0.00022 -0.00007 -0.00045
Cu2 -0.01855 -0.01172 -0.01147
Cu3 -0.00783 -0.00463 0.00697
Cu4 0.00308 0.00269 0.00403
Cu5 0.00121 -0.00062 -0.00228
Cu6 0.00108 -0.00025 -0.00274
Cu7 0.00081 0.00001 -0.00100
Cu8 -0.00876 -0.01306 -0.01684
Cu9 0.00079 0.00309 0.00065
Cu10 -0.00304 0.00457 -0.00177
Zn1 0.06274 0.03403 0.03099
Zn2 0.00008 -0.00227 -0.00154
Zn3 -0.00008 0.00039 0.00370
Zn4 -0.00209 -0.00224 0.00139
Zn5 -0.00419 0.00037 -0.00039
Zn6 0.00236 -0.00099 -0.00014
Zn7 0.00341 0.00055 0.00043
Zn8 -0.00194 0.00004 0.00032

Zn1 moved by 0.01077 0.01044 0.00001
Si1 -0.00401 -0.00138 0.00770
Si2 0.00484 -0.00013 0.00114
Si3 -0.00689 0.01396 0.00001
Si4 0.03409 -0.00224 0.00047
Cu1 0.00051 0.00056 0.00051
Cu2 0.01982 0.01431 0.01236
Cu3 0.00762 0.00454 -0.00760
Cu4 -0.00554 -0.00230 0.00132
Cu5 0.00123 0.00007 -0.00294
Cu6 0.00138 0.00079 -0.00249
Cu7 -0.00005 -0.00049 0.00109
Cu8 0.00601 0.01205 0.02113
Cu9 -0.00160 -0.00256 -0.00068
Cu10 0.00285 -0.00620 0.00173
Zn1 -0.06714 -0.03515 -0.03301
Zn2 0.00504 0.00226 -0.00130
Zn3 0.00454 -0.00038 -0.00067
Zn4 -0.00304 0.00224 0.00145
Zn5 -0.00241 -0.00037 0.00040
Zn6 0.00179 0.00099 -0.00037
Zn7 0.00319 -0.00055 -0.00044
Zn8 -0.00221 -0.00003 0.00020

Zn1 moved by 0.00000 0.00000 -0.01500
Si1 -0.00699 0.00000 -0.03137
Si2 0.00455 0.00000 0.00138
Si3 -0.00663 0.00000 0.00349
Si4 -0.00391 0.00000 0.00174
Cu1 -0.00007 0.00017 0.00039
Cu2 -0.01035 -0.00817 -0.00230
Cu3 0.00473 0.00381 -0.00384
Cu4 -0.01246 0.01695 -0.01571
Cu5 0.00123 -0.00039 -0.00365
Cu6 0.00123 0.00039 -0.00365
Cu7 -0.00007 -0.00017 0.00039
Cu8 -0.01246 -0.01695 -0.01571
Cu9 0.00473 -0.00381 -0.00384
Cu10 -0.01035 0.00817 -0.00230
Zn1 0.04218 0.00000 0.08776
Zn2 0.00246 0.00000 -0.00020
Zn3 0.00521 0.00000 -0.00117
Zn4 -0.00275 0.00000 -0.00116
Zn5 -0.00383 0.00000 -0.00232
Zn6 0.00226 0.00000 -0.00288
Zn7 0.00362 0.00000 -0.00469
Zn8 -0.00232 0.00000 -0.00036

Zn1 moved by 0.00000 0.00000 0.01500
Si1 0.00101 0.00000 0.04009
Si2 0.00552 0.00000 -0.00006
Si3 -0.00345 0.00000 -0.00478
Si4 0.01052 0.00000 -0.00761
Cu1 0.00082 0.00031 -0.00031
Cu2 0.01058 0.01005 0.00225
Cu3 -0.00525 -0.00410 0.00368
Cu4 0.00940 -0.01557 0.02019
Cu5 0.00122 -0.00017 -0.00155
Cu6 0.00122 0.00017 -0.00155
Cu7 0.00082 -0.00031 -0.00031
Cu8 0.00940 0.01557 0.02019
Cu9 -0.00525 0.00410 0.00368
Cu10 0.01058 -0.01005 0.00225
Zn1 -0.04685 0.00000 -0.09186
Zn2 0.00267 0.00000 -0.00264
Zn3 -0.00088 0.00000 0.00419
Zn4 -0.00237 0.00000 0.00396
Zn5 -0.00276 0.00000 0.00232
Zn6 0.00191 0.00000 0.00235
Zn7 0.00299 0.00000 0.00460
Zn8 -0.00185 0.00000 0.00089

Zn2 moved by -0.01077 -0.01044 -0.00001
Si1 -0.00285 0.00041 0.00343
Si2 0.00680 0.00071 0.00200
Si3 -0.03300 0.00181 0.00012
Si4 0.00459 -0.01360 -0.00213
Cu1 0.00012 -0.00021 0.00006
Cu2 -0.01751 -0.01319 0.01464
Cu3 -0.01171 -0.00785 -0.00876
Cu4 0.00244 0.00418 0.00361
Cu5 0.00084 -0.00043 -0.00191
Cu6 0.00081 -0.00034 -0.00232
Cu7 0.00036 -0.00017 0.00080
Cu8 -0.01249 -0.01442 0.02027
Cu9 0.00015 0.00358 -0.00112
Cu10 -0.00034 0.00387 0.00153
Zn1 -0.00471 -0.00226 -0.00156
Zn2 0.06864 0.04056 -0.02915
Zn3 0.00271 -0.00224 0.00135
Zn4 -0.00460 0.00016 0.00019
Zn5 -0.00278 -0.00156 -0.00021
Zn6 0.00113 0.00048 -0.00060
Zn7 0.00330 -0.00003 0.00003
Zn8 -0.00190 0.00053 -0.00026

Zn2 moved by 0.01077 0.01044 0.00001
Si1 -0.00360 -0.00042 0.00262
Si2 0.00329 -0.00068 -0.00080
Si3 0.02415 -0.00201 -0.00152
Si4 0.00180 0.01348 -0.00400
Cu1 0.00061 0.00070 0.00000
Cu2 0.01645 0.01406 -0.01364
Cu3 0.01022 0.00680 0.00804
Cu4 -0.00498 -0.00351 0.00174
Cu5 0.00162 -0.00010 -0.00331
Cu6 0.00164 0.00088 -0.00291
Cu7 0.00035 -0.00033 -0.00072
Cu8 0.01060 0.01453 -0.01611
Cu9 -0.00077 -0.00314 0.00109
Cu10 0.00053 -0.00570 -0.00161
Zn1 0.00024 0.00227 -0.00141
Zn2 -0.06365 -0.03948 0.02722
Zn3 0.00176 0.00224 0.00163
Zn4 -0.00054 -0.00016 0.00264
Zn5 -0.00382 0.00156 0.00022
Zn6 0.00303 -0.00049 0.00009
Zn7 0.00330 0.00003 -0.00004
Zn8 -0.00224 -0.00053 0.00079

Zn2 moved by 0.00000 0.00000 -0.01500
Si1 -0.00267 0.00000 0.00343
Si2 0.00544 0.00000 -0.02738
Si3 -0.00419 0.00000 0.00517
Si4 0.00471 0.00000 0.00067
Cu1 0.00026 0.00011 0.00010
Cu2 0.01215 0.01157 -0.00449
Cu3 -0.00629 -0.00478 -0.00369
Cu4 0.01175 -0.01364 -0.01024
Cu5 0.00127 0.00004 -0.00296
Cu6 0.00127 -0.00004 -0.00296
Cu7 0.00026 -0.00011 0.00010
Cu8 0.01175 0.01364 -0.01024
Cu9 -0.00629 0.00478 -0.00369
Cu10 0.01215 -0.01157 -0.00449
Zn1 -0.00241 0.00000 -0.00027
Zn2 -0.03650 0.00000 0.07733
Zn3 0.00219 0.00000 -0.00109
Zn4 -0.00427 0.00000 -0.00139
Zn5 -0.00348 0.00000 -0.00253
Zn6 0.00230 0.00000 -0.00260
Zn7 0.00342 0.00000 -0.00041
Zn8 -0.00281 0.00000 -0.00836

Zn2 moved by 0.00000 0.00000 0.01500
Si1 -0.00378 0.00000 0.00262
Si2 0.00451 0.00000 0.03103
Si3 -0.00606 0.00000 -0.00646
Si4 0.00171 0.00000 -0.00666
Cu1 0.00047 0.00038 -0.00002
Cu2 -0.01251 -0.01017 0.00453
Cu3 0.00534 0.00412 0.00358
Cu4 -0.01363 0.01357 0.01507
Cu5 0.00120 -0.00056 -0.00226
Cu6 0.00120 0.00056 -0.00226
Cu7 0.00047 -0.00038 -0.00002
Cu8 -0.01363 -0.01357 0.01507
Cu9 0.00534 -0.00412 0.00358
Cu10 -0.01251 0.01017 0.00453
Zn1 -0.00207 0.00000 -0.00271
Zn2 0.04203 0.00000 -0.08129
Zn3 0.00228 0.00000 0.00403
Zn4 -0.00085 0.00000 0.00418
Zn5 -0.00314 0.00000 0.00254
Zn6 0.00186 0.00000 0.00209
Zn7 0.00319 0.00000 0.00041
Zn8 -0.00141 0.00000 0.00843

Zn5 moved by -0.01077 -0.01044 -0.00001
Si1 -0.00644 0.00112 0.00302
Si2 0.00606 -0.00325 0.00121
Si3 -0.00568 -0.00079 -0.00058
Si4 0.00385 0.00112 -0.00433
Cu1 -0.00855 -0.01013 -0.01640
Cu2 -0.00020 0.00040 -0.00008
Cu3 0.00142 0.00107 -0.00030
Cu4 -0.01872 -0.01372 -0.01125
Cu5 0.00155 0.00307 -0.00098
Cu6 -0.01376 -0.01377 0.01305
Cu7 0.00308 0.00023 0.00129
Cu8 -0.00233 0.00306 0.00062
Cu9 -0.01207 -0.01067 0.01481
Cu10 0.00005 -0.00082 -0.00006
Zn1 -0.00313 0.00036 -0.00187
Zn2 0.00308 -0.00156 -0.00154
Zn3 0.00234 0.00055 0.00171
Zn4 -0.00256 -0.00002 0.00149
Zn5 0.07208 0.05996 0.00205
Zn6 -0.00149 -0.00361 -0.00032
Zn7 -0.01844 0.00255 -0.00153
Zn8 -0.00014 -0.01516 -0.00002

Zn5 moved by 0.01077 0.01044 0.00001
Si1 0.00002 -0.00114 0.00306
Si2 0.00402 0.00326 0.00015
Si3 -0.00441 0.00079 -0.00072
Si4 0.00257 -0.00114 -0.00182
Cu1 0.00890 0.01012 0.01557
Cu2 0.00020 0.00130 0.00007
Cu3 -0.00205 -0.00167 0.00014
Cu4 0.01730 0.01511 0.01747
Cu5 0.00075 -0.00351 -0.00416
Cu6 0.01712 0.01512 -0.01935
Cu7 -0.00227 -0.00083 -0.00111
Cu8 -0.00030 -0.00352 0.00452
Cu9 0.01078 0.01063 -0.01399
Cu10 -0.00007 -0.00090 0.00007
Zn1 -0.00135 -0.00037 -0.00110
Zn2 0.00204 0.00156 -0.00129
Zn3 0.00212 -0.00056 0.00125
Zn4 -0.00256 0.00004 0.00133
Zn5 -0.07877 -0.06070 -0.00186
Zn6 0.00567 0.00362 -0.00020
Zn7 0.02428 -0.00239 0.00146
Zn8 -0.00400 0.01517 0.00051

Zn5 moved by 0.00000 0.00000 -0.01500
Si1 -0.00392 0.00000 -0.00152
Si2 0.00515 0.00000 -0.00411
Si3 -0.00511 0.00000 -0.00107
Si4 0.00159 0.00000 -0.01968
Cu1 -0.00993 -0.01124 -0.01251
Cu2 -0.00007 0.00076 -0.00071
Cu3 0.01055 -0.01042 -0.00849
Cu4 -0.01287 -0.00912 -0.00353
Cu5 0.01308 -0.01124 -0.01123
Cu6 0.01308 0.01124 -0.01123
Cu7 -0.00993 0.01124 -0.01251
Cu8 -0.01287 0.00912 -0.00353
Cu9 0.01055 0.01042 -0.00849
Cu10 -0.00007 -0.00076 -0.00071
Zn1 -0.00278 0.00000 -0.00380
Zn2 0.00226 0.00000 -0.00395
Zn3 0.00284 0.00000 -0.00322
Zn4 -0.00252 0.00000 0.00100
Zn5 -0.00055 0.00000 0.10219
Zn6 0.00195 0.00000 0.00134
Zn7 0.00128 0.00000 0.00287
Zn8 -0.00172 0.00000 0.00290

Zn5 moved by 0.00000 0.00000 0.01500
Si1 -0.00249 0.00000 0.00759
Si2 0.00497 0.00000 0.00545
Si3 -0.00498 0.00000 -0.00023
Si4 0.00493 0.00000 0.01495
Cu1 0.01011 0.01107 0.01205
Cu2 0.00006 0.00096 0.00071
Cu3 -0.01178 0.01042 0.00874
Cu4 0.01080 0.00999 0.00883
Cu5 -0.01016 0.01027 0.00581
Cu6 -0.01016 -0.01027 0.00581
Cu7 0.01011 -0.01107 0.01205
Cu8 0.01080 -0.00999 0.00883
Cu9 -0.01178 -0.01042 0.00874
Cu10 0.00006 -0.00096 0.00071
Zn1 -0.00168 0.00000 0.00084
Zn2 0.00286 0.00000 0.00112
Zn3 0.00163 0.00000 0.00607
Zn4 -0.00262 0.00000 0.00181
Zn5 -0.00592 0.00000 -0.10279
Zn6 0.00222 0.00000 -0.00187
Zn7 0.00545 0.00000 -0.00283
Zn8 -0.00244 0.00000 -0.00238

Zn6 moved by -0.01077 -0.01044 -0.00001
Si1 -0.00222 -0.00355 0.00275
Si2 0.00180 0.00106 0.00042
Si3 -0.00476 0.00093 -0.00016
Si4 0.00264 -0.00081 -0.00325
Cu1 -0.00917 -0.00865 0.01258
Cu2 -0.00030 0.00038 -0.00009
Cu3 0.00197 0.00034 0.00104
Cu4 -0.01694 -0.01480 0.01818
Cu5 0.00073 0.00285 -0.00412
Cu6 -0.01526 -0.01342 -0.01634
Cu7 0.00234 0.00098 -0.00025
Cu8 -0.00080 0.00225 0.00405
Cu9 -0.00868 -0.01006 -0.01425
Cu10 -0.00007 -0.00103 0.00060
Zn1 -0.00195 -0.00099 -0.00136
Zn2 0.00161 0.00049 -0.00126
Zn3 0.00237 0.00003 0.00131
Zn4 -0.00239 0.00053 0.00091
Zn5 -0.00689 -0.00362 -0.00009
Zn6 0.07266 0.06000 -0.00059
Zn7 0.00522 -0.01517 0.00025
Zn8 -0.02192 0.00228 -0.00031

Zn6 moved by 0.01077 0.01044 0.00001
Si1 -0.00422 0.00355 0.00334
Si2 0.00827 -0.00105 0.00092
Si3 -0.00531 -0.00092 -0.00120
Si4 0.00381 0.00080 -0.00277
Cu1 0.01042 0.00966 -0.01333
Cu2 0.00030 0.00132 0.00009
Cu3 -0.00277 -0.00071 -0.00120
Cu4 0.01364 0.01455 -0.01194
Cu5 0.00188 -0.00346 -0.00104
Cu6 0.01672 0.01313 0.01017
Cu7 -0.00170 -0.00137 0.00040
Cu8 -0.00149 -0.00289 0.00108
Cu9 0.00830 0.01101 0.01503
Cu10 0.00008 -0.00066 -0.00060
Zn1 -0.00253 0.00099 -0.00161
Zn2 0.00351 -0.00048 -0.00157
Zn3 0.00210 -0.00004 0.00165
Zn4 -0.00273 -0.00053 0.00192
Zn5 0.00027 0.00361 0.00011
Zn6 -0.06841 -0.05925 -0.00005
Zn7 0.00137 0.01516 -0.00027
Zn8 0.01850 -0.00242 0.00088

Zn6 moved by 0.00000 0.00000 -0.01500
Si1 -0.00282 0.00000 -0.00134
Si2 0.00573 0.00000 -0.00422
Si3 -0.00373 0.00000 -0.00556
Si4 0.00323 0.00000 -0.00320
Cu1 0.00932 0.00843 -0.00775
Cu2 -0.00008 0.00072 -0.00097
Cu3 -0.00997 0.01062 -0.01055
Cu4 0.01020 0.01102 -0.00542
Cu5 -0.00928 0.00845 -0.00813
Cu6 -0.00928 -0.00845 -0.00813
Cu7 0.00932 -0.00843 -0.00775
Cu8 0.01020 -0.01102 -0.00542
Cu9 -0.00997 -0.01062 -0.01055
Cu10 -0.00008 -0.00072 -0.00097
Zn1 -0.00208 0.00000 -0.00410
Zn2 0.00208 0.00000 -0.00375
Zn3 0.00232 0.00000 0.00085
Zn4 -0.00331 0.00000 -0.00722
Zn5 -0.00339 0.00000 0.00160
Zn6 0.00164 0.00000 0.08703
Zn7 0.00294 0.00000 0.00265
Zn8 -0.00298 0.00000 0.00289

Zn6 moved by 0.00000 0.00000 0.01500
Si1 -0.00363 0.00000 0.00742
Si2 0.00433 0.00000 0.00557
Si3 -0.00637 0.00000 0.00462
Si4 0.00323 0.00000 -0.00280
Cu1 -0.00814 -0.00749 0.00752
Cu2 0.00010 0.00095 0.00096
Cu3 0.00976 -0.01173 0.01097
Cu4 -0.01312 -0.01092 0.01082
Cu5 0.01136 -0.00869 0.00282
Cu6 0.01136 0.00869 0.00282
Cu7 -0.00814 0.00749 0.00752
Cu8 -0.01312 0.01092 0.01082
Cu9 0.00976 0.01173 0.01097
Cu10 0.00010 -0.00095 0.00096
Zn1 -0.00241 0.00000 0.00114
Zn2 0.00303 0.00000 0.00093
Zn3 0.00216 0.00000 0.00210
Zn4 -0.00186 0.00000 0.00956
Zn5 -0.00323 0.00000 -0.00161
Zn6 0.00246 0.00000 -0.08811
Zn7 0.00367 0.00000 -0.00264
Zn8 -0.00131 0.00000 -0.00240
```

### The modes' shifts

Each relaxed mode's eigenvector was applied to the two cells' dynamical matrices, which gives its frequency in each to first order and keeps the modes paired. The bulk modulus from the two cells is 3.1182/0.02400 = 129.9 GPa. For the highest mode the slope is (351.10 − 338.13)/3.1182 = 4.16 cm⁻¹ per GPa, and its Grüneisen parameter, the modulus times the slope over the frequency, is 129.9 × 4.16/344.7 = 1.57. An error bar is half the difference between the slopes from squeezing and from stretching, so it holds both the noise and the curvature.

| cm⁻¹ | Symmetry | Squeezed | Stretched | Slope (cm⁻¹ per GPa) | Grüneisen parameter | Kinetic energy and motion |
| --- | --- | --- | --- | --- | --- | --- |
| 41.90 | Ag | 46.47 | 37.42 | 2.90 ± 0.07 | 8.99 | Zn 52%, Cu 40% |
| 65.05 | Bg | 70.05 | 60.32 | 3.12 ± 0.01 | 6.23 | Zn 51%, Cu 48% |
| 66.22 | Bu | 71.07 | 61.59 | 3.04 ± 0.03 | 5.97 | Zn 54%, Cu 43% |
| 81.90 | Ag | 88.75 | 74.94 | 4.43 ± 0.18 | 7.02 | Cu 71%, Zn 26% |
| 90.79 | Bg | 94.02 | 87.76 | 2.01 ± 0.01 | 2.87 | Zn 54%, Cu 40% |
| 91.01 | Au | 94.96 | 87.32 | 2.45 ± 0.01 | 3.50 | Zn 55%, Cu 43% |
| 92.60 | Bu | 95.01 | 90.12 | 1.57 ± 0.08 | 2.20 | Zn 60%, Cu 38% |
| 97.62 | Au | 100.77 | 94.52 | 2.00 ± 0.05 | 2.67 | Cu 58%, Zn 42% |
| 100.12 | Bg | 103.36 | 96.97 | 2.05 ± 0.04 | 2.66 | Zn 58%, Cu 36% |
| 102.46 | Bu | 106.15 | 98.86 | 2.34 ± 0.05 | 2.96 | Zn 75%, Cu 23% |
| 103.16 | Ag | 107.31 | 99.13 | 2.63 ± 0.05 | 3.31 | Zn 55%, Cu 41% |
| 107.20 | Ag | 110.14 | 104.30 | 1.87 ± 0.05 | 2.27 | Zn 63%, Cu 32% |
| 107.37 | Au | 112.94 | 102.03 | 3.50 ± 0.04 | 4.23 | Cu 73%, Zn 18% |
| 114.32 | Ag | 117.20 | 111.41 | 1.86 ± 0.07 | 2.11 | Zn 51%, Cu 48% |
| 116.29 | Bu | 120.64 | 111.96 | 2.78 ± 0.08 | 3.11 | Cu 59%, Zn 37% |
| 118.13 | Ag | 123.58 | 112.82 | 3.45 ± 0.07 | 3.80 | Cu 67%, Zn 31% |
| 118.40 | Bg | 121.36 | 115.46 | 1.89 ± 0.06 | 2.08 | Cu 87% |
| 122.99 | Au | 125.43 | 120.59 | 1.55 ± 0.05 | 1.64 | Cu 61%, Zn 36% |
| 128.85 | Bu | 134.82 | 123.06 | 3.77 ± 0.07 | 3.81 | Cu 85% |
| 129.96 | Bg | 132.87 | 127.04 | 1.87 ± 0.07 | 1.87 | Cu 90% |
| 132.65 | Ag | 136.39 | 128.93 | 2.39 ± 0.07 | 2.34 | Cu 51%, Zn 45% |
| 133.04 | Bu | 136.23 | 129.93 | 2.02 ± 0.05 | 1.97 | Cu 69%, Zn 24% |
| 133.14 | Bg | 136.01 | 130.23 | 1.86 ± 0.07 | 1.81 | Cu 90% |
| 135.09 | Au | 138.60 | 131.61 | 2.24 ± 0.07 | 2.16 | Cu 56%, Zn 40% |
| 138.35 | Bg | 140.81 | 135.85 | 1.59 ± 0.07 | 1.49 | Zn 89% |
| 143.57 | Bu | 147.52 | 139.62 | 2.53 ± 0.09 | 2.29 | Cu 55%, Zn 39% |
| 145.66 | Au | 149.00 | 142.27 | 2.16 ± 0.09 | 1.93 | Cu 61%, Zn 31% |
| 147.52 | Bu | 150.87 | 144.20 | 2.14 ± 0.06 | 1.88 | Zn 90% |
| 150.81 | Ag | 155.48 | 146.06 | 3.02 ± 0.13 | 2.60 | Cu 67%, Zn 28% |
| 155.09 | Bg | 157.82 | 152.25 | 1.79 ± 0.10 | 1.50 | Cu 96% |
| 160.31 | Au | 163.72 | 156.89 | 2.19 ± 0.08 | 1.78 | Cu 88% |
| 161.64 | Ag | 165.03 | 158.20 | 2.19 ± 0.09 | 1.76 | Cu 63%, Zn 32% |
| 165.47 | Bg | 168.35 | 162.55 | 1.86 ± 0.08 | 1.46 | Cu 77%, Zn 20% |
| 166.75 | Ag | 171.62 | 161.99 | 3.09 ± 0.07 | 2.41 | Zn 72%, Cu 26% |
| 168.35 | Au | 172.57 | 164.11 | 2.71 ± 0.09 | 2.09 | Cu 86% |
| 170.68 | Bg | 174.81 | 166.51 | 2.66 ± 0.10 | 2.03 | Cu 66%, Zn 33% |
| 174.23 | Bu | 178.02 | 170.52 | 2.41 ± 0.05 | 1.79 | Zn 61%, Cu 38% |
| 175.79 | Au | 179.87 | 171.72 | 2.62 ± 0.09 | 1.93 | Cu 53%, Zn 47% |
| 184.44 | Ag | 189.30 | 179.58 | 3.12 ± 0.11 | 2.20 | Zn 67%, Cu 22% |
| 185.15 | Bu | 190.35 | 180.02 | 3.31 ± 0.09 | 2.33 | Cu 50%, Zn 48% |
| 187.52 | Bu | 192.20 | 182.89 | 2.99 ± 0.08 | 2.07 | Zn 52%, Cu 44% |
| 191.97 | Ag | 195.97 | 187.91 | 2.58 ± 0.11 | 1.75 | Zn 63%, Cu 28% |
| 195.07 | Bg | 199.27 | 190.85 | 2.70 ± 0.10 | 1.80 | Cu 86% |
| 199.05 | Bu | 202.96 | 195.09 | 2.52 ± 0.10 | 1.65 | Zn 56%, Cu 30% |
| 200.15 | Bg | 205.91 | 194.53 | 3.65 ± 0.08 | 2.37 | Zn 57%, Cu 34% |
| 212.29 | Ag | 217.50 | 207.08 | 3.34 ± 0.11 | 2.04 | Zn 67%, Cu 31% |
| 217.46 | Ag | 223.01 | 211.84 | 3.58 ± 0.14 | 2.14 | Zn 55%, Cu 38% |
| 218.22 | Bu | 223.34 | 213.13 | 3.28 ± 0.10 | 1.95 | Cu 66%, Zn 32% |
| 219.76 | Au | 225.41 | 214.15 | 3.61 ± 0.10 | 2.13 | Zn 60%, Cu 37% |
| 228.88 | Bu | 234.19 | 223.60 | 3.40 ± 0.10 | 1.93 | Zn 57%, Cu 42% |
| 231.71 | Ag | 237.09 | 226.22 | 3.49 ± 0.15 | 1.95 | Zn 65%, Cu 32% |
| 273.35 | Bu | 278.48 | 268.33 | 3.26 ± 0.07 | 1.55 | Si 85%; stretches Zn–Si and Cu–Si |
| 276.26 | Au | 282.14 | 270.47 | 3.74 ± 0.09 | 1.76 | Si 71%, Cu 27%; stretches Cu–Si and Zn–Si |
| 285.88 | Bg | 292.17 | 279.68 | 4.01 ± 0.10 | 1.82 | Si 71%, Cu 24%; stretches Cu–Si and Zn–Si |
| 298.70 | Bg | 305.14 | 292.26 | 4.13 ± 0.13 | 1.80 | Si 81%, Cu 16%; stretches Cu–Si and Zn–Si |
| 303.53 | Ag | 307.72 | 299.20 | 2.73 ± 0.13 | 1.17 | Si 78%, Cu 17%; stretches Zn–Si and Cu–Si |
| 307.61 | Bu | 314.40 | 300.75 | 4.38 ± 0.16 | 1.85 | Si 85%; stretches Cu–Si |
| 308.90 | Au | 315.87 | 302.05 | 4.43 ± 0.11 | 1.86 | Si 90%; stretches Zn–Si and Cu–Si |
| 311.30 | Bu | 316.87 | 305.74 | 3.57 ± 0.11 | 1.49 | Si 73%, Cu 18%; stretches Cu–Si and Zn–Si |
| 319.22 | Ag | 325.64 | 312.68 | 4.15 ± 0.17 | 1.69 | Si 78%; stretches Cu–Si and Zn–Si |
| 329.45 | Ag | 335.82 | 322.81 | 4.17 ± 0.23 | 1.64 | Si 84%; stretches Cu–Si and Zn–Si |
| 334.78 | Bu | 341.87 | 327.63 | 4.57 ± 0.16 | 1.77 | Si 81%; stretches Cu–Si and Zn–Si |
| 344.71 | Ag | 351.10 | 338.13 | 4.16 ± 0.19 | 1.57 | Si 89%; stretches Cu–Si |

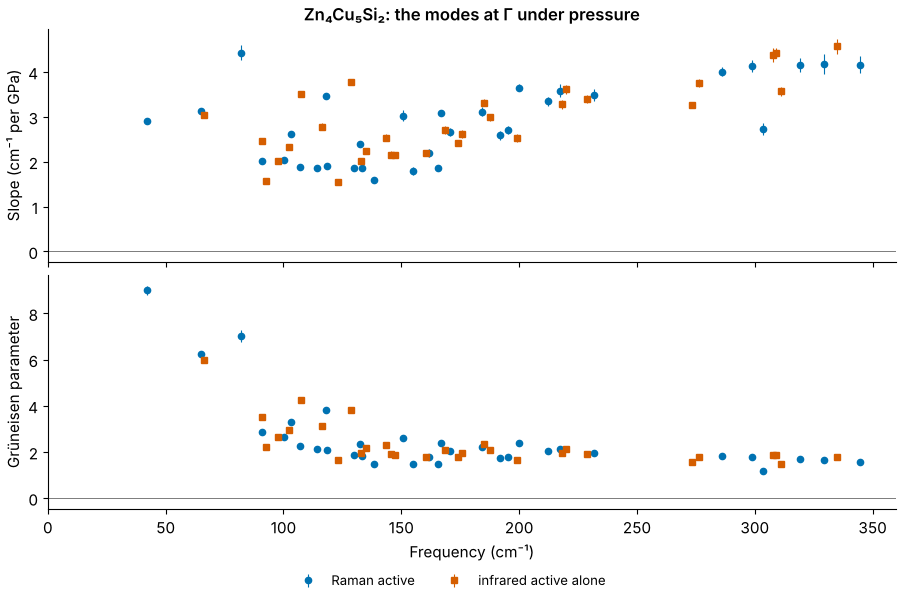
The slope with pressure (top) and the Grüneisen parameter (bottom) of each mode at Γ of polymorph F1 of Zn4Cu5Si2. An error bar is half the difference between the slopes from squeezing and from stretching.

The error bars are numerical, and rounded up. They leave out the functional's own error, which is usually the larger, and all effects of temperature.

```
Our DFT code, r²SCAN+rVV10, the stress and forces of a strained cell: 22 atoms (P2/m at rest), 7×7×5 k-points, 500 eV, 8 s (median of 12 runs) on one NVIDIA H100 GPU
Our DFT code, r²SCAN+rVV10, the forces in the squeezed cell: 22 atoms (P2/m at rest), 6×6×4 k-points, 500 eV, 4 s (median of 40 runs) on one NVIDIA H100 GPU
Our DFT code, r²SCAN+rVV10, the forces in the stretched cell: 22 atoms (P2/m at rest), 6×6×4 k-points, 500 eV, 5 s (median of 40 runs) on one NVIDIA H100 GPU
```

## Valence photoemission of Zn4Cu5Si2, polymorph F1

An X-ray ejects a valence electron from close to a nucleus, where its orbital is much as in the free atom. So the spectrum is the density of filled states, with each element's s, p, d and f parts weighted by that atomic shell's cross-section: I(E) = Σ (σ/s) × D(E), with s the share that is explained below. The weights fall at different rates as the photons harden, so two photon energies tell the orbitals apart.

The states are from r²SCAN, at a cutoff of 500 eV, on the structure that r²SCAN+rVV10 relaxed, and are repeated in LAK, a meta-GGA of another design, for an error bar. Their energies are Kohn–Sham levels, which put localised bands at too small a binding energy. Spin–orbit splitting, satellites, lifetimes and the angle of emission are left out. Spectra are broadened to 0.6 eV at half height.

A cross-section is for a whole electron, while D(E) counts only the part of each state that lies inside the atoms' spheres. So each cross-section is divided by the share of the free atom's orbital that lies inside the same sphere. That is rough where the share is small, as for a cation's empty outer shells.

Nothing bound by more than 34 eV is shown.

Ordering of polymorph F1: F1-1, P2/m, 22 atoms, standing for orderings with 100% of the polymorph's weight at 300 K. Taken as metals: Zn4Cu5Si2, Zn8Cu5, Cu4Si.

For reference, Zn8Cu5, Cu4Si and Si are relaxed in the same way and put through the same calculation. They made up the lowest mixture of competing phases at 0 K in the learned potential of the structure search. DFT may favour another mixture, so a sample that split could hold other phases, with other spectra.

The cross-sections are calculated for free atoms in their ground configurations, in the Hartree–Fock–Slater model, without relativity. For each electron of a shell l they are σ = (4π²αω/3)[l R(l − 1)² + (l + 1) R(l + 1)²]/(2l + 1), with R the radial dipole integral to the continuum. Each orbital is given the cross-section of the element's outermost shell of that kind. Where the filled s or p shell beneath is in the valence too, states within 6 eV of that deep band's peak are given the deep shell's cross-section instead. A d or f part with no such shell in the valence is mostly the neighbours' tails, and gets no weight.

| Shell | Level in the free atom (eV) | Barns per electron at 1.5 keV | Barns per electron at 6 keV | Radius set for the sphere (Å) | Share inside it |
| --- | --- | --- | --- | --- | --- |
| Si 3s | -13.6 | 538 | 16.4 | 1.11 | 0.571 |
| Si 3p | -6.5 | 92.5 | 0.771 | 1.11 | 0.358 |
| Cu 4s | -6.9 | 288 | 15.4 | 1.32 | 0.382 |
| Cu 4p | -3.4 | 62.2 | 1.28 | 1.32 | 0.0978 |
| Cu 3d | -10.2 | 784 | 3.57 | 1.32 | 0.975 |
| Zn 4s | -8.4 | 408 | 22.3 | 1.22 | 0.432 |
| Zn 4p | -3.8 | 107 | 2.31 | 1.22 | 0.129 |
| Zn 3d | -17.1 | 1080 | 5.15 | 1.22 | 0.985 |

### Zn4Cu5Si2, polymorph F1, ordering F1-1

In r²SCAN, on a 7×7×5 mesh, the Fermi level is at 7.4764 eV. The settings and the last cycles are below, and then, as a sample of VASP's projections, those of the highest filled band at the first k-point. The atoms are 4 Si, 10 Cu, 8 Zn, in that order.

```
ENCUT = 500
ISMEAR = 0
SIGMA = 0.1
METAGGA = R2SCAN
LORBIT = 1
RWIGS = 1.11 1.32 1.22

       N       E                     dE             d eps       ncg     rms          rms(c)
DAV:   8    -0.215888930533E+03   -0.14223E-03   -0.15845E-03 29712   0.500E-01    0.111E-01
DAV:   9    -0.215888942439E+03   -0.11906E-04   -0.13644E-04 19840   0.192E-01
   1 F= -.21588894E+03 E0= -.21587798E+03  d E =-.219311E-01

band   112 # energy    7.34875689 # occ.  1.92891605
ion      s     py     pz     px    dxy    dyz    dz2    dxz  x2-y2  fy3x2   fxyz   fyz2    fz3   fxz2   fzx2    fx3    tot
    1  0.018  0.000  0.002  0.001  0.000  0.000  0.004  0.000  0.000  0.000  0.000  0.000  0.000  0.000  0.000  0.000  0.024
    2  0.021  0.000  0.004  0.001  0.000  0.000  0.004  0.000  0.000  0.000  0.000  0.000  0.000  0.000  0.000  0.000  0.029
    3  0.021  0.000  0.004  0.001  0.000  0.000  0.004  0.000  0.000  0.000  0.000  0.000  0.000  0.000  0.000  0.000  0.029
    4  0.018  0.000  0.002  0.001  0.000  0.000  0.004  0.000  0.000  0.000  0.000  0.000  0.000  0.000  0.000  0.000  0.024
    5  0.001  0.000  0.005  0.000  0.015  0.000  0.003  0.000  0.000  0.000  0.000  0.000  0.000  0.000  0.000  0.000  0.025
    6  0.000  0.000  0.005  0.000  0.110  0.001  0.000  0.000  0.000  0.000  0.000  0.000  0.000  0.000  0.000  0.000  0.116
    7  0.001  0.000  0.005  0.000  0.015  0.000  0.003  0.000  0.000  0.000  0.000  0.000  0.000  0.000  0.000  0.000  0.025
    8  0.000  0.001  0.002  0.000  0.007  0.001  0.005  0.000  0.000  0.000  0.000  0.000  0.000  0.000  0.000  0.000  0.017
    9  0.000  0.001  0.002  0.000  0.007  0.001  0.005  0.000  0.000  0.000  0.000  0.000  0.000  0.000  0.000  0.000  0.017
   10  0.000  0.001  0.002  0.000  0.007  0.001  0.005  0.000  0.000  0.000  0.000  0.000  0.000  0.000  0.000  0.000  0.017
   11  0.001  0.000  0.005  0.000  0.015  0.000  0.003  0.000  0.000  0.000  0.000  0.000  0.000  0.000  0.000  0.000  0.025
   12  0.000  0.001  0.002  0.000  0.007  0.001  0.005  0.000  0.000  0.000  0.000  0.000  0.000  0.000  0.000  0.000  0.017
   13  0.001  0.000  0.005  0.000  0.015  0.000  0.003  0.000  0.000  0.000  0.000  0.000  0.000  0.000  0.000  0.000  0.025
   14  0.000  0.000  0.005  0.000  0.110  0.001  0.000  0.000  0.000  0.000  0.000  0.000  0.000  0.000  0.000  0.000  0.116
   15  0.059  0.000  0.001  0.001  0.000  0.000  0.001  0.001  0.000  0.000  0.000  0.000  0.000  0.000  0.000  0.000  0.063
   16  0.044  0.000  0.003  0.001  0.000  0.000  0.001  0.000  0.000  0.000  0.000  0.000  0.000  0.000  0.000  0.000  0.049
   17  0.059  0.000  0.001  0.001  0.000  0.000  0.001  0.001  0.000  0.000  0.000  0.000  0.000  0.000  0.000  0.000  0.063
   18  0.044  0.000  0.003  0.001  0.000  0.000  0.001  0.000  0.000  0.000  0.000  0.000  0.000  0.000  0.000  0.000  0.049
   19  0.000  0.000  0.004  0.000  0.000  0.000  0.000  0.001  0.000  0.000  0.000  0.000  0.000  0.000  0.000  0.000  0.006
   20  0.000  0.000  0.003  0.000  0.000  0.000  0.000  0.000  0.000  0.000  0.000  0.000  0.000  0.000  0.000  0.000  0.004
   21  0.000  0.000  0.004  0.000  0.000  0.000  0.000  0.001  0.000  0.000  0.000  0.000  0.000  0.000  0.000  0.000  0.006
   22  0.000  0.000  0.003  0.000  0.000  0.000  0.000  0.000  0.000  0.000  0.000  0.000  0.000  0.000  0.000  0.000  0.004
tot    0.289  0.004  0.067  0.009  0.307  0.007  0.052  0.007  0.003  0.000  0.002  0.000  0.002  0.000  0.000  0.000  0.748
```

In LAK, on a 7×7×5 mesh, the Fermi level is at 7.7847 eV. The settings and the last cycles are below, and then, as a sample of VASP's projections, those of the highest filled band at the first k-point. The atoms are 4 Si, 10 Cu, 8 Zn, in that order.

```
ENCUT = 500
ISMEAR = 0
SIGMA = 0.1
METAGGA = LAK
LORBIT = 1
RWIGS = 1.11 1.32 1.22

       N       E                     dE             d eps       ncg     rms          rms(c)
DAV:   9     0.213978545598E+03    0.19723E-04   -0.22746E-04 26400   0.187E-01    0.485E-02
DAV:  10     0.213978535508E+03   -0.10089E-04   -0.56493E-05 15408   0.142E-01
   1 F= 0.21397854E+03 E0= 0.21398919E+03  d E =-.213015E-01

band   112 # energy    7.76744561 # occ.  1.19287724
ion      s     py     pz     px    dxy    dyz    dz2    dxz  x2-y2  fy3x2   fxyz   fyz2    fz3   fxz2   fzx2    fx3    tot
    1  0.017  0.000  0.002  0.000  0.000  0.000  0.004  0.000  0.000  0.000  0.000  0.000  0.000  0.000  0.000  0.000  0.024
    2  0.020  0.000  0.004  0.000  0.000  0.000  0.004  0.000  0.000  0.000  0.000  0.000  0.000  0.000  0.000  0.000  0.028
    3  0.020  0.000  0.004  0.000  0.000  0.000  0.004  0.000  0.000  0.000  0.000  0.000  0.000  0.000  0.000  0.000  0.028
    4  0.017  0.000  0.002  0.000  0.000  0.000  0.004  0.000  0.000  0.000  0.000  0.000  0.000  0.000  0.000  0.000  0.024
    5  0.001  0.000  0.005  0.000  0.014  0.000  0.003  0.000  0.000  0.000  0.000  0.000  0.000  0.000  0.000  0.000  0.024
    6  0.000  0.000  0.005  0.000  0.113  0.000  0.000  0.000  0.000  0.000  0.000  0.000  0.000  0.000  0.000  0.000  0.118
    7  0.001  0.000  0.005  0.000  0.014  0.000  0.003  0.000  0.000  0.000  0.000  0.000  0.000  0.000  0.000  0.000  0.024
    8  0.000  0.001  0.002  0.000  0.007  0.001  0.006  0.000  0.000  0.000  0.000  0.000  0.000  0.000  0.000  0.000  0.017
    9  0.000  0.001  0.002  0.000  0.007  0.001  0.006  0.000  0.000  0.000  0.000  0.000  0.000  0.000  0.000  0.000  0.017
   10  0.000  0.001  0.002  0.000  0.007  0.001  0.006  0.000  0.000  0.000  0.000  0.000  0.000  0.000  0.000  0.000  0.017
   11  0.001  0.000  0.005  0.000  0.014  0.000  0.003  0.000  0.000  0.000  0.000  0.000  0.000  0.000  0.000  0.000  0.024
   12  0.000  0.001  0.002  0.000  0.007  0.001  0.006  0.000  0.000  0.000  0.000  0.000  0.000  0.000  0.000  0.000  0.017
   13  0.001  0.000  0.005  0.000  0.014  0.000  0.003  0.000  0.000  0.000  0.000  0.000  0.000  0.000  0.000  0.000  0.024
   14  0.000  0.000  0.005  0.000  0.113  0.000  0.000  0.000  0.000  0.000  0.000  0.000  0.000  0.000  0.000  0.000  0.118
   15  0.056  0.000  0.001  0.001  0.000  0.000  0.001  0.000  0.000  0.000  0.000  0.000  0.000  0.000  0.000  0.000  0.060
   16  0.044  0.000  0.003  0.001  0.000  0.000  0.001  0.000  0.000  0.000  0.000  0.000  0.000  0.000  0.000  0.000  0.049
   17  0.056  0.000  0.001  0.001  0.000  0.000  0.001  0.000  0.000  0.000  0.000  0.000  0.000  0.000  0.000  0.000  0.060
   18  0.044  0.000  0.003  0.001  0.000  0.000  0.001  0.000  0.000  0.000  0.000  0.000  0.000  0.000  0.000  0.000  0.049
   19  0.000  0.000  0.004  0.000  0.000  0.000  0.000  0.001  0.000  0.000  0.000  0.000  0.000  0.000  0.000  0.000  0.006
   20  0.000  0.000  0.004  0.000  0.000  0.000  0.000  0.000  0.000  0.000  0.000  0.000  0.000  0.000  0.000  0.000  0.005
   21  0.000  0.000  0.004  0.000  0.000  0.000  0.000  0.001  0.000  0.000  0.000  0.000  0.000  0.000  0.000  0.000  0.006
   22  0.000  0.000  0.004  0.000  0.000  0.000  0.000  0.000  0.000  0.000  0.000  0.000  0.000  0.000  0.000  0.000  0.005
tot    0.281  0.002  0.072  0.007  0.308  0.004  0.055  0.006  0.003  0.000  0.002  0.000  0.002  0.000  0.000  0.000  0.742
```

The filled states of r²SCAN, per eV and atom, summed from VASP's projections with a Gaussian of standard deviation 0.15 eV, and the two spectra in barns per eV and atom, are below. Rows with next to no filled states are left out.

| Binding energy (eV) | Si s | Si p | Si d | Cu s | Cu p | Cu d | Zn s | Zn p | Zn d | At 1.5 keV | At 6 keV |
| --- | --- | --- | --- | --- | --- | --- | --- | --- | --- | --- | --- |
| -0.4 | 0.000 | 0.000 | 0.000 | 0.000 | 0.000 | 0.000 | 0.000 | 0.000 | 0.000 | 6.66 | 0.111 |
| -0.2 | 0.000 | 0.002 | 0.000 | 0.001 | 0.003 | 0.006 | 0.001 | 0.002 | 0.001 | 23.3 | 0.383 |
| 0.0 | 0.002 | 0.010 | 0.001 | 0.004 | 0.013 | 0.027 | 0.004 | 0.008 | 0.004 | 51.5 | 0.835 |
| 0.2 | 0.003 | 0.016 | 0.001 | 0.006 | 0.023 | 0.047 | 0.006 | 0.014 | 0.007 | 79.8 | 1.27 |
| 0.4 | 0.003 | 0.017 | 0.002 | 0.007 | 0.025 | 0.055 | 0.006 | 0.015 | 0.008 | 100 | 1.56 |
| 0.6 | 0.004 | 0.019 | 0.002 | 0.008 | 0.027 | 0.066 | 0.007 | 0.017 | 0.009 | 115 | 1.76 |
| 0.8 | 0.004 | 0.020 | 0.002 | 0.010 | 0.029 | 0.077 | 0.007 | 0.018 | 0.010 | 128 | 1.92 |
| 1.0 | 0.003 | 0.020 | 0.002 | 0.010 | 0.030 | 0.084 | 0.007 | 0.019 | 0.010 | 141 | 2.06 |
| 1.2 | 0.004 | 0.021 | 0.002 | 0.011 | 0.035 | 0.104 | 0.008 | 0.021 | 0.012 | 154 | 2.19 |
| 1.4 | 0.003 | 0.020 | 0.002 | 0.011 | 0.032 | 0.109 | 0.007 | 0.019 | 0.010 | 168 | 2.31 |
| 1.6 | 0.004 | 0.020 | 0.002 | 0.014 | 0.031 | 0.134 | 0.008 | 0.020 | 0.011 | 189 | 2.5 |
| 1.8 | 0.005 | 0.022 | 0.002 | 0.017 | 0.034 | 0.170 | 0.009 | 0.022 | 0.013 | 217 | 2.74 |
| 2.0 | 0.004 | 0.021 | 0.002 | 0.019 | 0.032 | 0.199 | 0.008 | 0.021 | 0.012 | 247 | 2.92 |
| 2.2 | 0.004 | 0.020 | 0.001 | 0.020 | 0.030 | 0.244 | 0.007 | 0.021 | 0.012 | 280 | 3.05 |
| 2.4 | 0.004 | 0.020 | 0.001 | 0.021 | 0.029 | 0.305 | 0.007 | 0.021 | 0.013 | 310 | 3.11 |
| 2.6 | 0.004 | 0.018 | 0.001 | 0.017 | 0.025 | 0.317 | 0.006 | 0.018 | 0.012 | 336 | 3.05 |
| 2.8 | 0.003 | 0.014 | 0.001 | 0.012 | 0.023 | 0.336 | 0.005 | 0.014 | 0.012 | 412 | 3.17 |
| 3.0 | 0.003 | 0.011 | 0.001 | 0.009 | 0.022 | 0.522 | 0.005 | 0.013 | 0.015 | 645 | 4.07 |
| 3.2 | 0.003 | 0.010 | 0.001 | 0.009 | 0.022 | 1.136 | 0.005 | 0.013 | 0.025 | 1100 | 6.07 |
| 3.4 | 0.002 | 0.010 | 0.003 | 0.009 | 0.023 | 2.179 | 0.004 | 0.015 | 0.044 | 1620 | 8.44 |
| 3.6 | 0.002 | 0.012 | 0.004 | 0.008 | 0.026 | 2.525 | 0.004 | 0.019 | 0.050 | 1910 | 9.8 |
| 3.8 | 0.002 | 0.013 | 0.004 | 0.008 | 0.029 | 2.260 | 0.004 | 0.024 | 0.045 | 1880 | 9.78 |
| 4.0 | 0.001 | 0.014 | 0.004 | 0.009 | 0.030 | 1.970 | 0.003 | 0.028 | 0.046 | 1730 | 9.17 |
| 4.2 | 0.001 | 0.016 | 0.004 | 0.011 | 0.031 | 1.809 | 0.004 | 0.032 | 0.056 | 1560 | 8.59 |
| 4.4 | 0.001 | 0.021 | 0.004 | 0.015 | 0.030 | 1.612 | 0.007 | 0.033 | 0.061 | 1370 | 7.95 |
| 4.6 | 0.002 | 0.026 | 0.004 | 0.018 | 0.029 | 1.241 | 0.010 | 0.032 | 0.056 | 1120 | 7.03 |
| 4.8 | 0.002 | 0.032 | 0.003 | 0.019 | 0.027 | 0.818 | 0.013 | 0.028 | 0.050 | 861 | 6.04 |
| 5.0 | 0.002 | 0.042 | 0.002 | 0.020 | 0.029 | 0.618 | 0.017 | 0.028 | 0.052 | 662 | 5.32 |
| 5.2 | 0.002 | 0.041 | 0.002 | 0.021 | 0.029 | 0.473 | 0.021 | 0.025 | 0.051 | 512 | 4.79 |
| 5.4 | 0.003 | 0.027 | 0.001 | 0.021 | 0.025 | 0.272 | 0.025 | 0.019 | 0.046 | 383 | 4.3 |
| 5.6 | 0.003 | 0.018 | 0.001 | 0.018 | 0.021 | 0.180 | 0.029 | 0.015 | 0.042 | 291 | 3.91 |
| 5.8 | 0.005 | 0.014 | 0.001 | 0.016 | 0.018 | 0.141 | 0.031 | 0.012 | 0.039 | 245 | 3.75 |
| 6.0 | 0.008 | 0.014 | 0.001 | 0.016 | 0.018 | 0.126 | 0.034 | 0.011 | 0.045 | 231 | 3.81 |
| 6.2 | 0.010 | 0.016 | 0.001 | 0.017 | 0.020 | 0.110 | 0.036 | 0.010 | 0.057 | 229 | 3.95 |
| 6.4 | 0.012 | 0.016 | 0.001 | 0.019 | 0.022 | 0.086 | 0.036 | 0.010 | 0.069 | 225 | 3.99 |
| 6.6 | 0.011 | 0.016 | 0.001 | 0.020 | 0.020 | 0.063 | 0.032 | 0.009 | 0.077 | 218 | 3.85 |
| 6.8 | 0.010 | 0.013 | 0.000 | 0.021 | 0.017 | 0.044 | 0.026 | 0.009 | 0.088 | 220 | 3.68 |
| 7.0 | 0.010 | 0.012 | 0.000 | 0.022 | 0.016 | 0.033 | 0.024 | 0.009 | 0.117 | 259 | 3.69 |
| 7.2 | 0.010 | 0.009 | 0.000 | 0.021 | 0.014 | 0.024 | 0.021 | 0.008 | 0.189 | 400 | 4.18 |
| 7.4 | 0.009 | 0.007 | 0.000 | 0.019 | 0.012 | 0.020 | 0.019 | 0.008 | 0.415 | 798 | 5.86 |
| 7.6 | 0.008 | 0.006 | 0.000 | 0.015 | 0.013 | 0.028 | 0.016 | 0.007 | 1.126 | 1630 | 9.65 |
| 7.8 | 0.006 | 0.007 | 0.001 | 0.013 | 0.018 | 0.052 | 0.016 | 0.007 | 2.564 | 2800 | 15.2 |
| 8.0 | 0.004 | 0.011 | 0.001 | 0.016 | 0.027 | 0.077 | 0.017 | 0.008 | 3.850 | 3730 | 20 |
| 8.2 | 0.003 | 0.019 | 0.001 | 0.032 | 0.033 | 0.085 | 0.021 | 0.009 | 4.016 | 3750 | 20.7 |
| 8.4 | 0.003 | 0.020 | 0.001 | 0.054 | 0.026 | 0.066 | 0.028 | 0.009 | 2.531 | 2800 | 16.7 |
| 8.6 | 0.004 | 0.015 | 0.000 | 0.053 | 0.016 | 0.033 | 0.028 | 0.006 | 0.970 | 1560 | 10.9 |
| 8.8 | 0.006 | 0.010 | 0.000 | 0.038 | 0.012 | 0.014 | 0.031 | 0.004 | 0.282 | 689 | 6.46 |
| 9.0 | 0.008 | 0.007 | 0.000 | 0.029 | 0.011 | 0.008 | 0.031 | 0.004 | 0.111 | 285 | 3.98 |
| 9.2 | 0.006 | 0.004 | 0.000 | 0.017 | 0.007 | 0.004 | 0.020 | 0.002 | 0.047 | 126 | 2.42 |
| 9.4 | 0.002 | 0.001 | 0.000 | 0.007 | 0.003 | 0.001 | 0.009 | 0.001 | 0.013 | 55.4 | 1.31 |
| 9.6 | 0.001 | 0.000 | 0.000 | 0.003 | 0.001 | 0.000 | 0.004 | 0.000 | 0.003 | 29 | 0.748 |
| 9.8 | 0.007 | 0.000 | 0.000 | 0.002 | 0.002 | 0.001 | 0.002 | 0.000 | 0.006 | 36.1 | 0.845 |
| 10.0 | 0.030 | 0.000 | 0.000 | 0.004 | 0.008 | 0.005 | 0.002 | 0.002 | 0.021 | 65.7 | 1.53 |
| 10.2 | 0.049 | 0.001 | 0.000 | 0.012 | 0.013 | 0.008 | 0.004 | 0.004 | 0.027 | 97.5 | 2.44 |
| 10.4 | 0.061 | 0.001 | 0.000 | 0.024 | 0.015 | 0.009 | 0.008 | 0.006 | 0.022 | 115 | 3.15 |
| 10.6 | 0.058 | 0.001 | 0.000 | 0.027 | 0.013 | 0.008 | 0.010 | 0.006 | 0.016 | 111 | 3.32 |
| 10.8 | 0.041 | 0.001 | 0.000 | 0.024 | 0.009 | 0.005 | 0.010 | 0.004 | 0.009 | 96 | 3.09 |
| 11.0 | 0.037 | 0.001 | 0.000 | 0.025 | 0.008 | 0.004 | 0.012 | 0.004 | 0.006 | 80.6 | 2.78 |
| 11.2 | 0.029 | 0.001 | 0.000 | 0.022 | 0.006 | 0.002 | 0.011 | 0.003 | 0.004 | 66.4 | 2.42 |
| 11.4 | 0.021 | 0.001 | 0.000 | 0.018 | 0.004 | 0.001 | 0.009 | 0.002 | 0.002 | 53.4 | 2.03 |
| 11.6 | 0.018 | 0.001 | 0.000 | 0.017 | 0.003 | 0.001 | 0.009 | 0.001 | 0.001 | 43.7 | 1.72 |
| 11.8 | 0.015 | 0.000 | 0.000 | 0.014 | 0.002 | 0.001 | 0.007 | 0.001 | 0.001 | 36.5 | 1.47 |
| 12.0 | 0.013 | 0.000 | 0.000 | 0.012 | 0.001 | 0.000 | 0.006 | 0.001 | 0.000 | 31.2 | 1.29 |
| 12.2 | 0.013 | 0.000 | 0.000 | 0.012 | 0.001 | 0.000 | 0.007 | 0.000 | 0.000 | 26.7 | 1.12 |
| 12.4 | 0.009 | 0.000 | 0.000 | 0.010 | 0.001 | 0.000 | 0.005 | 0.000 | 0.000 | 20.2 | 0.859 |
| 12.6 | 0.004 | 0.000 | 0.000 | 0.005 | 0.000 | 0.000 | 0.003 | 0.000 | 0.000 | 11.6 | 0.5 |
| 12.8 | 0.001 | 0.000 | 0.000 | 0.001 | 0.000 | 0.000 | 0.000 | 0.000 | 0.000 | 4.63 | 0.201 |

The peaks at 1.5 keV are below. A peak's place in LAK is the energy that has the same share of the electrons above it.

| Phase | Binding energy (eV) | In LAK (eV) | Height (b/eV per atom) | Made of |
| --- | --- | --- | --- | --- |
| F1-1 | 3.7 ± <0.1 | 3.7 | 1930 | Cu d 95% |
| F1-1 | 8.1 ± <0.1 | 8.1 | 3880 | Zn d 97% |

### Zn8Cu5, a competing phase

In r²SCAN, on a 6×6×6 mesh, the Fermi level is at 6.6859 eV. The settings and the last cycles are below, and then, as a sample of VASP's projections, those of the highest filled band at the first k-point. The atoms are 10 Cu, 16 Zn, in that order.

```
ENCUT = 500
ISMEAR = 0
SIGMA = 0.1
METAGGA = R2SCAN
LORBIT = 1
RWIGS = 1.32 1.22

       N       E                     dE             d eps       ncg     rms          rms(c)
DAV:  11    -0.254119374819E+03    0.42505E-04   -0.39819E-05  3248   0.931E-02    0.161E-02
DAV:  12    -0.254119353975E+03    0.20844E-04   -0.56330E-05  3856   0.149E-01
   1 F= -.25411935E+03 E0= -.25410566E+03  d E =-.273842E-01

band   149 # energy    5.57361023 # occ.  2.00000000
ion      s     py     pz     px    dxy    dyz    dz2    dxz  x2-y2  fy3x2   fxyz   fyz2    fz3   fxz2   fzx2    fx3    tot
    1  0.013  0.002  0.002  0.002  0.004  0.004  0.000  0.004  0.000  0.000  0.000  0.000  0.000  0.000  0.000  0.000  0.033
    2  0.002  0.003  0.003  0.002  0.000  0.000  0.012  0.001  0.031  0.000  0.000  0.000  0.000  0.000  0.000  0.000  0.054
    3  0.001  0.002  0.003  0.002  0.001  0.000  0.044  0.000  0.000  0.000  0.000  0.000  0.000  0.000  0.000  0.000  0.054
    4  0.002  0.002  0.003  0.003  0.000  0.001  0.012  0.000  0.031  0.000  0.000  0.000  0.000  0.000  0.000  0.000  0.054
    5  0.002  0.006  0.000  0.006  0.001  0.001  0.024  0.001  0.000  0.000  0.000  0.000  0.000  0.000  0.000  0.000  0.041
    6  0.002  0.007  0.007  0.000  0.001  0.001  0.005  0.001  0.016  0.000  0.000  0.000  0.000  0.000  0.000  0.000  0.039
    7  0.002  0.004  0.005  0.000  0.001  0.001  0.005  0.001  0.016  0.000  0.000  0.000  0.000  0.000  0.000  0.000  0.036
    8  0.002  0.005  0.000  0.005  0.001  0.001  0.024  0.001  0.000  0.000  0.000  0.000  0.000  0.000  0.000  0.000  0.039
    9  0.002  0.000  0.005  0.004  0.001  0.001  0.005  0.001  0.016  0.000  0.000  0.000  0.000  0.000  0.000  0.000  0.036
   10  0.002  0.000  0.007  0.007  0.001  0.001  0.005  0.001  0.016  0.000  0.000  0.000  0.000  0.000  0.000  0.000  0.039
   11  0.024  0.001  0.001  0.001  0.000  0.000  0.000  0.000  0.000  0.000  0.000  0.000  0.000  0.000  0.000  0.000  0.029
   12  0.002  0.000  0.000  0.000  0.001  0.000  0.009  0.000  0.000  0.000  0.000  0.000  0.000  0.000  0.000  0.000  0.013
   13  0.003  0.000  0.000  0.000  0.000  0.000  0.002  0.001  0.006  0.000  0.000  0.000  0.000  0.000  0.000  0.000  0.013
   14  0.003  0.000  0.000  0.000  0.000  0.001  0.002  0.000  0.006  0.000  0.000  0.000  0.000  0.000  0.000  0.000  0.013
   15  0.007  0.003  0.003  0.006  0.000  0.000  0.001  0.000  0.002  0.000  0.000  0.000  0.000  0.000  0.000  0.000  0.024
   16  0.000  0.002  0.002  0.004  0.000  0.000  0.003  0.000  0.000  0.000  0.000  0.000  0.000  0.000  0.000  0.000  0.011
   17  0.000  0.002  0.002  0.003  0.000  0.000  0.001  0.000  0.001  0.000  0.000  0.000  0.000  0.000  0.000  0.000  0.011
   18  0.000  0.004  0.002  0.002  0.000  0.000  0.003  0.000  0.000  0.000  0.000  0.000  0.000  0.000  0.000  0.000  0.011
   19  0.013  0.002  0.003  0.003  0.000  0.000  0.000  0.000  0.000  0.000  0.000  0.000  0.000  0.000  0.000  0.000  0.021
   20  0.012  0.003  0.002  0.003  0.000  0.000  0.000  0.000  0.000  0.000  0.000  0.000  0.000  0.000  0.000  0.000  0.021
   21  0.000  0.002  0.004  0.002  0.000  0.000  0.000  0.000  0.002  0.000  0.000  0.000  0.000  0.000  0.000  0.000  0.011
   22  0.000  0.002  0.004  0.002  0.000  0.000  0.000  0.000  0.002  0.000  0.000  0.000  0.000  0.000  0.000  0.000  0.011
   23  0.000  0.003  0.002  0.002  0.000  0.000  0.001  0.000  0.001  0.000  0.000  0.000  0.000  0.000  0.000  0.000  0.011
   24  0.007  0.006  0.003  0.003  0.000  0.000  0.001  0.000  0.002  0.000  0.000  0.000  0.000  0.000  0.000  0.000  0.024
   25  0.006  0.003  0.007  0.003  0.000  0.000  0.003  0.000  0.000  0.000  0.000  0.000  0.000  0.000  0.000  0.000  0.023
   26  0.013  0.003  0.003  0.002  0.000  0.000  0.000  0.000  0.000  0.000  0.000  0.000  0.000  0.000  0.000  0.000  0.021
tot    0.121  0.068  0.076  0.068  0.014  0.014  0.164  0.014  0.151  0.001  0.000  0.000  0.001  0.000  0.000  0.001  0.695
```

In LAK, on a 6×6×6 mesh, the Fermi level is at 7.0440 eV. The settings and the last cycles are below, and then, as a sample of VASP's projections, those of the highest filled band at the first k-point. The atoms are 10 Cu, 16 Zn, in that order.

```
ENCUT = 500
ISMEAR = 0
SIGMA = 0.1
METAGGA = LAK
LORBIT = 1
RWIGS = 1.32 1.22

       N       E                     dE             d eps       ncg     rms          rms(c)
DAV:  13     0.346633812621E+03   -0.54125E-04   -0.28463E-05  3184   0.537E-02    0.542E-03
DAV:  14     0.346633808961E+03   -0.36593E-05   -0.14222E-05  3176   0.579E-02
   1 F= 0.34663381E+03 E0= 0.34664691E+03  d E =-.261950E-01

band   149 # energy    5.94476610 # occ.  2.00000000
ion      s     py     pz     px    dxy    dyz    dz2    dxz  x2-y2  fy3x2   fxyz   fyz2    fz3   fxz2   fzx2    fx3    tot
    1  0.000  0.004  0.000  0.004  0.000  0.000  0.000  0.000  0.049  0.000  0.000  0.000  0.000  0.000  0.000  0.000  0.057
    2  0.008  0.003  0.000  0.003  0.004  0.003  0.016  0.003  0.000  0.000  0.000  0.000  0.000  0.000  0.000  0.000  0.042
    3  0.000  0.004  0.000  0.004  0.000  0.000  0.000  0.000  0.049  0.000  0.000  0.000  0.000  0.000  0.000  0.000  0.057
    4  0.008  0.003  0.000  0.003  0.004  0.003  0.016  0.003  0.000  0.000  0.000  0.000  0.000  0.000  0.000  0.000  0.042
    5  0.000  0.007  0.000  0.007  0.000  0.002  0.000  0.002  0.000  0.000  0.000  0.000  0.000  0.000  0.000  0.000  0.019
    6  0.003  0.009  0.000  0.000  0.001  0.001  0.008  0.000  0.025  0.000  0.000  0.000  0.000  0.000  0.000  0.000  0.048
    7  0.003  0.009  0.000  0.000  0.001  0.001  0.008  0.000  0.025  0.000  0.000  0.000  0.000  0.000  0.000  0.000  0.048
    8  0.000  0.010  0.000  0.010  0.000  0.001  0.000  0.001  0.000  0.000  0.000  0.000  0.000  0.000  0.000  0.000  0.022
    9  0.003  0.000  0.000  0.009  0.001  0.000  0.008  0.001  0.025  0.000  0.000  0.000  0.000  0.000  0.000  0.000  0.048
   10  0.003  0.000  0.000  0.009  0.001  0.000  0.008  0.001  0.025  0.000  0.000  0.000  0.000  0.000  0.000  0.000  0.048
   11  0.000  0.000  0.000  0.000  0.000  0.001  0.000  0.001  0.010  0.000  0.000  0.000  0.000  0.000  0.000  0.000  0.011
   12  0.000  0.000  0.000  0.000  0.000  0.001  0.000  0.001  0.010  0.000  0.000  0.000  0.000  0.000  0.000  0.000  0.011
   13  0.015  0.001  0.000  0.001  0.001  0.000  0.003  0.000  0.000  0.000  0.000  0.000  0.000  0.000  0.000  0.000  0.022
   14  0.015  0.001  0.000  0.001  0.001  0.000  0.003  0.000  0.000  0.000  0.000  0.000  0.000  0.000  0.000  0.000  0.022
   15  0.006  0.004  0.000  0.004  0.000  0.000  0.001  0.000  0.000  0.000  0.000  0.000  0.000  0.000  0.000  0.000  0.014
   16  0.002  0.004  0.000  0.008  0.000  0.000  0.000  0.000  0.003  0.000  0.000  0.000  0.000  0.000  0.000  0.000  0.017
   17  0.006  0.004  0.000  0.004  0.000  0.000  0.001  0.000  0.000  0.000  0.000  0.000  0.000  0.000  0.000  0.000  0.014
   18  0.002  0.008  0.000  0.004  0.000  0.000  0.000  0.000  0.003  0.000  0.000  0.000  0.000  0.000  0.000  0.000  0.017
   19  0.002  0.008  0.000  0.004  0.000  0.000  0.000  0.000  0.003  0.000  0.000  0.000  0.000  0.000  0.000  0.000  0.017
   20  0.000  0.003  0.000  0.003  0.000  0.000  0.000  0.000  0.004  0.000  0.000  0.000  0.000  0.000  0.000  0.000  0.010
   21  0.013  0.005  0.001  0.005  0.000  0.000  0.002  0.000  0.000  0.000  0.000  0.000  0.000  0.000  0.000  0.000  0.026
   22  0.013  0.005  0.001  0.005  0.000  0.000  0.002  0.000  0.000  0.000  0.000  0.000  0.000  0.000  0.000  0.000  0.026
   23  0.006  0.004  0.000  0.004  0.000  0.000  0.001  0.000  0.000  0.000  0.000  0.000  0.000  0.000  0.000  0.000  0.014
   24  0.006  0.004  0.000  0.004  0.000  0.000  0.001  0.000  0.000  0.000  0.000  0.000  0.000  0.000  0.000  0.000  0.014
   25  0.000  0.003  0.000  0.003  0.000  0.000  0.000  0.000  0.004  0.000  0.000  0.000  0.000  0.000  0.000  0.000  0.010
   26  0.002  0.004  0.000  0.008  0.000  0.000  0.000  0.000  0.003  0.000  0.000  0.000  0.000  0.000  0.000  0.000  0.017
tot    0.112  0.104  0.003  0.104  0.017  0.014  0.079  0.014  0.237  0.001  0.000  0.001  0.000  0.001  0.000  0.001  0.691
```

The filled states of r²SCAN, per eV and atom, summed from VASP's projections with a Gaussian of standard deviation 0.15 eV, and the two spectra in barns per eV and atom, are below. Rows with next to no filled states are left out.

| Binding energy (eV) | Cu s | Cu p | Cu d | Zn s | Zn p | Zn d | At 1.5 keV | At 6 keV |
| --- | --- | --- | --- | --- | --- | --- | --- | --- |
| -0.4 | 0.000 | 0.000 | 0.000 | 0.000 | 0.000 | 0.000 | 5.66 | 0.105 |
| -0.2 | 0.001 | 0.003 | 0.005 | 0.001 | 0.004 | 0.001 | 17.1 | 0.312 |
| 0.0 | 0.002 | 0.009 | 0.015 | 0.004 | 0.013 | 0.004 | 34 | 0.609 |
| 0.2 | 0.001 | 0.013 | 0.017 | 0.004 | 0.017 | 0.006 | 53.9 | 0.949 |
| 0.4 | 0.002 | 0.018 | 0.028 | 0.006 | 0.025 | 0.008 | 83.5 | 1.45 |
| 0.6 | 0.004 | 0.031 | 0.054 | 0.012 | 0.042 | 0.015 | 125 | 2.16 |
| 0.8 | 0.007 | 0.038 | 0.076 | 0.017 | 0.051 | 0.018 | 169 | 2.9 |
| 1.0 | 0.011 | 0.048 | 0.107 | 0.021 | 0.063 | 0.023 | 199 | 3.4 |
| 1.2 | 0.013 | 0.043 | 0.115 | 0.022 | 0.054 | 0.022 | 200 | 3.38 |
| 1.4 | 0.009 | 0.031 | 0.094 | 0.017 | 0.039 | 0.016 | 183 | 3.01 |
| 1.6 | 0.007 | 0.029 | 0.088 | 0.014 | 0.034 | 0.013 | 184 | 2.88 |
| 1.8 | 0.011 | 0.036 | 0.144 | 0.020 | 0.040 | 0.018 | 214 | 3.17 |
| 2.0 | 0.014 | 0.036 | 0.197 | 0.025 | 0.039 | 0.021 | 248 | 3.42 |
| 2.2 | 0.010 | 0.026 | 0.192 | 0.022 | 0.026 | 0.017 | 287 | 3.46 |
| 2.4 | 0.011 | 0.024 | 0.292 | 0.021 | 0.023 | 0.019 | 400 | 3.8 |
| 2.6 | 0.012 | 0.022 | 0.554 | 0.019 | 0.022 | 0.022 | 668 | 4.89 |
| 2.8 | 0.013 | 0.019 | 1.262 | 0.015 | 0.021 | 0.032 | 1070 | 6.58 |
| 3.0 | 0.014 | 0.019 | 1.873 | 0.012 | 0.023 | 0.045 | 1410 | 8.05 |
| 3.2 | 0.014 | 0.017 | 1.838 | 0.008 | 0.026 | 0.056 | 1580 | 8.75 |
| 3.4 | 0.015 | 0.024 | 1.895 | 0.008 | 0.034 | 0.069 | 1610 | 8.99 |
| 3.6 | 0.012 | 0.031 | 1.776 | 0.009 | 0.039 | 0.069 | 1600 | 9.09 |
| 3.8 | 0.012 | 0.032 | 1.747 | 0.012 | 0.046 | 0.074 | 1570 | 9.27 |
| 4.0 | 0.019 | 0.028 | 1.777 | 0.018 | 0.052 | 0.091 | 1460 | 9.28 |
| 4.2 | 0.023 | 0.021 | 1.342 | 0.032 | 0.051 | 0.094 | 1190 | 8.42 |
| 4.4 | 0.021 | 0.016 | 0.696 | 0.034 | 0.040 | 0.070 | 814 | 6.75 |
| 4.6 | 0.021 | 0.013 | 0.324 | 0.028 | 0.033 | 0.047 | 513 | 5.32 |
| 4.8 | 0.023 | 0.015 | 0.248 | 0.035 | 0.035 | 0.051 | 359 | 4.67 |
| 5.0 | 0.022 | 0.015 | 0.168 | 0.037 | 0.032 | 0.049 | 281 | 4.31 |
| 5.2 | 0.018 | 0.014 | 0.109 | 0.035 | 0.028 | 0.044 | 227 | 3.94 |
| 5.4 | 0.014 | 0.012 | 0.071 | 0.033 | 0.023 | 0.042 | 195 | 3.73 |
| 5.6 | 0.017 | 0.015 | 0.062 | 0.042 | 0.025 | 0.056 | 184 | 3.74 |
| 5.8 | 0.018 | 0.014 | 0.047 | 0.040 | 0.023 | 0.059 | 172 | 3.61 |
| 6.0 | 0.014 | 0.011 | 0.029 | 0.033 | 0.017 | 0.054 | 155 | 3.27 |
| 6.2 | 0.013 | 0.010 | 0.020 | 0.030 | 0.014 | 0.057 | 146 | 3.03 |
| 6.4 | 0.014 | 0.010 | 0.018 | 0.032 | 0.015 | 0.069 | 155 | 3.04 |
| 6.6 | 0.014 | 0.009 | 0.016 | 0.033 | 0.015 | 0.087 | 194 | 3.19 |
| 6.8 | 0.012 | 0.009 | 0.012 | 0.031 | 0.012 | 0.121 | 356 | 3.83 |
| 7.0 | 0.011 | 0.007 | 0.009 | 0.026 | 0.010 | 0.376 | 877 | 6.13 |
| 7.2 | 0.012 | 0.007 | 0.013 | 0.024 | 0.011 | 1.451 | 1950 | 11.1 |
| 7.4 | 0.011 | 0.008 | 0.026 | 0.021 | 0.013 | 3.287 | 3300 | 17.5 |
| 7.6 | 0.009 | 0.011 | 0.043 | 0.018 | 0.016 | 4.339 | 4230 | 21.9 |
| 7.8 | 0.008 | 0.018 | 0.054 | 0.021 | 0.019 | 4.064 | 4510 | 23.6 |
| 8.0 | 0.012 | 0.028 | 0.058 | 0.033 | 0.024 | 3.946 | 4480 | 24.2 |
| 8.2 | 0.023 | 0.031 | 0.060 | 0.047 | 0.026 | 4.045 | 4280 | 24.3 |
| 8.4 | 0.042 | 0.027 | 0.061 | 0.068 | 0.022 | 3.602 | 3630 | 22.2 |
| 8.6 | 0.056 | 0.021 | 0.041 | 0.071 | 0.016 | 2.120 | 2460 | 16.9 |
| 8.8 | 0.041 | 0.014 | 0.014 | 0.058 | 0.011 | 0.629 | 1240 | 10.4 |
| 9.0 | 0.027 | 0.009 | 0.004 | 0.047 | 0.008 | 0.118 | 476 | 5.99 |
| 9.2 | 0.025 | 0.007 | 0.002 | 0.043 | 0.007 | 0.038 | 179 | 3.98 |
| 9.4 | 0.022 | 0.005 | 0.001 | 0.037 | 0.005 | 0.019 | 93.9 | 3.16 |
| 9.6 | 0.019 | 0.004 | 0.001 | 0.031 | 0.004 | 0.009 | 67.4 | 2.73 |
| 9.8 | 0.020 | 0.003 | 0.001 | 0.032 | 0.004 | 0.006 | 55.2 | 2.45 |
| 10.0 | 0.016 | 0.003 | 0.000 | 0.026 | 0.003 | 0.003 | 46.8 | 2.2 |
| 10.2 | 0.016 | 0.002 | 0.000 | 0.024 | 0.002 | 0.002 | 40.7 | 1.99 |
| 10.4 | 0.016 | 0.002 | 0.000 | 0.024 | 0.002 | 0.001 | 36 | 1.81 |
| 10.6 | 0.013 | 0.001 | 0.000 | 0.020 | 0.001 | 0.001 | 30.6 | 1.57 |
| 10.8 | 0.011 | 0.001 | 0.000 | 0.016 | 0.001 | 0.000 | 24.1 | 1.26 |
| 11.0 | 0.008 | 0.000 | 0.000 | 0.012 | 0.000 | 0.000 | 16.9 | 0.891 |
| 11.2 | 0.004 | 0.000 | 0.000 | 0.006 | 0.000 | 0.000 | 9.48 | 0.505 |
| 11.4 | 0.001 | 0.000 | 0.000 | 0.001 | 0.000 | 0.000 | 3.84 | 0.205 |

The peaks at 1.5 keV are below. A peak's place in LAK is the energy that has the same share of the electrons above it.

| Phase | Binding energy (eV) | In LAK (eV) | Height (b/eV per atom) | Made of |
| --- | --- | --- | --- | --- |
| Zn8Cu5 | 3.4 ± <0.1 | 3.4 | 1610 | Cu d 92% |
| Zn8Cu5 | 7.9 ± <0.1 | 7.9 | 4510 | Zn d 98% |

### Cu4Si, a competing phase

In r²SCAN, on a 6×6×6 mesh, the Fermi level is at 7.4145 eV. The settings and the last cycles are below, and then, as a sample of VASP's projections, those of the highest filled band at the first k-point. The atoms are 4 Si, 16 Cu, in that order.

```
ENCUT = 500
ISMEAR = 0
SIGMA = 0.1
METAGGA = R2SCAN
LORBIT = 1
RWIGS = 1.11 1.32

       N       E                     dE             d eps       ncg     rms          rms(c)
DAV:   9    -0.210605793325E+03    0.66670E-04   -0.66177E-04  5904   0.252E-01    0.424E-02
DAV:  10    -0.210605801845E+03   -0.85205E-05   -0.98863E-05  5064   0.721E-02
   1 F= -.21060580E+03 E0= -.21059984E+03  d E =-.119234E-01

band    99 # energy    7.21943538 # occ.  1.99418769
ion      s     py     pz     px    dxy    dyz    dz2    dxz  x2-y2  fy3x2   fxyz   fyz2    fz3   fxz2   fzx2    fx3    tot
    1  0.002  0.001  0.000  0.004  0.002  0.000  0.000  0.000  0.001  0.000  0.000  0.000  0.000  0.000  0.000  0.000  0.011
    2  0.002  0.001  0.000  0.004  0.002  0.000  0.000  0.000  0.001  0.000  0.000  0.000  0.000  0.000  0.000  0.000  0.011
    3  0.002  0.001  0.000  0.004  0.002  0.000  0.000  0.000  0.001  0.000  0.000  0.000  0.000  0.000  0.000  0.000  0.011
    4  0.002  0.001  0.000  0.004  0.002  0.000  0.000  0.000  0.001  0.000  0.000  0.000  0.000  0.000  0.000  0.000  0.011
    5  0.009  0.006  0.000  0.017  0.000  0.000  0.000  0.002  0.007  0.000  0.000  0.000  0.000  0.000  0.000  0.000  0.042
    6  0.009  0.006  0.000  0.017  0.000  0.000  0.000  0.002  0.007  0.000  0.000  0.000  0.000  0.000  0.000  0.000  0.042
    7  0.009  0.006  0.000  0.017  0.000  0.000  0.000  0.002  0.007  0.000  0.000  0.000  0.000  0.000  0.000  0.000  0.042
    8  0.004  0.000  0.000  0.001  0.016  0.011  0.001  0.026  0.000  0.000  0.000  0.000  0.000  0.000  0.000  0.000  0.058
    9  0.009  0.006  0.000  0.017  0.000  0.000  0.000  0.002  0.007  0.000  0.000  0.000  0.000  0.000  0.000  0.000  0.042
   10  0.003  0.000  0.000  0.001  0.015  0.011  0.001  0.026  0.000  0.000  0.000  0.000  0.000  0.000  0.000  0.000  0.058
   11  0.004  0.000  0.000  0.001  0.015  0.011  0.001  0.026  0.000  0.000  0.000  0.000  0.000  0.000  0.000  0.000  0.058
   12  0.004  0.000  0.000  0.001  0.015  0.011  0.001  0.026  0.000  0.000  0.000  0.000  0.000  0.000  0.000  0.000  0.058
   13  0.009  0.010  0.010  0.000  0.000  0.001  0.009  0.006  0.001  0.000  0.000  0.000  0.000  0.000  0.000  0.000  0.047
   14  0.009  0.010  0.010  0.000  0.000  0.001  0.009  0.006  0.001  0.000  0.000  0.000  0.000  0.000  0.000  0.000  0.047
   15  0.009  0.010  0.010  0.000  0.000  0.001  0.009  0.006  0.001  0.000  0.000  0.000  0.000  0.000  0.000  0.000  0.047
   16  0.009  0.010  0.010  0.000  0.000  0.001  0.009  0.006  0.001  0.000  0.000  0.000  0.000  0.000  0.000  0.000  0.047
   17  0.005  0.000  0.004  0.000  0.002  0.008  0.015  0.000  0.000  0.000  0.000  0.000  0.000  0.000  0.000  0.000  0.035
   18  0.006  0.000  0.004  0.000  0.002  0.008  0.015  0.000  0.000  0.000  0.000  0.000  0.000  0.000  0.000  0.000  0.035
   19  0.006  0.000  0.004  0.000  0.002  0.008  0.015  0.000  0.000  0.000  0.000  0.000  0.000  0.000  0.000  0.000  0.035
   20  0.006  0.000  0.004  0.000  0.002  0.008  0.015  0.000  0.000  0.000  0.000  0.000  0.000  0.000  0.000  0.000  0.035
tot    0.119  0.067  0.056  0.089  0.079  0.079  0.102  0.136  0.037  0.001  0.000  0.000  0.000  0.001  0.001  0.001  0.768
```

In LAK, on a 6×6×6 mesh, the Fermi level is at 7.7529 eV. The settings and the last cycles are below, and then, as a sample of VASP's projections, those of the highest filled band at the first k-point. The atoms are 4 Si, 16 Cu, in that order.

```
ENCUT = 500
ISMEAR = 0
SIGMA = 0.1
METAGGA = LAK
LORBIT = 1
RWIGS = 1.11 1.32

       N       E                     dE             d eps       ncg     rms          rms(c)
DAV:  11     0.163870297673E+03   -0.79071E-04   -0.39750E-05  3376   0.559E-02    0.645E-03
DAV:  12     0.163870303158E+03    0.54853E-05   -0.12357E-05  3312   0.224E-02
   1 F= 0.16387030E+03 E0= 0.16387640E+03  d E =-.121900E-01

band    99 # energy    7.58971327 # occ.  1.97898240
ion      s     py     pz     px    dxy    dyz    dz2    dxz  x2-y2  fy3x2   fxyz   fyz2    fz3   fxz2   fzx2    fx3    tot
    1  0.002  0.004  0.001  0.000  0.000  0.002  0.000  0.000  0.001  0.000  0.000  0.000  0.000  0.000  0.000  0.000  0.011
    2  0.002  0.004  0.001  0.000  0.000  0.002  0.000  0.000  0.001  0.000  0.000  0.000  0.000  0.000  0.000  0.000  0.011
    3  0.002  0.004  0.001  0.000  0.000  0.002  0.000  0.000  0.001  0.000  0.000  0.000  0.000  0.000  0.000  0.000  0.011
    4  0.002  0.004  0.001  0.000  0.000  0.002  0.000  0.000  0.001  0.000  0.000  0.000  0.000  0.000  0.000  0.000  0.011
    5  0.010  0.000  0.010  0.009  0.005  0.000  0.000  0.001  0.010  0.000  0.000  0.000  0.000  0.000  0.000  0.000  0.046
    6  0.008  0.000  0.010  0.010  0.007  0.001  0.000  0.001  0.009  0.000  0.000  0.000  0.000  0.000  0.000  0.000  0.046
    7  0.009  0.000  0.009  0.010  0.006  0.000  0.000  0.001  0.010  0.000  0.000  0.000  0.000  0.000  0.000  0.000  0.046
    8  0.009  0.016  0.006  0.000  0.002  0.000  0.005  0.000  0.003  0.000  0.000  0.000  0.000  0.000  0.000  0.000  0.041
    9  0.009  0.000  0.010  0.009  0.007  0.001  0.000  0.001  0.010  0.000  0.000  0.000  0.000  0.000  0.000  0.000  0.046
   10  0.008  0.018  0.006  0.000  0.002  0.000  0.004  0.000  0.003  0.000  0.000  0.000  0.000  0.000  0.000  0.000  0.040
   11  0.008  0.018  0.006  0.000  0.001  0.000  0.004  0.000  0.003  0.000  0.000  0.000  0.000  0.000  0.000  0.000  0.041
   12  0.009  0.016  0.006  0.000  0.001  0.000  0.005  0.000  0.003  0.000  0.000  0.000  0.000  0.000  0.000  0.000  0.041
   13  0.003  0.001  0.000  0.000  0.024  0.016  0.001  0.011  0.000  0.000  0.000  0.000  0.000  0.000  0.000  0.000  0.057
   14  0.004  0.001  0.000  0.000  0.024  0.016  0.001  0.011  0.000  0.000  0.000  0.000  0.000  0.000  0.000  0.000  0.058
   15  0.004  0.001  0.000  0.000  0.024  0.015  0.001  0.012  0.000  0.000  0.000  0.000  0.000  0.000  0.000  0.000  0.058
   16  0.003  0.001  0.000  0.000  0.025  0.016  0.001  0.011  0.000  0.000  0.000  0.000  0.000  0.000  0.000  0.000  0.057
   17  0.005  0.000  0.000  0.003  0.000  0.002  0.004  0.008  0.013  0.000  0.000  0.000  0.000  0.000  0.000  0.000  0.036
   18  0.006  0.000  0.000  0.003  0.000  0.002  0.004  0.009  0.011  0.000  0.000  0.000  0.000  0.000  0.000  0.000  0.036
   19  0.005  0.000  0.000  0.003  0.000  0.002  0.003  0.008  0.013  0.000  0.000  0.000  0.000  0.000  0.000  0.000  0.036
   20  0.006  0.000  0.000  0.003  0.000  0.002  0.004  0.009  0.011  0.000  0.000  0.000  0.000  0.000  0.000  0.000  0.036
tot    0.116  0.087  0.068  0.054  0.129  0.082  0.038  0.084  0.102  0.000  0.000  0.001  0.000  0.001  0.000  0.001  0.764
```

The filled states of r²SCAN, per eV and atom, summed from VASP's projections with a Gaussian of standard deviation 0.15 eV, and the two spectra in barns per eV and atom, are below. Rows with next to no filled states are left out.

| Binding energy (eV) | Si s | Si p | Si d | Cu s | Cu p | Cu d | At 1.5 keV | At 6 keV |
| --- | --- | --- | --- | --- | --- | --- | --- | --- |
| -0.4 | 0.000 | 0.000 | 0.000 | 0.000 | 0.000 | 0.000 | 7.72 | 0.102 |
| -0.2 | 0.000 | 0.001 | 0.000 | 0.001 | 0.004 | 0.008 | 30.9 | 0.41 |
| 0.0 | 0.002 | 0.009 | 0.002 | 0.007 | 0.029 | 0.055 | 73.3 | 0.984 |
| 0.2 | 0.005 | 0.016 | 0.003 | 0.017 | 0.059 | 0.112 | 107 | 1.45 |
| 0.4 | 0.003 | 0.011 | 0.002 | 0.013 | 0.043 | 0.083 | 109 | 1.45 |
| 0.6 | 0.001 | 0.008 | 0.001 | 0.008 | 0.028 | 0.063 | 104 | 1.3 |
| 0.8 | 0.002 | 0.012 | 0.002 | 0.011 | 0.037 | 0.098 | 121 | 1.4 |
| 1.0 | 0.003 | 0.015 | 0.002 | 0.012 | 0.042 | 0.131 | 163 | 1.76 |
| 1.2 | 0.004 | 0.021 | 0.002 | 0.016 | 0.054 | 0.202 | 225 | 2.28 |
| 1.4 | 0.005 | 0.025 | 0.003 | 0.021 | 0.064 | 0.290 | 298 | 2.83 |
| 1.6 | 0.005 | 0.027 | 0.002 | 0.023 | 0.066 | 0.384 | 364 | 3.22 |
| 1.8 | 0.005 | 0.024 | 0.002 | 0.023 | 0.056 | 0.447 | 419 | 3.37 |
| 2.0 | 0.005 | 0.016 | 0.001 | 0.019 | 0.038 | 0.461 | 523 | 3.62 |
| 2.2 | 0.004 | 0.010 | 0.001 | 0.016 | 0.028 | 0.715 | 803 | 4.69 |
| 2.4 | 0.003 | 0.008 | 0.001 | 0.015 | 0.027 | 1.558 | 1290 | 6.76 |
| 2.6 | 0.003 | 0.006 | 0.002 | 0.012 | 0.026 | 2.390 | 1780 | 8.96 |
| 2.8 | 0.002 | 0.006 | 0.003 | 0.011 | 0.033 | 2.632 | 2120 | 10.5 |
| 3.0 | 0.002 | 0.007 | 0.005 | 0.012 | 0.040 | 2.999 | 2250 | 11.1 |
| 3.2 | 0.001 | 0.007 | 0.006 | 0.009 | 0.040 | 2.762 | 2140 | 10.6 |
| 3.4 | 0.001 | 0.008 | 0.005 | 0.008 | 0.044 | 2.139 | 1910 | 9.53 |
| 3.6 | 0.001 | 0.010 | 0.006 | 0.009 | 0.057 | 2.028 | 1770 | 9.09 |
| 3.8 | 0.001 | 0.012 | 0.007 | 0.013 | 0.074 | 2.161 | 1770 | 9.32 |
| 4.0 | 0.001 | 0.017 | 0.007 | 0.017 | 0.095 | 2.152 | 1750 | 9.53 |
| 4.2 | 0.002 | 0.020 | 0.006 | 0.018 | 0.102 | 1.990 | 1680 | 9.35 |
| 4.4 | 0.002 | 0.018 | 0.005 | 0.021 | 0.094 | 1.823 | 1600 | 9.04 |
| 4.6 | 0.002 | 0.019 | 0.007 | 0.022 | 0.081 | 1.829 | 1550 | 8.91 |
| 4.8 | 0.002 | 0.021 | 0.007 | 0.030 | 0.074 | 1.899 | 1470 | 8.77 |
| 5.0 | 0.002 | 0.023 | 0.007 | 0.050 | 0.070 | 1.500 | 1240 | 8.11 |
| 5.2 | 0.002 | 0.024 | 0.007 | 0.064 | 0.059 | 1.009 | 918 | 6.74 |
| 5.4 | 0.001 | 0.025 | 0.004 | 0.044 | 0.040 | 0.555 | 628 | 5.17 |
| 5.6 | 0.001 | 0.042 | 0.002 | 0.035 | 0.044 | 0.415 | 472 | 4.32 |
| 5.8 | 0.002 | 0.053 | 0.002 | 0.048 | 0.052 | 0.441 | 420 | 4.32 |
| 6.0 | 0.002 | 0.052 | 0.002 | 0.063 | 0.053 | 0.385 | 375 | 4.43 |
| 6.2 | 0.003 | 0.043 | 0.002 | 0.065 | 0.047 | 0.260 | 298 | 4.09 |
| 6.4 | 0.003 | 0.028 | 0.001 | 0.051 | 0.032 | 0.146 | 219 | 3.5 |
| 6.6 | 0.005 | 0.024 | 0.001 | 0.047 | 0.025 | 0.109 | 174 | 3.22 |
| 6.8 | 0.006 | 0.028 | 0.001 | 0.059 | 0.028 | 0.110 | 167 | 3.46 |
| 7.0 | 0.008 | 0.031 | 0.001 | 0.072 | 0.032 | 0.109 | 171 | 3.88 |
| 7.2 | 0.009 | 0.031 | 0.001 | 0.082 | 0.033 | 0.098 | 164 | 4.07 |
| 7.4 | 0.007 | 0.025 | 0.000 | 0.072 | 0.028 | 0.066 | 148 | 4.02 |
| 7.6 | 0.006 | 0.024 | 0.000 | 0.075 | 0.025 | 0.049 | 139 | 4.13 |
| 7.8 | 0.008 | 0.029 | 0.000 | 0.101 | 0.031 | 0.056 | 135 | 4.28 |
| 8.0 | 0.006 | 0.024 | 0.000 | 0.088 | 0.026 | 0.038 | 114 | 3.82 |
| 8.2 | 0.003 | 0.013 | 0.000 | 0.055 | 0.015 | 0.018 | 77.1 | 2.71 |
| 8.4 | 0.001 | 0.007 | 0.000 | 0.030 | 0.007 | 0.007 | 42 | 1.55 |
| 8.6 | 0.000 | 0.002 | 0.000 | 0.010 | 0.002 | 0.002 | 18.1 | 0.695 |
| 8.8 | 0.000 | 0.000 | 0.000 | 0.001 | 0.000 | 0.000 | 5.58 | 0.22 |
| 9.6 | 0.001 | 0.000 | 0.000 | 0.000 | 0.000 | 0.000 | 11.2 | 0.294 |
| 9.8 | 0.013 | 0.000 | 0.000 | 0.002 | 0.005 | 0.005 | 36.8 | 0.979 |
| 10.0 | 0.050 | 0.000 | 0.000 | 0.011 | 0.021 | 0.019 | 75.9 | 2.07 |
| 10.2 | 0.072 | 0.001 | 0.000 | 0.021 | 0.031 | 0.025 | 108 | 3.06 |
| 10.4 | 0.072 | 0.001 | 0.000 | 0.031 | 0.030 | 0.022 | 118 | 3.48 |
| 10.6 | 0.064 | 0.001 | 0.000 | 0.036 | 0.027 | 0.018 | 105 | 3.22 |
| 10.8 | 0.036 | 0.001 | 0.000 | 0.023 | 0.015 | 0.009 | 80.8 | 2.6 |
| 11.0 | 0.026 | 0.001 | 0.000 | 0.021 | 0.010 | 0.005 | 69.7 | 2.37 |
| 11.2 | 0.044 | 0.001 | 0.000 | 0.040 | 0.016 | 0.007 | 74 | 2.63 |
| 11.4 | 0.038 | 0.001 | 0.000 | 0.039 | 0.013 | 0.006 | 74.7 | 2.73 |
| 11.6 | 0.032 | 0.001 | 0.000 | 0.037 | 0.010 | 0.004 | 66.9 | 2.51 |
| 11.8 | 0.026 | 0.001 | 0.000 | 0.034 | 0.007 | 0.003 | 56.2 | 2.17 |
| 12.0 | 0.019 | 0.000 | 0.000 | 0.027 | 0.004 | 0.002 | 45.4 | 1.8 |
| 12.2 | 0.016 | 0.000 | 0.000 | 0.025 | 0.003 | 0.002 | 36.3 | 1.47 |
| 12.4 | 0.013 | 0.000 | 0.000 | 0.020 | 0.002 | 0.001 | 27.8 | 1.15 |
| 12.6 | 0.008 | 0.000 | 0.000 | 0.013 | 0.001 | 0.001 | 18.4 | 0.768 |
| 12.8 | 0.003 | 0.000 | 0.000 | 0.006 | 0.000 | 0.000 | 9.46 | 0.4 |

The peaks at 1.5 keV are below. A peak's place in LAK is the energy that has the same share of the electrons above it.

| Phase | Binding energy (eV) | In LAK (eV) | Height (b/eV per atom) | Made of |
| --- | --- | --- | --- | --- |
| Cu4Si | 3.0 ± <0.1 | 3.0 | 2250 | Cu d 98% |

### Si, a competing phase

In r²SCAN, on a 9×9×9 mesh, the highest filled level is at 5.7273 eV. The settings and the last cycles are below, and then, as a sample of VASP's projections, those of the highest filled band at the first k-point. The atoms are 2 Si, in that order.

```
ENCUT = 500
ISMEAR = 0
SIGMA = 0.03
METAGGA = R2SCAN
LORBIT = 1
RWIGS = 1.11

       N       E                     dE             d eps       ncg     rms          rms(c)
DAV:   5    -0.175491033489E+02   -0.22474E-05   -0.96557E-07  1088   0.523E-03    0.122E-03
DAV:   6    -0.175491031800E+02    0.16893E-06   -0.43585E-08   896   0.123E-03
   1 F= -.17549103E+02 E0= -.17549103E+02  d E =-.772185E-17

band     4 # energy    5.72733462 # occ.  2.00000000
ion      s     py     pz     px    dxy    dyz    dz2    dxz  x2-y2    tot
    1  0.000  0.083  0.060  0.069  0.009  0.011  0.000  0.013  0.000  0.244
    2  0.000  0.083  0.060  0.069  0.009  0.011  0.000  0.013  0.000  0.244
tot    0.000  0.165  0.120  0.138  0.018  0.021  0.000  0.026  0.000  0.488
```

In LAK, on a 9×9×9 mesh, the highest filled level is at 5.7084 eV. The settings and the last cycles are below, and then, as a sample of VASP's projections, those of the highest filled band at the first k-point. The atoms are 2 Si, in that order.

```
ENCUT = 500
ISMEAR = 0
SIGMA = 0.03
METAGGA = LAK
LORBIT = 1
RWIGS = 1.11

       N       E                     dE             d eps       ncg     rms          rms(c)
DAV:   6    -0.863182308146E+01   -0.10344E-04   -0.36840E-06  1416   0.119E-02    0.387E-03
DAV:   7    -0.863182386725E+01   -0.78579E-06   -0.18388E-07   888   0.282E-03
   1 F= -.86318239E+01 E0= -.86318239E+01  d E =-.736730E-11

band     4 # energy    5.70843334 # occ.  1.99999999
ion      s     py     pz     px    dxy    dyz    dz2    dxz  x2-y2    tot
    1  0.000  0.067  0.071  0.070  0.011  0.011  0.000  0.011  0.000  0.242
    2  0.000  0.067  0.071  0.070  0.011  0.011  0.000  0.011  0.000  0.242
tot    0.000  0.134  0.143  0.140  0.023  0.022  0.000  0.021  0.000  0.484
```

The filled states of r²SCAN, per eV and atom, summed from VASP's projections with a Gaussian of standard deviation 0.15 eV, and the two spectra in barns per eV and atom, are below. Rows with next to no filled states are left out.

| Binding energy (eV) | Si s | Si p | Si d | At 1.5 keV | At 6 keV |
| --- | --- | --- | --- | --- | --- |
| -0.2 | 0.000 | 0.002 | 0.000 | 1.97 | 0.0165 |
| 0.0 | 0.000 | 0.016 | 0.002 | 5.19 | 0.0433 |
| 0.2 | 0.000 | 0.044 | 0.006 | 9.1 | 0.0762 |
| 0.4 | 0.000 | 0.040 | 0.005 | 13 | 0.111 |
| 0.6 | 0.000 | 0.071 | 0.008 | 18.5 | 0.172 |
| 0.8 | 0.001 | 0.080 | 0.008 | 27.9 | 0.291 |
| 1.0 | 0.007 | 0.138 | 0.013 | 41.4 | 0.462 |
| 1.2 | 0.008 | 0.205 | 0.018 | 53.5 | 0.601 |
| 1.4 | 0.008 | 0.191 | 0.016 | 59.9 | 0.662 |
| 1.6 | 0.008 | 0.243 | 0.018 | 61.9 | 0.675 |
| 1.8 | 0.006 | 0.179 | 0.012 | 63.2 | 0.702 |
| 2.0 | 0.011 | 0.227 | 0.014 | 71 | 0.839 |
| 2.2 | 0.019 | 0.285 | 0.018 | 80.5 | 1.01 |
| 2.4 | 0.022 | 0.248 | 0.015 | 80.9 | 1.04 |
| 2.6 | 0.010 | 0.232 | 0.012 | 76.6 | 0.984 |
| 2.8 | 0.017 | 0.227 | 0.011 | 76.4 | 1.05 |
| 3.0 | 0.029 | 0.200 | 0.011 | 80.4 | 1.19 |
| 3.2 | 0.031 | 0.248 | 0.013 | 80.7 | 1.22 |
| 3.4 | 0.020 | 0.200 | 0.009 | 71.5 | 1.08 |
| 3.6 | 0.016 | 0.139 | 0.006 | 61.9 | 0.986 |
| 3.8 | 0.030 | 0.126 | 0.007 | 61.6 | 1.08 |
| 4.0 | 0.033 | 0.137 | 0.007 | 66.6 | 1.2 |
| 4.2 | 0.031 | 0.182 | 0.007 | 67.7 | 1.23 |
| 4.4 | 0.034 | 0.128 | 0.006 | 58.3 | 1.12 |
| 4.6 | 0.025 | 0.044 | 0.003 | 42.3 | 0.909 |
| 4.8 | 0.020 | 0.025 | 0.002 | 32.2 | 0.778 |
| 5.0 | 0.025 | 0.022 | 0.002 | 33 | 0.861 |
| 5.2 | 0.030 | 0.020 | 0.002 | 44.3 | 1.19 |
| 5.4 | 0.067 | 0.045 | 0.004 | 57.9 | 1.57 |
| 5.6 | 0.063 | 0.043 | 0.004 | 57.2 | 1.55 |
| 5.8 | 0.021 | 0.015 | 0.001 | 50.2 | 1.36 |
| 6.0 | 0.050 | 0.034 | 0.002 | 60.5 | 1.65 |
| 6.2 | 0.084 | 0.046 | 0.004 | 82.1 | 2.26 |
| 6.4 | 0.092 | 0.050 | 0.004 | 98.8 | 2.73 |
| 6.6 | 0.103 | 0.057 | 0.004 | 111 | 3.06 |
| 6.8 | 0.104 | 0.061 | 0.004 | 126 | 3.48 |
| 7.0 | 0.142 | 0.077 | 0.004 | 144 | 4.01 |
| 7.2 | 0.173 | 0.078 | 0.005 | 141 | 3.95 |
| 7.4 | 0.091 | 0.032 | 0.003 | 102 | 2.9 |
| 7.6 | 0.040 | 0.012 | 0.001 | 60.2 | 1.73 |
| 7.8 | 0.034 | 0.009 | 0.001 | 39.7 | 1.15 |
| 8.0 | 0.029 | 0.008 | 0.001 | 37.3 | 1.09 |
| 8.2 | 0.047 | 0.010 | 0.001 | 44.1 | 1.29 |
| 8.4 | 0.054 | 0.010 | 0.001 | 52.8 | 1.55 |
| 8.6 | 0.054 | 0.010 | 0.001 | 66.3 | 1.96 |
| 8.8 | 0.089 | 0.015 | 0.002 | 90.4 | 2.68 |
| 9.0 | 0.143 | 0.022 | 0.003 | 109 | 3.25 |
| 9.2 | 0.099 | 0.014 | 0.002 | 112 | 3.33 |
| 9.4 | 0.110 | 0.015 | 0.002 | 120 | 3.57 |
| 9.6 | 0.145 | 0.018 | 0.002 | 143 | 4.26 |
| 9.8 | 0.199 | 0.022 | 0.003 | 156 | 4.67 |
| 10.0 | 0.144 | 0.015 | 0.002 | 144 | 4.3 |
| 10.2 | 0.114 | 0.011 | 0.001 | 125 | 3.74 |
| 10.4 | 0.122 | 0.012 | 0.001 | 118 | 3.55 |
| 10.6 | 0.135 | 0.012 | 0.001 | 111 | 3.35 |
| 10.8 | 0.090 | 0.008 | 0.001 | 94.3 | 2.84 |
| 11.0 | 0.071 | 0.005 | 0.000 | 79.9 | 2.41 |
| 11.2 | 0.081 | 0.005 | 0.000 | 76.1 | 2.3 |
| 11.4 | 0.087 | 0.005 | 0.000 | 71.9 | 2.17 |
| 11.6 | 0.057 | 0.003 | 0.000 | 61.2 | 1.85 |
| 11.8 | 0.051 | 0.002 | 0.000 | 51.7 | 1.57 |
| 12.0 | 0.054 | 0.002 | 0.000 | 43.9 | 1.34 |
| 12.2 | 0.032 | 0.001 | 0.000 | 32.5 | 0.99 |
| 12.4 | 0.021 | 0.000 | 0.000 | 19.6 | 0.597 |
| 12.6 | 0.005 | 0.000 | 0.000 | 8.9 | 0.271 |

The peaks at 1.5 keV are below. A peak's place in LAK is the energy that has the same share of the electrons above it.

| Phase | Binding energy (eV) | In LAK (eV) | Height (b/eV per atom) | Made of |
| --- | --- | --- | --- | --- |
| Si | 2.3 ± <0.1 | 2.3 | 81.9 | Si p 80%, Si s 20% |
| Si | 3.1 ± 0.1 | 3.0 | 81.6 | Si p 70%, Si s 30% |
| Si | 4.1 ± 0.1 | 4.0 | 68.2 | Si p 56%, Si s 44% |
| Si | 5.5 ± <0.1 | 5.5 | 59.8 | Si s 84%, Si p 16% |
| Si | 7.1 ± <0.1 | 7.1 | 147 | Si s 88%, Si p 12% |
| Si | 9.8 ± <0.1 | 9.8 | 156 | Si s 97% |

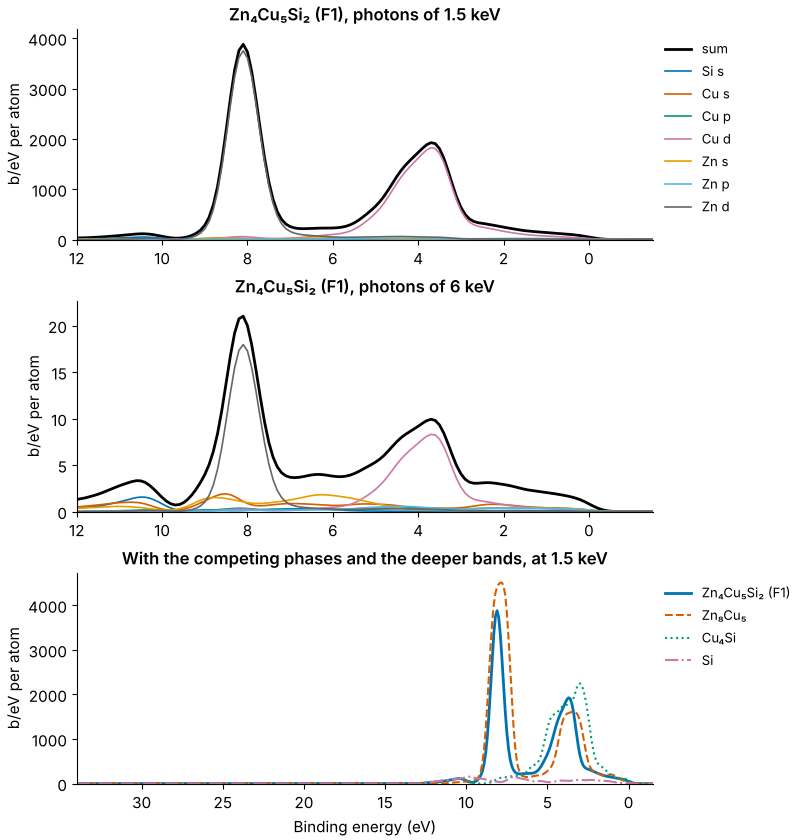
The valence photoemission of Zn4Cu5Si2 (F1) in r²SCAN without spin–orbit coupling, by orbital at two photon energies, and beside its competing phases. Each crystal's energies are counted from its own valence top, or Fermi level if it has no gap, and lines are drawn 0.6 eV wide. The first two panels are scaled to the upper band, so a deeper peak may run off them.

Each is the whole time from the start to the converged result. Like runs can differ several times over from one machine to another.

```
```

## X-ray absorption at the K edges of Zn4Cu5Si2, polymorph F1

At a K edge an X-ray lifts a 1s electron into the empty states that have p character at the same atom. The edge's place follows the atom's charge, and its shape the neighbours' arrangement, so it is a fingerprint of the site that needs no long-range order. An electron-loss spectrum at small angles has the same shape.

The hole pulls those states down, so it is put in. For each absorbing site a supercell is converged in r²SCAN at a cutoff of 450 eV, with the atoms held and one electron taken from that atom's 1s shell. With that density held, many more bands are found on a mesh at least as fine, and VASP sums the dipole transitions into the imaginary permittivity ε₂. It prints that multiplied by the factor CH_AMPLIFICATION, and the cross-section is σ = ωε₂V/c, with V the supercell's volume.

A transition's energy is the cost of making the hole, plus the empty level's own energy, which in a metal is counted from the Fermi level. That holds a constant of the absorber's PAW file, so only differences between crystals have meaning. The absorbing atom can have a fuller PAW file than the others, with its hole or without, so one supercell's energy and count of electrons can differ from one absorbing element to the next. The holes are made on sites that are picked to differ in the ground state's core levels and in neighbours, and each stands for the sites that are most like it in both. Quadrupole transitions, spin–orbit coupling, vibrations, multiplets and the hole's lifetime are left out.

Ordering of polymorph F1: F1-1, P2/m, 22 atoms, standing for orderings with 100% of the polymorph's weight at 300 K. Taken as metals: Zn4Cu5Si2, Zn8Cu5, Cu4Si.

For reference, Zn8Cu5, Cu4Si and Si are relaxed in the same way and put through the same calculation. They made up the lowest mixture of competing phases at 0 K in the learned potential of the structure search. DFT may favour another mixture, so a sample that split could hold other phases, with other spectra.

### Zn4Cu5Si2, polymorph F1, ordering F1-1

Within 0.02 Å its space group is P2/m, and its cell of 22 atoms has these vectors in Å, which fix x, y and z: a₁ = (0.0000, -5.5854, 0.0000); a₂ = (-5.8369, 0.0000, -0.0064); a₃ = (0.0129, 0.0000, -8.5463). Each atom's number in VASP's tables for this cell (a supercell has its own), its site and its fractional coordinates are:

```
  1 Si1   0.50000 0.75599 0.32739
  2 Si2   0.00000 0.22682 0.34450
  3 Si2   0.00000 0.77318 0.65550
  4 Si1   0.50000 0.24401 0.67261
  5 Cu1   0.74796 0.47970 0.19984
  6 Cu2   0.25379 0.50000 0.50000
  7 Cu1   0.25204 0.52030 0.80016
  8 Cu3   0.25230 0.98710 0.83964
  9 Cu3   0.74770 0.01290 0.16036
 10 Cu3   0.25230 0.01290 0.16036
 11 Cu1   0.25204 0.47970 0.19984
 12 Cu3   0.74770 0.98710 0.83964
 13 Cu1   0.74796 0.52030 0.80016
 14 Cu2   0.74621 0.50000 0.50000
 15 Zn1   0.50000 0.81974 0.62188
 16 Zn2   0.00000 0.20883 0.64641
 17 Zn1   0.50000 0.18027 0.37812
 18 Zn2   0.00000 0.79117 0.35358
 19 Zn3   0.50000 0.27683 0.99072
 20 Zn4   0.00000 0.72406 0.00806
 21 Zn3   0.50000 0.72317 0.00928
 22 Zn4   0.00000 0.27594 0.99194
```

| Site | Atoms in the cell | Neighbours (within 1.2 times either atom's nearest, as they are or scaled by covalent radii, with no atom but hydrogen between; a cation among anions lists only those) |
| --- | --- | --- |
| Si1 | 2 | 6 Cu at 2.39–2.51 Å; 5 Zn at 2.51–2.81 Å |
| Si2 | 2 | 6 Cu at 2.39–2.51 Å; 5 Zn at 2.54–3.03 Å |
| Cu1 | 4 | 2 Si at 2.39 Å; 6 Zn at 2.55–2.70 Å; 5 Cu at 2.57–3.13 Å |
| Cu2 | 2 | 4 Si at 2.51 Å; 4 Zn at 2.54 Å; 4 Cu at 2.57–2.84 Å |
| Cu3 | 4 | 2 Si at 2.45–2.49 Å; 6 Zn at 2.52–2.55 Å; 5 Cu at 2.74–3.13 Å |
| Zn1 | 2 | 4 Si at 2.51–2.82 Å; 6 Cu at 2.52–2.70 Å; 1 Zn at 2.96 Å |
| Zn2 | 2 | 6 Cu at 2.53–2.65 Å; 4 Si at 2.54–2.81 Å; 1 Zn at 2.98 Å |
| Zn3 | 2 | 8 Cu at 2.53–2.57 Å; 3 Zn at 2.61–2.79 Å; 1 Si at 2.73 Å |
| Zn4 | 2 | 8 Cu at 2.53–2.59 Å; 4 Zn at 2.62–2.98 Å; 1 Si at 3.03 Å |

Its holes are made in a supercell of 88 atoms, in which a hole's images lie at least 11.2 Å away. It has no gap, so the electron stays in the cell, at the Fermi level.

A hole in Si1's 1s shell, on a 4×4×4 mesh. The settings with the hole are below, and then the last cycles without it and with it.

```
ENCUT = 450
LREAL = Auto
NBANDS = 488
ISMEAR = 0
SIGMA = 0.1
NELECT = 897.0
METAGGA = R2SCAN
ICORELEVEL = 2
CLNT = 1
CLN = 1
CLL = 0
CLZ = 1

       N       E                     dE             d eps       ncg     rms          rms(c)
DAV:   8    -0.861178046347E+03   -0.85990E-04   -0.13148E-03 28440   0.297E-01    0.409E-02
DAV:   9    -0.861178090488E+03   -0.44141E-04   -0.34265E-04 19500   0.155E-01
   1 F= -.86117809E+03 E0= -.86114383E+03  d E =-.685228E-01
the core state eigenenergies are
   1-  1s  -1801.1731

       N       E                     dE             d eps       ncg     rms          rms(c)
DAV:  11    -0.130517187974E+04   -0.24726E-03   -0.30590E-03 29835   0.255E-01    0.791E-02
DAV:  12    -0.130517184680E+04    0.32942E-04   -0.35509E-04 21150   0.101E-01
   1 F= -.13051718E+04 E0= -.13051318E+04  d E =-.801074E-01
```

The transitions use 1080 bands on a 4×4×5 mesh, and are amplified 100000 times. These are VASP's rows round the strongest, with the energy in eV on its own scale and ε₂ along xx, yy and zz, cut of the off-diagonal columns, which aren't used:

```
   1795.978254067054      0.132215609191      0.122161104603      0.198492735475
   1796.015892443048      0.154694743736      0.146214317186      0.191585117570
   1796.053530819041      0.163528055656      0.157611478764      0.198598910612
   1796.091169195035      0.166241076896      0.142582246799      0.196255902266
   1796.128807571029      0.176658557499      0.162535805904      0.202831948739
   1796.166445947022      0.186238774232      0.207999993105      0.232206366950
   1796.204084323016      0.199173550635      0.221530300041      0.274041395973
   1796.241722699009      0.203037010134      0.199786129008      0.289827670932
   1796.279361075003      0.176712910515      0.157235828448      0.207574780586
   1796.316999450996      0.147825462047      0.102901609692      0.130772432698
   1796.354637826990      0.155136423186      0.102368166410      0.152215624467
   1796.392276202983      0.163506586743      0.164264691579      0.200963250731
   1796.429914578977      0.140027562585      0.183109320617      0.231786848863
```

In the strongest row the mean of xx, yy and zz is 0.232, so before any further broadening σ = 1796.2 eV × (0.232/100000) × 1114 Å³/(ħc = 1973.3 eV Å) = 0.235 Mb, as 1 Å² is 100 Mb. The table's scale differs from the bands' by a constant, and on theirs that row is at 9.52 eV.

With the PAW file's arbitrary constant, the hole changes the energy by (-1305.132) − (-861.144) = -443.988 eV, and the lowest empty level is at 7.076 eV, with the Fermi level at 7.079. So on the scale with that constant, which isn't the photon's energy, the transitions begin at -443.992 eV. This site stands for Si1.

A hole in Si2's 1s shell, on a 4×4×4 mesh. The settings with the hole are below, and then the last cycles without it and with it.

```
ENCUT = 450
LREAL = Auto
NBANDS = 488
ISMEAR = 0
SIGMA = 0.1
NELECT = 897.0
METAGGA = R2SCAN
ICORELEVEL = 2
CLNT = 1
CLN = 1
CLL = 0
CLZ = 1

       N       E                     dE             d eps       ncg     rms          rms(c)
DAV:   8    -0.861176905495E+03   -0.89510E-04   -0.12982E-03 28500   0.295E-01    0.417E-02
DAV:   9    -0.861176952187E+03   -0.46693E-04   -0.34688E-04 19560   0.156E-01
   1 F= -.86117695E+03 E0= -.86114269E+03  d E =-.685149E-01
the core state eigenenergies are
   1-  1s  -1801.1464

       N       E                     dE             d eps       ncg     rms          rms(c)
DAV:  11    -0.130523628288E+04   -0.33442E-03   -0.44073E-03 25365   0.283E-01    0.782E-02
DAV:  12    -0.130523619924E+04    0.83644E-04   -0.38765E-04 21450   0.126E-01
   1 F= -.13052362E+04 E0= -.13051966E+04  d E =-.791157E-01
```

The transitions use 1080 bands on a 4×4×5 mesh, and are amplified 100000 times. These are VASP's rows round the strongest, with the energy in eV on its own scale and ε₂ along xx, yy and zz, cut of the off-diagonal columns, which aren't used:

```
   1797.242156998319      0.196316881862      0.263834206437      0.127499673791
   1797.279792231541      0.201710636902      0.199135299006      0.144750388912
   1797.317427464764      0.163934247435      0.140562138490      0.147252663675
   1797.355062697987      0.148737846055      0.151223609636      0.140252095481
   1797.392697931209      0.187948606232      0.206091526971      0.173210961464
   1797.430333164432      0.203410289135      0.274813305579      0.205643888231
   1797.467968397654      0.187917517728      0.317092515969      0.189689997946
   1797.505603630877      0.202191368369      0.283622936065      0.176440583538
   1797.543238864099      0.209219983241      0.224407432501      0.164044180676
   1797.580874097322      0.174339153129      0.214870953246      0.136950810336
   1797.618509330544      0.143508631633      0.237208662492      0.116582407763
   1797.656144563767      0.127021443393      0.229478728137      0.117018629337
   1797.693779796989      0.111847775875      0.223990063346      0.128793680114
```

In the strongest row the mean of xx, yy and zz is 0.232, so before any further broadening σ = 1797.5 eV × (0.232/100000) × 1114 Å³/(ħc = 1973.3 eV Å) = 0.235 Mb, as 1 Å² is 100 Mb. The table's scale differs from the bands' by a constant, and on theirs that row is at 10.79 eV.

With the PAW file's arbitrary constant, the hole changes the energy by (-1305.197) − (-861.143) = -444.054 eV, and the lowest empty level is at 7.074 eV, with the Fermi level at 7.081. So on the scale with that constant, which isn't the photon's energy, the transitions begin at -444.061 eV. This site stands for Si2.

A hole in Cu1's 1s shell, on a 4×4×4 mesh. The settings with the hole are below, and then the last cycles without it and with it.

```
ENCUT = 450
LREAL = Auto
NBANDS = 484
ISMEAR = 0
SIGMA = 0.1
METAGGA = R2SCAN
ICORELEVEL = 2
CLNT = 2
CLN = 1
CLL = 0
CLZ = 1
NELECT = 889.0

       N       E                     dE             d eps       ncg     rms          rms(c)
DAV:   8    -0.861943836147E+03   -0.73167E-04   -0.22080E-03 42915   0.325E-01    0.755E-02
DAV:   9    -0.861943855917E+03   -0.19770E-04   -0.87254E-04 32265   0.251E-01
   1 F= -.86194386E+03 E0= -.86190960E+03  d E =-.685179E-01
the core state eigenenergies are
  17-  1s  -8904.2399  2s  -1074.7039  2p   -930.3568  3s   -114.4521  3p    -71.0460

       N       E                     dE             d eps       ncg     rms          rms(c)
DAV:  11    -0.916124833242E+03   -0.31264E-03   -0.11968E-03 42255   0.127E-01    0.278E-01
DAV:  12    -0.916124797776E+03    0.35466E-04   -0.20660E-04 20955   0.853E-02
   1 F= -.91612480E+03 E0= -.91608201E+03  d E =-.855663E-01
```

The transitions use 1080 bands on a 4×4×5 mesh, and are amplified 3e+06 times. These are VASP's rows round the strongest, with the energy in eV on its own scale and ε₂ along xx, yy and zz, cut of the off-diagonal columns, which aren't used:

```
   8875.762740099033      0.228231147249      0.241409000944      0.219978330392
   8875.786505696769      0.232924546421      0.226387773653      0.224943564224
   8875.810271294504      0.241228827882      0.223151093036      0.231250654706
   8875.834036892240      0.265797755309      0.246078933421      0.237523200504
   8875.857802489974      0.296658424258      0.284148856309      0.249724110071
   8875.881568087711      0.310655920837      0.314317519766      0.265942874251
   8875.905333685445      0.301138802068      0.319737245813      0.276295186598
   8875.929099283181      0.278462334591      0.306376984763      0.278221508420
   8875.952864880916      0.250724495085      0.296468520210      0.277037516363
   8875.976630478652      0.223793222324      0.295217738068      0.274061736275
   8876.000396076386      0.205013540407      0.284848047104      0.264366950919
   8876.024161674122      0.198665214839      0.259417594101      0.249498005603
   8876.047927271857      0.202036115362      0.239345129216      0.243536742916
```

In the strongest row the mean of xx, yy and zz is 0.299, so before any further broadening σ = 8875.9 eV × (0.299/3e+06) × 1114 Å³/(ħc = 1973.3 eV Å) = 0.05 Mb, as 1 Å² is 100 Mb. The table's scale differs from the bands' by a constant, and on theirs that row is at 25.46 eV.

With the PAW file's arbitrary constant, the hole changes the energy by (-916.082) − (-861.910) = -54.172 eV, and the lowest empty level is at 7.109 eV, with the Fermi level at 7.121. So on the scale with that constant, which isn't the photon's energy, the transitions begin at -54.185 eV. This site stands for Cu1, Cu3.

A hole in Cu2's 1s shell, on a 4×4×4 mesh. The settings with the hole are below, and then the last cycles without it and with it.

```
ENCUT = 450
LREAL = Auto
NBANDS = 484
ISMEAR = 0
SIGMA = 0.1
METAGGA = R2SCAN
ICORELEVEL = 2
CLNT = 2
CLN = 1
CLL = 0
CLZ = 1
NELECT = 889.0

       N       E                     dE             d eps       ncg     rms          rms(c)
DAV:   9    -0.861944808454E+03   -0.19570E-04   -0.93802E-04 22665   0.262E-01    0.388E-02
DAV:  10    -0.861944832010E+03   -0.23555E-04   -0.15236E-04 14790   0.875E-02
   1 F= -.86194483E+03 E0= -.86191058E+03  d E =-.685034E-01
the core state eigenenergies are
  17-  1s  -8904.2976  2s  -1074.7657  2p   -930.4170  3s   -114.5673  3p    -71.1651

       N       E                     dE             d eps       ncg     rms          rms(c)
DAV:  10    -0.916077432554E+03   -0.42689E-03   -0.34542E-03 30735   0.258E-01    0.228E-01
DAV:  11    -0.916077473865E+03   -0.41311E-04   -0.81112E-04 24285   0.120E-01
   1 F= -.91607747E+03 E0= -.91603659E+03  d E =-.817683E-01
```

The transitions use 1080 bands on a 4×4×5 mesh, and are amplified 3e+06 times. These are VASP's rows round the strongest, with the energy in eV on its own scale and ε₂ along xx, yy and zz, cut of the off-diagonal columns, which aren't used:

```
   8875.745834209010      0.225696585966      0.218802585456      0.326068740921
   8875.769599365407      0.231159271725      0.215210447701      0.309420249349
   8875.793364521805      0.216374476413      0.220695541221      0.277885856291
   8875.817129678202      0.201208050061      0.242121778100      0.268196127700
   8875.840894834599      0.214462682250      0.280964067786      0.292911501351
   8875.864659990997      0.255215189665      0.329090901284      0.327839670981
   8875.888425147394      0.285120055869      0.366002935073      0.333572313659
   8875.912190303792      0.278665112121      0.370445273548      0.295408386716
   8875.935955460189      0.249587689245      0.342284022848      0.245097566576
   8875.959720616587      0.216807105524      0.301262359692      0.223940106586
   8875.983485772984      0.188142345799      0.270927853195      0.233818141761
   8876.007250929380      0.170533242870      0.256955736069      0.242854947913
   8876.031016085779      0.170619107731      0.240447755719      0.229680316252
```

In the strongest row the mean of xx, yy and zz is 0.328, so before any further broadening σ = 8875.9 eV × (0.328/3e+06) × 1114 Å³/(ħc = 1973.3 eV Å) = 0.0548 Mb, as 1 Å² is 100 Mb. The table's scale differs from the bands' by a constant, and on theirs that row is at 25.45 eV.

With the PAW file's arbitrary constant, the hole changes the energy by (-916.037) − (-861.911) = -54.126 eV, and the lowest empty level is at 7.109 eV, with the Fermi level at 7.116. So on the scale with that constant, which isn't the photon's energy, the transitions begin at -54.132 eV. This site stands for Cu2.

A hole in Zn1's 1s shell, on a 4×4×4 mesh. The settings with the hole are below, and then the last cycles without it and with it.

```
ENCUT = 450
LREAL = Auto
NBANDS = 484
ISMEAR = 0
SIGMA = 0.1
METAGGA = R2SCAN
ICORELEVEL = 2
CLNT = 3
CLN = 1
CLL = 0
CLZ = 1
NELECT = 889.0

       N       E                     dE             d eps       ncg     rms          rms(c)
DAV:   8    -0.861904886908E+03   -0.14416E-03   -0.23479E-03 33915   0.303E-01    0.603E-02
DAV:   9    -0.861904918245E+03   -0.31337E-04   -0.56415E-04 21480   0.230E-01
   1 F= -.86190492E+03 E0= -.86187065E+03  d E =-.685306E-01
the core state eigenenergies are
  57-  1s  -9579.4410  2s  -1169.6158  2p  -1016.5338  3s   -128.1579  3p    -81.5351

       N       E                     dE             d eps       ncg     rms          rms(c)
DAV:  10    -0.955931090434E+03   -0.57829E-05   -0.29037E-03 32670   0.198E-01    0.102E-01
DAV:  11    -0.955931107363E+03   -0.16929E-04   -0.71862E-04 21900   0.169E-01
   1 F= -.95593111E+03 E0= -.95588990E+03  d E =-.824196E-01
```

The transitions use 1080 bands on a 4×4×5 mesh, and are amplified 4e+06 times. These are VASP's rows round the strongest, with the energy in eV on its own scale and ε₂ along xx, yy and zz, cut of the off-diagonal columns, which aren't used:

```
   9548.940622869159      0.273300159380      0.321510431583      0.208040913952
   9548.964635914099      0.300731413131      0.380970547798      0.245733453451
   9548.988648959039      0.336330515036      0.422190441832      0.282279070561
   9549.012662003979      0.366407344071      0.437004293579      0.296233071539
   9549.036675048917      0.394191593043      0.448156912837      0.287988057983
   9549.060688093858      0.418535514239      0.459234497763      0.286583837317
   9549.084701138798      0.415028291560      0.441882803047      0.308441059197
   9549.108714183738      0.378108037309      0.390159810594      0.332627403126
   9549.132727228678      0.337828169633      0.336117663335      0.331648804712
   9549.156740273618      0.314183753120      0.302070385184      0.302848949655
   9549.180753318558      0.299759850886      0.283364461514      0.266915203956
   9549.204766363497      0.291654444480      0.275093628853      0.250004901819
   9549.228779408437      0.307623081255      0.282733716422      0.259855566264
```

In the strongest row the mean of xx, yy and zz is 0.388, so before any further broadening σ = 9549.1 eV × (0.388/4e+06) × 1114 Å³/(ħc = 1973.3 eV Å) = 0.0524 Mb, as 1 Å² is 100 Mb. The table's scale differs from the bands' by a constant, and on theirs that row is at 24.14 eV.

With the PAW file's arbitrary constant, the hole changes the energy by (-955.890) − (-861.871) = -94.019 eV, and the lowest empty level is at 7.190 eV, with the Fermi level at 7.194. So on the scale with that constant, which isn't the photon's energy, the transitions begin at -94.023 eV. This site stands for Zn1, Zn2.

A hole in Zn3's 1s shell, on a 4×4×4 mesh. The settings with the hole are below, and then the last cycles without it and with it.

```
ENCUT = 450
LREAL = Auto
NBANDS = 484
ISMEAR = 0
SIGMA = 0.1
METAGGA = R2SCAN
ICORELEVEL = 2
CLNT = 3
CLN = 1
CLL = 0
CLZ = 1
NELECT = 889.0

       N       E                     dE             d eps       ncg     rms          rms(c)
DAV:   8    -0.861908094224E+03   -0.94730E-04   -0.21280E-03 37965   0.316E-01    0.562E-02
DAV:   9    -0.861908155312E+03   -0.61088E-04   -0.54845E-04 21090   0.217E-01
   1 F= -.86190816E+03 E0= -.86187389E+03  d E =-.685224E-01
the core state eigenenergies are
  57-  1s  -9579.3366  2s  -1169.5290  2p  -1016.4465  3s   -128.0219  3p    -81.3957

       N       E                     dE             d eps       ncg     rms          rms(c)
DAV:  11    -0.956114119854E+03   -0.20996E-03   -0.23361E-03 30990   0.269E-01    0.810E-02
DAV:  12    -0.956114121752E+03   -0.18984E-05   -0.24768E-04 16500   0.107E-01
   1 F= -.95611412E+03 E0= -.95607186E+03  d E =-.845146E-01
```

The transitions use 1080 bands on a 4×4×5 mesh, and are amplified 4e+06 times. These are VASP's rows round the strongest, with the energy in eV on its own scale and ε₂ along xx, yy and zz, cut of the off-diagonal columns, which aren't used:

```
   9542.553175916468      0.392479079258      0.241819500519      0.256456131722
   9542.577185396125      0.365008655276      0.244147425373      0.253751635976
   9542.601194875780      0.336464606811      0.263795636341      0.254741972600
   9542.625204355438      0.334175500468      0.313997592032      0.278635349974
   9542.649213835095      0.358087876295      0.362694620350      0.321401777062
   9542.673223314750      0.384352507807      0.385333941373      0.353116616931
   9542.697232794408      0.384793762207      0.397539415919      0.345599346337
   9542.721242274065      0.360340043032      0.402670301916      0.303164311286
   9542.745251753722      0.328854013948      0.378626704663      0.257211787417
   9542.769261233378      0.297234657489      0.327027114826      0.231469476798
   9542.793270713035      0.270027207904      0.285552285786      0.225483866423
   9542.817280192692      0.251597895999      0.289880953369      0.225042099898
   9542.841289672348      0.238896342840      0.332494178462      0.223808984900
```

In the strongest row the mean of xx, yy and zz is 0.376, so before any further broadening σ = 9542.7 eV × (0.376/4e+06) × 1114 Å³/(ħc = 1973.3 eV Å) = 0.0507 Mb, as 1 Å² is 100 Mb. The table's scale differs from the bands' by a constant, and on theirs that row is at 17.75 eV.

With the PAW file's arbitrary constant, the hole changes the energy by (-956.072) − (-861.874) = -94.198 eV, and the lowest empty level is at 7.186 eV, with the Fermi level at 7.196. So on the scale with that constant, which isn't the photon's energy, the transitions begin at -94.208 eV. This site stands for Zn3, Zn4.

### Zn8Cu5, a competing phase

Within 0.02 Å its space group is I-43m, and its cell of 26 atoms has these vectors in Å, which fix x, y and z: a₁ = (-4.3510, 4.3510, 4.3510); a₂ = (4.3510, -4.3510, 4.3510); a₃ = (4.3510, 4.3510, -4.3510). Each atom's number in VASP's tables for this cell (a supercell has its own), its site and its fractional coordinates are:

```
  1 Cu1   0.65561 0.65561 0.65561
  2 Cu1   0.00000 0.34439 0.00000
  3 Cu1   0.00000 0.00000 0.34439
  4 Cu1   0.34439 0.00000 0.00000
  5 Cu2   0.64422 0.64422 0.00000
  6 Cu2   0.00000 0.64422 0.64422
  7 Cu2   0.00000 0.35578 0.35578
  8 Cu2   0.35578 0.35578 0.00000
  9 Cu2   0.35578 0.00000 0.35578
 10 Cu2   0.64422 0.00000 0.64422
 11 Zn1   0.21869 0.21869 0.21869
 12 Zn1   0.00000 0.00000 0.78131
 13 Zn1   0.00000 0.78131 0.00000
 14 Zn1   0.78131 0.00000 0.00000
 15 Zn2   0.62731 0.34763 0.34763
 16 Zn2   0.00000 0.65237 0.27967
 17 Zn2   0.00000 0.27967 0.65237
 18 Zn2   0.65237 0.00000 0.27967
 19 Zn2   0.72033 0.37269 0.72033
 20 Zn2   0.72033 0.72033 0.37269
 21 Zn2   0.65237 0.27967 0.00000
 22 Zn2   0.27967 0.65237 0.00000
 23 Zn2   0.27967 0.00000 0.65237
 24 Zn2   0.34763 0.62731 0.34763
 25 Zn2   0.34763 0.34763 0.62731
 26 Zn2   0.37269 0.72033 0.72033
```

| Site | Atoms in the cell | Neighbours (within 1.2 times either atom's nearest, as they are or scaled by covalent radii, with no atom but hydrogen between; a cation among anions lists only those) |
| --- | --- | --- |
| Cu1 | 4 | 9 Zn at 2.50–2.57 Å; 3 Cu at 2.65 Å |
| Cu2 | 6 | 10 Zn at 2.49–2.77 Å; 3 Cu at 2.51–2.65 Å |
| Zn1 | 4 | 6 Cu at 2.53–2.57 Å; 6 Zn at 2.60–2.69 Å |
| Zn2 | 12 | 6 Cu at 2.49–2.77 Å; 5 Zn at 2.58–2.60 Å |

Its holes are made in a supercell of 52 atoms, in which a hole's images lie at least 8.7 Å away. It has no gap, so the electron stays in the cell, at the Fermi level.

A hole in Cu1's 1s shell, on a 4×4×4 mesh. The settings with the hole are below, and then the last cycles without it and with it.

```
ENCUT = 450
LREAL = Auto
NBANDS = 326
ISMEAR = 0
SIGMA = 0.1
METAGGA = R2SCAN
ICORELEVEL = 2
CLNT = 1
CLN = 1
CLL = 0
CLZ = 1
NELECT = 605.0

       N       E                     dE             d eps       ncg     rms          rms(c)
DAV:   9    -0.507621669110E+03    0.88034E-04   -0.62185E-04  8643   0.190E-01    0.485E-02
DAV:  10    -0.507621645184E+03    0.23926E-04   -0.21002E-04  6168   0.134E-01
   1 F= -.50762165E+03 E0= -.50761032E+03  d E =-.226417E-01
the core state eigenenergies are
   1-  1s  -8905.9286  2s  -1076.3886  2p   -932.0422  3s   -116.1189  3p    -72.7102

       N       E                     dE             d eps       ncg     rms          rms(c)
DAV:  12    -0.562065761484E+03   -0.16578E-04   -0.63324E-04  9390   0.338E-01    0.852E-02
DAV:  13    -0.562065782765E+03   -0.21281E-04   -0.18231E-04  5583   0.749E-02
   1 F= -.56206578E+03 E0= -.56204899E+03  d E =-.335769E-01
```

The transitions use 720 bands on a 5×5×5 mesh, and are amplified 3e+06 times. These are VASP's rows round the strongest, with the energy in eV on its own scale and ε₂ along xx, yy and zz, cut of the off-diagonal columns, which aren't used:

```
   8873.037506904397      0.505271839232      0.505271839232      0.505271839232
   8873.061354506963      0.402530291128      0.402530291128      0.402530291128
   8873.085202109529      0.401451462591      0.401451462591      0.401451462591
   8873.109049712093      0.529950774418      0.529950774418      0.529950774418
   8873.132897314659      0.730992823700      0.730992823700      0.730992823700
   8873.156744917225      0.886061504356      0.886061504356      0.886061504356
   8873.180592519791      0.911043822171      0.911043822171      0.911043822171
   8873.204440122357      0.832779245155      0.832779245155      0.832779245155
   8873.228287724922      0.746710521105      0.746710521105      0.746710521105
   8873.252135327488      0.685033982283      0.685033982283      0.685033982283
   8873.275982930054      0.609331540499      0.609331540499      0.609331540499
   8873.299830532620      0.530770284399      0.530770284399      0.530770284399
   8873.323678135186      0.488710525560      0.488710525560      0.488710525560
```

In the strongest row the mean of xx, yy and zz is 0.911, so before any further broadening σ = 8873.2 eV × (0.911/3e+06) × 659 Å³/(ħc = 1973.3 eV Å) = 0.09 Mb, as 1 Å² is 100 Mb. The table's scale differs from the bands' by a constant, and on theirs that row is at 22.74 eV.

With the PAW file's arbitrary constant, the hole changes the energy by (-562.049) − (-507.610) = -54.439 eV, and the lowest empty level is at 5.116 eV, with the Fermi level at 5.262. So on the scale with that constant, which isn't the photon's energy, the transitions begin at -54.584 eV. This site stands for Cu1.

A hole in Cu2's 1s shell, on a 4×4×4 mesh. The settings with the hole are below, and then the last cycles without it and with it.

```
ENCUT = 450
LREAL = Auto
NBANDS = 326
ISMEAR = 0
SIGMA = 0.1
METAGGA = R2SCAN
ICORELEVEL = 2
CLNT = 1
CLN = 1
CLL = 0
CLZ = 1
NELECT = 605.0

       N       E                     dE             d eps       ncg     rms          rms(c)
DAV:   9    -0.507614826731E+03    0.89334E-04   -0.57644E-04 12951   0.190E-01    0.390E-02
DAV:  10    -0.507614820417E+03    0.63145E-05   -0.16729E-04 11025   0.922E-02
   1 F= -.50761482E+03 E0= -.50760352E+03  d E =-.226106E-01
the core state eigenenergies are
   1-  1s  -8905.6745  2s  -1076.1059  2p   -931.7612  3s   -115.8779  3p    -72.4729

       N       E                     dE             d eps       ncg     rms          rms(c)
DAV:  13    -0.562254551396E+03   -0.69359E-04   -0.18216E-04  9855   0.878E-02    0.606E-02
DAV:  14    -0.562254571173E+03   -0.19777E-04   -0.58519E-05  7539   0.402E-02
   1 F= -.56225457E+03 E0= -.56223745E+03  d E =-.342473E-01
```

The transitions use 720 bands on a 5×5×5 mesh, and are amplified 3e+06 times. These are VASP's rows round the strongest, with the energy in eV on its own scale and ε₂ along xx, yy and zz, cut of the off-diagonal columns, which aren't used:

```
   8873.049645771069      0.390408374592      0.390408374592      0.422689634815
   8873.073507485473      0.430787366840      0.430787366840      0.421520486398
   8873.097369199877      0.505111580942      0.505111580942      0.493208400607
   8873.121230914281      0.547302842010      0.547302842010      0.595974033911
   8873.145092628687      0.578430109481      0.578430109481      0.713266097218
   8873.168954343091      0.671351501506      0.671351501506      0.824630709542
   8873.192816057495      0.788492891919      0.788492891919      0.851626899440
   8873.216677771899      0.830813635468      0.830813635468      0.751358171113
   8873.240539486304      0.793744382053      0.793744382053      0.609172772106
   8873.264401200709      0.723072998785      0.723072998785      0.520857271464
   8873.288262915114      0.627127571693      0.627127571693      0.486316257325
   8873.312124629518      0.512130977905      0.512130977905      0.463400341107
   8873.335986343922      0.408464915711      0.408464915711      0.439708633360
```

In the strongest row the mean of xx, yy and zz is 0.81, so before any further broadening σ = 8873.2 eV × (0.81/3e+06) × 659 Å³/(ħc = 1973.3 eV Å) = 0.08 Mb, as 1 Å² is 100 Mb. The table's scale differs from the bands' by a constant, and on theirs that row is at 22.75 eV.

With the PAW file's arbitrary constant, the hole changes the energy by (-562.237) − (-507.604) = -54.634 eV, and the lowest empty level is at 5.118 eV, with the Fermi level at 5.263. So on the scale with that constant, which isn't the photon's energy, the transitions begin at -54.779 eV. This site stands for Cu2.

A hole in Zn1's 1s shell, on a 4×4×4 mesh. The settings with the hole are below, and then the last cycles without it and with it.

```
ENCUT = 450
LREAL = Auto
NBANDS = 326
ISMEAR = 0
SIGMA = 0.1
METAGGA = R2SCAN
ICORELEVEL = 2
CLNT = 2
CLN = 1
CLL = 0
CLZ = 1
NELECT = 605.0

       N       E                     dE             d eps       ncg     rms          rms(c)
DAV:   9    -0.507583665766E+03    0.89435E-04   -0.33554E-04  7320   0.114E-01    0.209E-02
DAV:  10    -0.507583675641E+03   -0.98745E-05   -0.68481E-05  4584   0.102E-01
   1 F= -.50758368E+03 E0= -.50757236E+03  d E =-.226257E-01
the core state eigenenergies are
  21-  1s  -9581.1217  2s  -1171.3230  2p  -1018.2402  3s   -129.8003  3p    -83.1742

       N       E                     dE             d eps       ncg     rms          rms(c)
DAV:  13    -0.601955814061E+03   -0.24335E-04   -0.57566E-04  8274   0.199E-01    0.288E-02
DAV:  14    -0.601955815053E+03   -0.99181E-06   -0.58505E-05  4656   0.691E-02
   1 F= -.60195582E+03 E0= -.60194000E+03  d E =-.316280E-01
```

The transitions use 720 bands on a 5×5×5 mesh, and are amplified 4e+06 times. These are VASP's rows round the strongest, with the energy in eV on its own scale and ε₂ along xx, yy and zz, cut of the off-diagonal columns, which aren't used:

```
   9541.856474843495      0.499881861668      0.499881861668      0.499881861668
   9541.880588828830      0.371300060229      0.371300060229      0.371300060229
   9541.904702814165      0.318233688806      0.318233688806      0.318233688806
   9541.928816799500      0.376409845269      0.376409845269      0.376409845269
   9541.952930784835      0.584355158712      0.584355158712      0.584355158712
   9541.977044770170      0.889231465490      0.889231465490      0.889231465490
   9542.001158755505      1.091161594053      1.091161594053      1.091161594053
   9542.025272740841      1.076067910999      1.076067910999      1.076067910999
   9542.049386726176      0.958673153848      0.958673153848      0.958673153848
   9542.073500711511      0.873981162573      0.873981162573      0.873981162573
   9542.097614696846      0.833945576723      0.833945576723      0.833945576723
   9542.121728682181      0.790711452494      0.790711452494      0.790711452494
   9542.145842667516      0.682976541469      0.682976541469      0.682976541469
```

In the strongest row the mean of xx, yy and zz is 1.09, so before any further broadening σ = 9542.0 eV × (1.09/4e+06) × 659 Å³/(ħc = 1973.3 eV Å) = 0.0869 Mb, as 1 Å² is 100 Mb. The table's scale differs from the bands' by a constant, and on theirs that row is at 17.06 eV.

With the PAW file's arbitrary constant, the hole changes the energy by (-601.940) − (-507.572) = -94.368 eV, and the lowest empty level is at 5.247 eV, with the Fermi level at 5.385. So on the scale with that constant, which isn't the photon's energy, the transitions begin at -94.506 eV. This site stands for Zn1.

A hole in Zn2's 1s shell, on a 4×4×4 mesh. The settings with the hole are below, and then the last cycles without it and with it.

```
ENCUT = 450
LREAL = Auto
NBANDS = 326
ISMEAR = 0
SIGMA = 0.1
METAGGA = R2SCAN
ICORELEVEL = 2
CLNT = 2
CLN = 1
CLL = 0
CLZ = 1
NELECT = 605.0

       N       E                     dE             d eps       ncg     rms          rms(c)
DAV:   8    -0.507581745015E+03    0.60176E-05   -0.18260E-03 22500   0.445E-01    0.621E-02
DAV:   9    -0.507581766659E+03   -0.21645E-04   -0.40720E-04 16850   0.329E-01
   1 F= -.50758177E+03 E0= -.50757046E+03  d E =-.226121E-01
the core state eigenenergies are
  21-  1s  -9581.1023  2s  -1171.2908  2p  -1018.2091  3s   -129.7700  3p    -83.1437

       N       E                     dE             d eps       ncg     rms          rms(c)
DAV:  12    -0.601933040953E+03    0.10454E-03   -0.22275E-04 14080   0.296E-01    0.455E-02
DAV:  13    -0.601933031842E+03    0.91109E-05   -0.41659E-04 15670   0.180E-01
   1 F= -.60193303E+03 E0= -.60191572E+03  d E =-.346274E-01
```

The transitions use 720 bands on a 5×5×5 mesh, and are amplified 4e+06 times. These are VASP's rows round the strongest, with the energy in eV on its own scale and ε₂ along xx, yy and zz, cut of the off-diagonal columns, which aren't used:

```
   9541.933217945430      0.265363784209      0.311462704822      0.311462704822
   9541.957333239883      0.336089939488      0.483854096582      0.483854096582
   9541.981448534334      0.415916557695      0.649798916251      0.649798916251
   9542.005563828787      0.519779448085      0.749891447991      0.749891447991
   9542.029679123238      0.651188240317      0.792015565101      0.792015565101
   9542.053794417690      0.760741723053      0.798886842797      0.798886842797
   9542.077909712141      0.810189834224      0.774864726610      0.774864726610
   9542.102025006594      0.809894390991      0.718476104188      0.718476104188
   9542.126140301047      0.754865460454      0.633847541559      0.633847541559
   9542.150255595498      0.631987685993      0.535355538787      0.535355538787
   9542.174370889950      0.484447576235      0.439296579465      0.439296579465
   9542.198486184401      0.362126378899      0.348349104073      0.348349104073
   9542.222601478854      0.272251461992      0.266700344614      0.266700344614
```

In the strongest row the mean of xx, yy and zz is 0.787, so before any further broadening σ = 9542.1 eV × (0.787/4e+06) × 659 Å³/(ħc = 1973.3 eV Å) = 0.0627 Mb, as 1 Å² is 100 Mb. The table's scale differs from the bands' by a constant, and on theirs that row is at 17.13 eV.

With the PAW file's arbitrary constant, the hole changes the energy by (-601.916) − (-507.570) = -94.345 eV, and the lowest empty level is at 5.236 eV, with the Fermi level at 5.383. So on the scale with that constant, which isn't the photon's energy, the transitions begin at -94.493 eV. This site stands for Zn2.

### Cu4Si, a competing phase

Within 0.02 Å its space group is P213, and its cell of 20 atoms has these vectors in Å, which fix x, y and z: a₁ = (6.1296, 0.0000, 0.0000); a₂ = (0.0000, 6.1296, 0.0000); a₃ = (0.0000, 0.0000, 6.1296). Each atom's number in VASP's tables for this cell (a supercell has its own), its site and its fractional coordinates are:

```
  1 Si1   0.05926 0.05926 0.05926
  2 Si1   0.44074 0.94074 0.55926
  3 Si1   0.94074 0.55926 0.44074
  4 Si1   0.55926 0.44074 0.94074
  5 Cu1   0.12131 0.20546 0.45069
  6 Cu1   0.37869 0.79454 0.95070
  7 Cu1   0.87869 0.70546 0.04931
  8 Cu1   0.45069 0.12131 0.20546
  9 Cu1   0.62131 0.29454 0.54931
 10 Cu1   0.95070 0.37869 0.79454
 11 Cu1   0.04931 0.87869 0.70546
 12 Cu1   0.54931 0.62131 0.29454
 13 Cu1   0.20546 0.45069 0.12131
 14 Cu1   0.70546 0.04931 0.87869
 15 Cu1   0.29454 0.54931 0.62131
 16 Cu1   0.79454 0.95070 0.37869
 17 Cu2   0.68744 0.68744 0.68744
 18 Cu2   0.81256 0.31256 0.18744
 19 Cu2   0.31256 0.18744 0.81256
 20 Cu2   0.18744 0.81256 0.31256
```

| Site | Atoms in the cell | Neighbours (within 1.2 times either atom's nearest, as they are or scaled by covalent radii, with no atom but hydrogen between; a cation among anions lists only those) |
| --- | --- | --- |
| Si1 | 4 | 12 Cu at 2.31–2.63 Å |
| Cu1 | 12 | 3 Si at 2.44–2.63 Å; 9 Cu at 2.51–2.58 Å |
| Cu2 | 4 | 3 Si at 2.31 Å; 9 Cu at 2.51–2.58 Å |

Its holes are made in a supercell of 40 atoms, in which a hole's images lie at least 8.7 Å away. It has no gap, so the electron stays in the cell, at the Fermi level.

A hole in Si1's 1s shell, on a 5×5×5 mesh. The settings with the hole are below, and then the last cycles without it and with it.

```
ENCUT = 450
LREAL = Auto
NBANDS = 214
ISMEAR = 0
SIGMA = 0.1
NELECT = 393.0
METAGGA = R2SCAN
ICORELEVEL = 2
CLNT = 1
CLN = 1
CLL = 0
CLZ = 1

       N       E                     dE             d eps       ncg     rms          rms(c)
DAV:   9    -0.418992136264E+03   -0.12612E-03   -0.22707E-03 11349   0.437E-01    0.596E-02
DAV:  10    -0.418992124147E+03    0.12117E-04   -0.15402E-04  7722   0.186E-01
   1 F= -.41899212E+03 E0= -.41897174E+03  d E =-.407745E-01
the core state eigenenergies are
   1-  1s  -1799.1624

       N       E                     dE             d eps       ncg     rms          rms(c)
DAV:  12    -0.862708261981E+03   -0.61654E-05   -0.41208E-04 11538   0.146E-01    0.273E-02
DAV:  13    -0.862708259299E+03    0.26823E-05   -0.12073E-04  7443   0.111E-01
   1 F= -.86270826E+03 E0= -.86269142E+03  d E =-.336788E-01
```

The transitions use 480 bands on a 5×6×5 mesh, and are amplified 100000 times. These are VASP's rows round the strongest, with the energy in eV on its own scale and ε₂ along xx, yy and zz, cut of the off-diagonal columns, which aren't used:

```
   1797.727974504866      0.348127087977      0.348127087977      0.348127087977
   1797.765864612745      0.427163772539      0.427163772539      0.427163772539
   1797.803754720624      0.421132962891      0.421132962891      0.421132962891
   1797.841644828503      0.408546304279      0.408546304279      0.408546304279
   1797.879534936382      0.433620938415      0.433620938415      0.433620938415
   1797.917425044261      0.544470731680      0.544470731680      0.544470731680
   1797.955315152140      0.597392626215      0.597392626215      0.597392626215
   1797.993205260018      0.522901271730      0.522901271730      0.522901271730
   1798.031095367897      0.474995150855      0.474995150855      0.474995150855
   1798.068985475776      0.424001089929      0.424001089929      0.424001089929
   1798.106875583655      0.341758116439      0.341758116439      0.341758116439
   1798.144765691534      0.312069976397      0.312069976397      0.312069976397
   1798.182655799413      0.352802352481      0.352802352481      0.352802352481
```

In the strongest row the mean of xx, yy and zz is 0.597, so before any further broadening σ = 1798.0 eV × (0.597/100000) × 461 Å³/(ħc = 1973.3 eV Å) = 0.251 Mb, as 1 Å² is 100 Mb. The table's scale differs from the bands' by a constant, and on theirs that row is at 11.28 eV.

With the PAW file's arbitrary constant, the hole changes the energy by (-862.691) − (-418.972) = -443.720 eV, and the lowest empty level is at 9.213 eV, with the Fermi level at 9.222. So on the scale with that constant, which isn't the photon's energy, the transitions begin at -443.728 eV. This site stands for Si1.

A hole in Cu1's 1s shell, on a 5×5×5 mesh. The settings with the hole are below, and then the last cycles without it and with it.

```
ENCUT = 450
LREAL = Auto
NBANDS = 210
ISMEAR = 0
SIGMA = 0.1
METAGGA = R2SCAN
ICORELEVEL = 2
CLNT = 2
CLN = 1
CLL = 0
CLZ = 1
NELECT = 385.0

       N       E                     dE             d eps       ncg     rms          rms(c)
DAV:  12    -0.419751000687E+03    0.53522E-04   -0.38219E-04 29835   0.175E-01    0.253E-02
DAV:  13    -0.419750992751E+03    0.79364E-05   -0.16015E-04 20043   0.159E-01
   1 F= -.41975099E+03 E0= -.41973060E+03  d E =-.407908E-01
the core state eigenenergies are
   9-  1s  -8901.6547  2s  -1072.0976  2p   -927.7511  3s   -111.9056  3p    -68.5037

       N       E                     dE             d eps       ncg     rms          rms(c)
DAV:  13    -0.474322611735E+03   -0.12418E-03   -0.16788E-04 18108   0.894E-02    0.793E-02
DAV:  14    -0.474322630690E+03   -0.18955E-04   -0.46218E-05 15390   0.428E-02
   1 F= -.47432263E+03 E0= -.47430666E+03  d E =-.319404E-01
```

The transitions use 480 bands on a 5×6×5 mesh, and are amplified 3e+06 times. These are VASP's rows round the strongest, with the energy in eV on its own scale and ε₂ along xx, yy and zz, cut of the off-diagonal columns, which aren't used:

```
   8874.305537916125      0.612627269244      0.675620386194      0.540141133628
   8874.329373118830      0.602855839878      0.750347126402      0.627869663421
   8874.353208321532      0.599637170682      0.819235501081      0.697692255253
   8874.377043524235      0.603118563594      0.873533749927      0.748064329957
   8874.400878726938      0.618429569606      0.898701114162      0.781754012979
   8874.424713929640      0.649810495303      0.900646396023      0.803438950516
   8874.448549132343      0.670974170259      0.883562488510      0.814007952399
   8874.472384335046      0.658296590066      0.850995089090      0.804227033509
   8874.496219537748      0.633607089514      0.824237453276      0.765928005395
   8874.520054740451      0.620880111164      0.802362779907      0.702285800040
   8874.543889943154      0.595908161942      0.763392706505      0.631559034892
   8874.567725145856      0.532858094391      0.725016198352      0.593536492951
   8874.591560348559      0.456312686401      0.713897642746      0.612195306547
```

In the strongest row the mean of xx, yy and zz is 0.79, so before any further broadening σ = 8874.4 eV × (0.79/3e+06) × 461 Å³/(ħc = 1973.3 eV Å) = 0.0545 Mb, as 1 Å² is 100 Mb. The table's scale differs from the bands' by a constant, and on theirs that row is at 24.01 eV.

With the PAW file's arbitrary constant, the hole changes the energy by (-474.307) − (-419.731) = -54.576 eV, and the lowest empty level is at 9.302 eV, with the Fermi level at 9.320. So on the scale with that constant, which isn't the photon's energy, the transitions begin at -54.594 eV. This site stands for Cu1.

A hole in Cu2's 1s shell, on a 5×5×5 mesh. The settings with the hole are below, and then the last cycles without it and with it.

```
ENCUT = 450
LREAL = Auto
NBANDS = 210
ISMEAR = 0
SIGMA = 0.1
METAGGA = R2SCAN
ICORELEVEL = 2
CLNT = 2
CLN = 1
CLL = 0
CLZ = 1
NELECT = 385.0

       N       E                     dE             d eps       ncg     rms          rms(c)
DAV:  12    -0.419767020102E+03    0.33842E-04   -0.72066E-04 12174   0.193E-01    0.426E-02
DAV:  13    -0.419767008410E+03    0.11692E-04   -0.12207E-04  6108   0.124E-01
   1 F= -.41976701E+03 E0= -.41974662E+03  d E =-.407700E-01
the core state eigenenergies are
   9-  1s  -8902.3749  2s  -1072.9206  2p   -928.5679  3s   -112.5930  3p    -69.1818

       N       E                     dE             d eps       ncg     rms          rms(c)
DAV:  11    -0.473798644477E+03   -0.41747E-04   -0.53597E-04 10599   0.266E-01    0.448E-01
DAV:  12    -0.473798681600E+03   -0.37122E-04   -0.21753E-04  7008   0.131E-01
   1 F= -.47379868E+03 E0= -.47378345E+03  d E =-.304712E-01
```

The transitions use 480 bands on a 5×6×5 mesh, and are amplified 3e+06 times. These are VASP's rows round the strongest, with the energy in eV on its own scale and ε₂ along xx, yy and zz, cut of the off-diagonal columns, which aren't used:

```
   8874.678389991459      0.548581781188      0.548581781188      0.548581781188
   8874.702226220697      0.511978871059      0.511978871059      0.511978871059
   8874.726062449934      0.492860146771      0.492860146771      0.492860146771
   8874.749898679172      0.531554088905      0.531554088905      0.531554088905
   8874.773734908411      0.645201021157      0.645201021157      0.645201021157
   8874.797571137649      0.796496689667      0.796496689667      0.796496689667
   8874.821407366886      0.893461599734      0.893461599734      0.893461599734
   8874.845243596124      0.869358060926      0.869358060926      0.869358060926
   8874.869079825363      0.763422948410      0.763422948410      0.763422948410
   8874.892916054599      0.662817684674      0.662817684674      0.662817684674
   8874.916752283838      0.603740437285      0.603740437285      0.603740437285
   8874.940588513076      0.572953730312      0.572953730312      0.572953730312
   8874.964424742315      0.549540984103      0.549540984103      0.549540984103
```

In the strongest row the mean of xx, yy and zz is 0.893, so before any further broadening σ = 8874.8 eV × (0.893/3e+06) × 461 Å³/(ħc = 1973.3 eV Å) = 0.0617 Mb, as 1 Å² is 100 Mb. The table's scale differs from the bands' by a constant, and on theirs that row is at 24.38 eV.

With the PAW file's arbitrary constant, the hole changes the energy by (-473.783) − (-419.747) = -54.037 eV, and the lowest empty level is at 9.295 eV, with the Fermi level at 9.310. So on the scale with that constant, which isn't the photon's energy, the transitions begin at -54.052 eV. This site stands for Cu2.

### Si, a competing phase

Within 0.02 Å its space group is Fd-3m, and its cell of 2 atoms has these vectors in Å, which fix x, y and z: a₁ = (0.0000, 2.7163, 2.7163); a₂ = (2.7163, 0.0000, 2.7163); a₃ = (2.7163, 2.7163, 0.0000). Each atom's number in VASP's tables for this cell (a supercell has its own), its site and its fractional coordinates are:

```
  1 Si1   0.25000 0.25000 0.25000
  2 Si1   0.00000 0.00000 0.00000
```

| Site | Atoms in the cell | Neighbours (within 1.2 times either atom's nearest, as they are or scaled by covalent radii, with no atom but hydrogen between; a cation among anions lists only those) |
| --- | --- | --- |
| Si1 | 2 | 4 Si at 2.35 Å |

Its holes are made in a supercell of 26 atoms, in which a hole's images lie at least 8.6 Å away. The electron leaves the cell, whose charge a uniform background cancels.

With this electronic permittivity, from r²SCAN for independent particles, the images' energy is 0.215 eV.

```
  frequency dependent      REAL DIELECTRIC FUNCTION (independent particle, no local field effects) density-density
     E(ev)        X           Y           Z          XY          YZ          ZX
  --------------------------------------------------------------------------------------------------------------
    0.000000   12.029991   12.029991   12.029991    0.000000    0.000000   -0.000000
```

A hole in Si1's 1s shell, on a 3×3×3 mesh. The settings with the hole are below, and then the last cycles without it and with it.

```
ENCUT = 450
LREAL = Auto
NBANDS = 64
ISMEAR = 0
SIGMA = 0.03
NELECT = 112.0
METAGGA = R2SCAN
ICORELEVEL = 2
CLNT = 1
CLN = 1
CLL = 0
CLZ = 1

       N       E                     dE             d eps       ncg     rms          rms(c)
DAV:   4    -0.227419668175E+03   -0.48453E-03   -0.72187E-04  1096   0.269E-01    0.101E-01
DAV:   5    -0.227419656552E+03    0.11624E-04   -0.33006E-05   528   0.556E-02
   1 F= -.22741966E+03 E0= -.22741966E+03  d E =-.196690E-73
the core state eigenenergies are
   1-  1s  -1801.3927

       N       E                     dE             d eps       ncg     rms          rms(c)
DAV:  10    -0.677918952822E+03   -0.25040E-04   -0.88496E-04  1048   0.150E-01    0.496E-02
DAV:  11    -0.677918950324E+03    0.24975E-05   -0.52975E-05   552   0.315E-02
   1 F= -.67791895E+03 E0= -.67791895E+03  d E =-.236109E-51
```

The transitions use 352 bands on a 4×4×4 mesh, and are amplified 100000 times. These are VASP's rows round the strongest, with the energy in eV on its own scale and ε₂ along xx, yy and zz, cut of the off-diagonal columns, which aren't used:

```
   1794.565754492218      0.460897288562      0.460897288562      0.460897288562
   1794.603305528880      0.440501753044      0.440501753044      0.440501753044
   1794.640856565542      0.487117135781      0.487117135781      0.487117135781
   1794.678407602204      0.494969587476      0.494969587476      0.494969587476
   1794.715958638866      0.555614633289      0.555614633289      0.555614633289
   1794.753509675528      0.736764305296      0.736764305296      0.736764305296
   1794.791060712190      0.771047623934      0.771047623934      0.771047623934
   1794.828611748852      0.682253607638      0.682253607638      0.682253607638
   1794.866162785514      0.544465095111      0.544465095111      0.544465095111
   1794.903713822176      0.431024704073      0.431024704073      0.431024704073
   1794.941264858838      0.356583949544      0.356583949544      0.356583949544
   1794.978815895500      0.264988170697      0.264988170697      0.264988170697
   1795.016366932162      0.305608095005      0.305608095005      0.305608095005
```

In the strongest row the mean of xx, yy and zz is 0.771, so before any further broadening σ = 1794.8 eV × (0.771/100000) × 521 Å³/(ħc = 1973.3 eV Å) = 0.365 Mb, as 1 Å² is 100 Mb. The table's scale differs from the bands' by a constant, and on theirs that row is at 8.11 eV.

With the PAW file's arbitrary constant, the hole changes the energy by (-677.919) − (-227.420) = -450.499 eV, and the lowest empty level is at 6.453 eV. So on the scale with that constant, which isn't the photon's energy, the transitions begin at -444.046 eV. This site stands for Si1.

### The spectra

Each is the mean over directions and sites, broadened by a Gaussian of 0.7 eV and a Lorentzian of 0.4 eV. Energies are counted from where the reference's curve first reaches half its greatest height. Two crystals' maxima need not be the same features. So the reference's whole curve is moved, in steps of 0.01 eV up to 4 either way, and scaled, until it fits the other best by least squares, leaving out the last 4 eV. The misfit is the root mean square of what is left, as a share of the curve's own, and the shift is given only where that is under 15%. Transitions are kept up to 20 eV above the lowest empty level, or until bands run out, so an edge with weak low states ends soon after its main peak. A charged cell's images would raise a tightly bound final state by their energy and lower a free one by as much, so they aren't corrected for. The error bar is the largest of the difference between two crystals' image energies, the fit's own uncertainty, taken as half the range of shifts whose misfit is within a tenth of the best, and the spectra's step of 0.05 eV. In F1-1 these sites' edges stand in for their element's other sites: Cu1 and Cu2 (of 3 sites); Zn1 and Zn3 (of 4 sites).

#### Si

The curves' zero, the half height of Cu4Si's, lies at -443.66 eV on the scale with the file's constant. The cross-sections are in Mb per atom.

| Energy (eV) | Zn4Cu5Si2 (F1) | Cu4Si | Si |
| --- | --- | --- | --- |
| -3.40 | 0.00126 | 0.00125 | 0.00148 |
| -3.15 | 0.00152 | 0.00148 | 0.00174 |
| -2.90 | 0.00182 | 0.00175 | 0.00204 |
| -2.65 | 0.00219 | 0.0021 | 0.00243 |
| -2.40 | 0.00265 | 0.0025 | 0.0029 |
| -2.15 | 0.00323 | 0.00304 | 0.00353 |
| -1.90 | 0.00401 | 0.00373 | 0.00447 |
| -1.65 | 0.00512 | 0.00468 | 0.00584 |
| -1.40 | 0.0069 | 0.0061 | 0.00747 |
| -1.15 | 0.0103 | 0.0085 | 0.00933 |
| -0.90 | 0.0173 | 0.0133 | 0.0123 |
| -0.65 | 0.0295 | 0.0235 | 0.0181 |
| -0.40 | 0.0456 | 0.0426 | 0.0291 |
| -0.15 | 0.0606 | 0.0693 | 0.0466 |
| +0.10 | 0.0728 | 0.0938 | 0.0713 |
| +0.35 | 0.0853 | 0.107 | 0.103 |
| +0.60 | 0.101 | 0.113 | 0.139 |
| +0.85 | 0.118 | 0.119 | 0.172 |
| +1.10 | 0.135 | 0.13 | 0.195 |
| +1.35 | 0.149 | 0.139 | 0.205 |
| +1.60 | 0.16 | 0.145 | 0.206 |
| +1.85 | 0.167 | 0.147 | 0.204 |
| +2.10 | 0.171 | 0.143 | 0.201 |
| +2.35 | 0.172 | 0.134 | 0.19 |
| +2.60 | 0.174 | 0.13 | 0.174 |
| +2.85 | 0.179 | 0.132 | 0.161 |
| +3.10 | 0.183 | 0.136 | 0.153 |
| +3.35 | 0.187 | 0.139 | 0.147 |
| +3.60 | 0.189 | 0.142 | 0.141 |
| +3.85 | 0.188 | 0.142 | 0.137 |
| +4.10 | 0.185 | 0.142 | 0.135 |
| +4.35 | 0.181 | 0.142 | 0.133 |
| +4.60 | 0.177 | 0.146 | 0.131 |
| +4.85 | 0.172 | 0.154 | 0.129 |
| +5.10 | 0.167 | 0.161 | 0.127 |
| +5.35 | 0.162 | 0.166 | 0.126 |
| +5.60 | 0.157 | 0.167 | 0.127 |
| +5.85 | 0.153 | 0.169 | 0.129 |
| +6.10 | 0.151 | 0.169 | 0.128 |
| +6.35 | 0.149 | 0.165 | 0.127 |
| +6.60 | 0.144 | 0.157 | 0.126 |
| +6.85 | 0.137 | 0.149 | 0.128 |
| +7.10 | 0.131 | 0.142 | 0.132 |
| +7.35 | 0.128 | 0.138 | 0.135 |
| +7.60 | 0.127 | 0.138 | 0.134 |
| +7.85 | 0.126 | 0.138 | 0.13 |
| +8.10 | 0.123 | 0.14 | 0.124 |
| +8.35 | 0.119 | 0.143 | 0.119 |
| +8.60 | 0.116 | 0.146 | 0.118 |
| +8.85 | 0.116 | 0.148 | 0.121 |
| +9.10 | 0.115 | 0.15 | 0.125 |
| +9.35 | 0.115 | 0.153 | 0.129 |
| +9.60 | 0.116 | 0.155 | 0.129 |
| +9.85 | 0.117 | 0.155 | 0.126 |
| +10.10 | 0.117 | 0.152 | 0.121 |
| +10.35 | 0.117 | 0.146 | 0.12 |
| +10.60 | 0.119 | 0.14 | 0.12 |
| +10.85 | 0.123 | 0.136 | 0.122 |
| +11.10 | 0.126 | 0.134 | 0.125 |
| +11.35 | 0.128 | 0.134 | 0.132 |
| +11.60 | 0.128 | 0.137 | 0.137 |
| +11.85 | 0.128 | 0.141 | 0.14 |
| +12.10 | 0.128 | 0.145 | 0.144 |
| +12.35 | 0.128 | 0.148 | 0.147 |
| +12.60 | 0.129 | 0.149 | 0.146 |
| +12.85 | 0.13 | 0.147 | 0.142 |
| +13.10 | 0.129 | 0.142 | 0.141 |
| +13.35 | 0.126 | 0.137 | 0.144 |
| +13.60 | 0.122 | 0.132 | 0.146 |
| +13.85 | 0.119 | 0.127 | 0.144 |
| +14.10 | 0.117 | 0.123 | 0.137 |
| +14.35 | 0.117 | 0.12 | 0.128 |
| +14.60 | 0.117 | 0.119 | 0.118 |
| +14.85 | 0.117 | 0.117 | 0.11 |
| +15.10 | 0.115 | 0.115 | 0.103 |
| +15.35 | 0.11 | 0.114 | 0.0962 |
| +15.60 | 0.105 | 0.113 | 0.0916 |
| +15.85 | 0.101 | 0.111 | 0.0917 |
| +16.10 | 0.1 | 0.107 | 0.0963 |
| +16.35 | 0.0996 | 0.1 | 0.101 |
| +16.60 | 0.0988 | 0.0924 | 0.105 |
| +16.85 | 0.0967 | 0.0857 | 0.108 |
| +17.10 | 0.0933 | 0.0816 | 0.109 |
| +17.35 | 0.0899 | 0.0801 | 0.106 |
| +17.60 | 0.0874 | 0.08 | 0.101 |
| +17.85 | 0.0851 | 0.0802 | 0.0996 |
| +18.10 | 0.082 | 0.0797 | 0.104 |
| +18.35 | 0.0784 | 0.0777 | 0.108 |
| +18.60 |  | 0.0738 |  |

#### Cu

The curves' zero, the half height of Zn8Cu5's, lies at -48.77 eV on the scale with the file's constant. The cross-sections are in Mb per atom.

| Energy (eV) | Zn4Cu5Si2 (F1) | Zn8Cu5 | Cu4Si |
| --- | --- | --- | --- |
| -9.00 | 0.0000831 | 0.000118 | 0.000124 |
| -8.75 | 0.000102 | 0.000143 | 0.000149 |
| -8.50 | 0.000123 | 0.000172 | 0.000178 |
| -8.25 | 0.000149 | 0.000207 | 0.000215 |
| -8.00 | 0.000181 | 0.00025 | 0.000262 |
| -7.75 | 0.000219 | 0.000306 | 0.000322 |
| -7.50 | 0.000269 | 0.000385 | 0.000402 |
| -7.25 | 0.00033 | 0.000504 | 0.000516 |
| -7.00 | 0.000411 | 0.000709 | 0.000697 |
| -6.75 | 0.000526 | 0.00112 | 0.00103 |
| -6.50 | 0.000707 | 0.00193 | 0.00172 |
| -6.25 | 0.00104 | 0.00325 | 0.00309 |
| -6.00 | 0.00174 | 0.00484 | 0.0053 |
| -5.75 | 0.00307 | 0.00648 | 0.00785 |
| -5.50 | 0.00497 | 0.00822 | 0.00991 |
| -5.25 | 0.00687 | 0.00986 | 0.0111 |
| -5.00 | 0.00829 | 0.011 | 0.0115 |
| -4.75 | 0.0094 | 0.0116 | 0.0115 |
| -4.50 | 0.0105 | 0.0118 | 0.0113 |
| -4.25 | 0.0116 | 0.0114 | 0.0112 |
| -4.00 | 0.0124 | 0.0111 | 0.0117 |
| -3.75 | 0.0131 | 0.0111 | 0.0125 |
| -3.50 | 0.0139 | 0.0121 | 0.0135 |
| -3.25 | 0.015 | 0.0137 | 0.0142 |
| -3.00 | 0.0161 | 0.0151 | 0.015 |
| -2.75 | 0.0174 | 0.0154 | 0.0159 |
| -2.50 | 0.0187 | 0.0151 | 0.0168 |
| -2.25 | 0.0201 | 0.0148 | 0.0177 |
| -2.00 | 0.0215 | 0.0152 | 0.0185 |
| -1.75 | 0.0226 | 0.0165 | 0.0191 |
| -1.50 | 0.0232 | 0.0181 | 0.0196 |
| -1.25 | 0.0234 | 0.0194 | 0.02 |
| -1.00 | 0.0236 | 0.0204 | 0.0205 |
| -0.75 | 0.0239 | 0.0211 | 0.0213 |
| -0.50 | 0.0243 | 0.022 | 0.0221 |
| -0.25 | 0.0248 | 0.0231 | 0.023 |
| +0.00 | 0.0254 | 0.0241 | 0.0238 |
| +0.25 | 0.0261 | 0.0252 | 0.0247 |
| +0.50 | 0.0268 | 0.0268 | 0.0254 |
| +0.75 | 0.0275 | 0.0288 | 0.0259 |
| +1.00 | 0.0282 | 0.0308 | 0.0264 |
| +1.25 | 0.0288 | 0.0328 | 0.0271 |
| +1.50 | 0.0294 | 0.0348 | 0.0279 |
| +1.75 | 0.0296 | 0.0369 | 0.0289 |
| +2.00 | 0.0297 | 0.039 | 0.0298 |
| +2.25 | 0.0299 | 0.0402 | 0.0303 |
| +2.50 | 0.0303 | 0.0404 | 0.0305 |
| +2.75 | 0.0304 | 0.0402 | 0.0303 |
| +3.00 | 0.0302 | 0.0399 | 0.03 |
| +3.25 | 0.03 | 0.0389 | 0.0298 |
| +3.50 | 0.0301 | 0.037 | 0.0299 |
| +3.75 | 0.0305 | 0.035 | 0.0302 |
| +4.00 | 0.031 | 0.0336 | 0.0307 |
| +4.25 | 0.0314 | 0.0331 | 0.0313 |
| +4.50 | 0.0317 | 0.0331 | 0.0321 |
| +4.75 | 0.032 | 0.0332 | 0.0331 |
| +5.00 | 0.0321 | 0.0332 | 0.0339 |
| +5.25 | 0.0321 | 0.0327 | 0.0342 |
| +5.50 | 0.0323 | 0.0321 | 0.0342 |
| +5.75 | 0.0331 | 0.0321 | 0.0344 |
| +6.00 | 0.0345 | 0.0325 | 0.0346 |
| +6.25 | 0.0355 | 0.0331 | 0.0347 |
| +6.50 | 0.036 | 0.0343 | 0.035 |
| +6.75 | 0.0365 | 0.0362 | 0.0355 |
| +7.00 | 0.0371 | 0.0379 | 0.0362 |
| +7.25 | 0.0373 | 0.0386 | 0.0371 |
| +7.50 | 0.0371 | 0.0386 | 0.0381 |
| +7.75 | 0.0371 | 0.0386 | 0.0392 |
| +8.00 | 0.0376 | 0.039 | 0.0405 |
| +8.25 | 0.0383 | 0.0397 | 0.0418 |
| +8.50 | 0.0386 | 0.0403 | 0.0427 |
| +8.75 | 0.0384 | 0.0407 | 0.0432 |
| +9.00 | 0.038 | 0.0414 | 0.0433 |
| +9.25 | 0.0377 | 0.0424 | 0.0434 |
| +9.50 | 0.0381 | 0.0429 | 0.0438 |
| +9.75 | 0.0389 | 0.042 | 0.0444 |
| +10.00 | 0.0397 | 0.0407 | 0.0447 |
| +10.25 | 0.0401 | 0.0403 | 0.0445 |
| +10.50 | 0.0404 | 0.0411 | 0.0436 |
| +10.75 | 0.0408 | 0.0425 | 0.0418 |
| +11.00 | 0.0413 | 0.0445 | 0.0391 |
| +11.25 | 0.0417 | 0.0465 | 0.0365 |
| +11.50 | 0.0419 | 0.0478 | 0.0348 |
| +11.75 | 0.0417 | 0.0471 | 0.0342 |
| +12.00 | 0.0411 | 0.0442 | 0.0345 |
| +12.25 | 0.0407 | 0.0398 | 0.0348 |
| +12.50 | 0.0405 | 0.0352 | 0.035 |
| +12.75 | 0.0403 | 0.032 | 0.0347 |
| +13.00 | 0.0397 |  | 0.0336 |
| +13.25 | 0.0384 |  |  |
| +13.50 | 0.0365 |  |  |

#### Zn

The curves' zero, the half height of Zn8Cu5's, lies at -92.18 eV on the scale with the file's constant. The cross-sections are in Mb per atom.

| Energy (eV) | Zn4Cu5Si2 (F1) | Zn8Cu5 |
| --- | --- | --- |
| -5.35 | 0.00015 | 0.000193 |
| -5.10 | 0.000181 | 0.000233 |
| -4.85 | 0.000217 | 0.00028 |
| -4.60 | 0.000259 | 0.000332 |
| -4.35 | 0.00031 | 0.000398 |
| -4.10 | 0.000373 | 0.000487 |
| -3.85 | 0.000453 | 0.000608 |
| -3.60 | 0.000557 | 0.000782 |
| -3.35 | 0.000702 | 0.00107 |
| -3.10 | 0.000923 | 0.00162 |
| -2.85 | 0.00131 | 0.0027 |
| -2.60 | 0.00208 | 0.00448 |
| -2.35 | 0.00356 | 0.00675 |
| -2.10 | 0.00587 | 0.00946 |
| -1.85 | 0.00859 | 0.0127 |
| -1.60 | 0.0112 | 0.016 |
| -1.35 | 0.0137 | 0.0185 |
| -1.10 | 0.0163 | 0.0199 |
| -0.85 | 0.0187 | 0.0202 |
| -0.60 | 0.0204 | 0.0198 |
| -0.35 | 0.0214 | 0.0196 |
| -0.10 | 0.0223 | 0.0205 |
| +0.15 | 0.0233 | 0.0228 |
| +0.40 | 0.0242 | 0.025 |
| +0.65 | 0.0246 | 0.0256 |
| +0.90 | 0.0247 | 0.0246 |
| +1.15 | 0.0249 | 0.0233 |
| +1.40 | 0.0255 | 0.0232 |
| +1.65 | 0.0263 | 0.0248 |
| +1.90 | 0.0272 | 0.0268 |
| +2.15 | 0.0279 | 0.0279 |
| +2.40 | 0.0286 | 0.0282 |
| +2.65 | 0.0293 | 0.0284 |
| +2.90 | 0.0302 | 0.0289 |
| +3.15 | 0.0312 | 0.0298 |
| +3.40 | 0.0324 | 0.0306 |
| +3.65 | 0.0337 | 0.031 |
| +3.90 | 0.035 | 0.0316 |
| +4.15 | 0.0359 | 0.0325 |
| +4.40 | 0.0362 | 0.0332 |
| +4.65 | 0.0365 | 0.0333 |
| +4.90 | 0.0371 | 0.0329 |
| +5.15 | 0.0378 | 0.0323 |
| +5.40 | 0.038 | 0.0325 |
| +5.65 | 0.0378 | 0.0332 |
| +5.90 | 0.0374 | 0.0331 |
| +6.15 | 0.0371 | 0.0324 |
| +6.40 | 0.0367 | 0.0316 |
| +6.65 | 0.0364 | 0.031 |
| +6.90 | 0.0364 | 0.0303 |
| +7.15 | 0.0365 | 0.0296 |
| +7.40 | 0.0363 | 0.0297 |
| +7.65 | 0.0355 | 0.0308 |
| +7.90 | 0.0343 | 0.0326 |
| +8.15 | 0.0335 | 0.0345 |
| +8.40 | 0.0333 | 0.0359 |
| +8.65 | 0.0334 | 0.0364 |
| +8.90 | 0.033 | 0.0364 |
| +9.15 | 0.0325 | 0.0368 |
| +9.40 | 0.0325 | 0.0381 |
| +9.65 | 0.0327 | 0.0393 |
| +9.90 | 0.0328 | 0.0399 |
| +10.15 | 0.0328 | 0.0405 |
| +10.40 | 0.0327 | 0.0415 |
| +10.65 | 0.0323 | 0.0419 |
| +10.90 | 0.0319 | 0.0414 |
| +11.15 | 0.0319 | 0.0407 |
| +11.40 | 0.0325 | 0.0404 |
| +11.65 | 0.033 | 0.0407 |
| +11.90 | 0.0332 | 0.0412 |
| +12.15 | 0.0331 | 0.041 |
| +12.40 | 0.0327 | 0.04 |
| +12.65 | 0.0325 | 0.0389 |
| +12.90 | 0.0329 | 0.0379 |
| +13.15 | 0.034 | 0.0361 |
| +13.40 | 0.0349 | 0.0338 |
| +13.65 | 0.0351 | 0.0325 |
| +13.90 | 0.0348 | 0.0328 |
| +14.15 | 0.0345 | 0.0335 |
| +14.40 | 0.0347 | 0.034 |
| +14.65 | 0.0353 | 0.0343 |
| +14.90 | 0.036 | 0.0346 |
| +15.15 | 0.0364 | 0.034 |
| +15.40 | 0.036 | 0.0319 |
| +15.65 | 0.0351 | 0.0286 |
| +15.90 | 0.0343 | 0.0252 |
| +16.15 | 0.0338 | 0.0227 |
| +16.40 | 0.0332 | 0.0218 |
| +16.65 | 0.0324 |  |

| Element | Phase | Fitted shift (eV) | The fit's uncertainty (eV) | Difference of image energies (eV) |
| --- | --- | --- | --- | --- |
| Cu | Zn4Cu5Si2 (F1) | -0.63 | 0.72 | none |
| Cu | Cu4Si | -0.42 | 0.59 | none |

| Element | Phase | Reference | Up to five most prominent maxima, in eV (height in Mb) | Misfit to the reference (%) | Shift that aligns them (eV) |
| --- | --- | --- | --- | --- | --- |
| Si | Zn4Cu5Si2 (F1) | Cu4Si | +3.6 (0.189), +12.9 (0.13) | 17.4 | shapes differ |
| Si | Cu4Si | Cu4Si | +1.8 (0.147), +6.0 (0.169), +9.8 (0.155), +12.6 (0.149) | the reference |  |
| Si | Si | Cu4Si | +1.5 (0.206), +7.4 (0.135), +9.5 (0.13), +12.4 (0.147), +17.0 (0.109) | 20.2 | shapes differ |
| Cu | Zn4Cu5Si2 (F1) | Zn8Cu5 | +11.5 (0.0419) | 12.7 | -0.63 ± 0.72 |
| Cu | Zn8Cu5 | Zn8Cu5 | +2.4 (0.0404), +9.4 (0.0429), +11.5 (0.0479) | the reference |  |
| Cu | Cu4Si | Zn8Cu5 | +10.0 (0.0447) | 12.1 | -0.42 ± 0.59 |
| Zn | Zn4Cu5Si2 (F1) | Zn8Cu5 | +5.4 (0.038), +15.1 (0.0364) | 15.1 | shapes differ |
| Zn | Zn8Cu5 | Zn8Cu5 | +0.6 (0.0257), +4.5 (0.0334), +10.6 (0.0419), +14.9 (0.0346) | the reference |  |

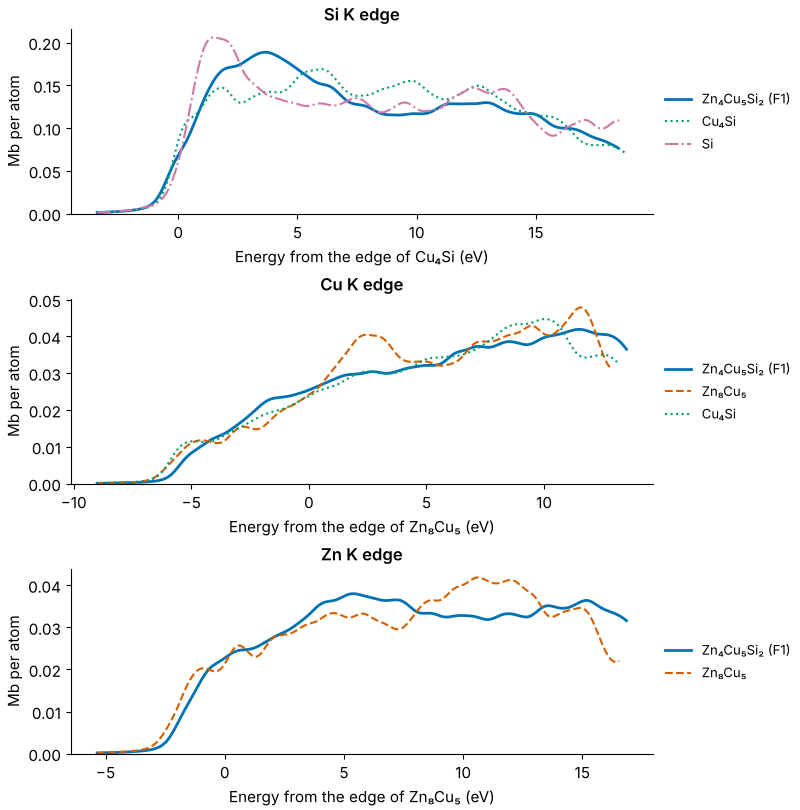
The K edges of a powder of Zn4Cu5Si2 (F1) and of its competing phases, with a whole core hole, in r²SCAN. Lines are broadened by a Gaussian of 0.7 eV and a Lorentzian of 0.4 eV. The hole's lifetime isn't included, and would blur a heavy element's edge much more.

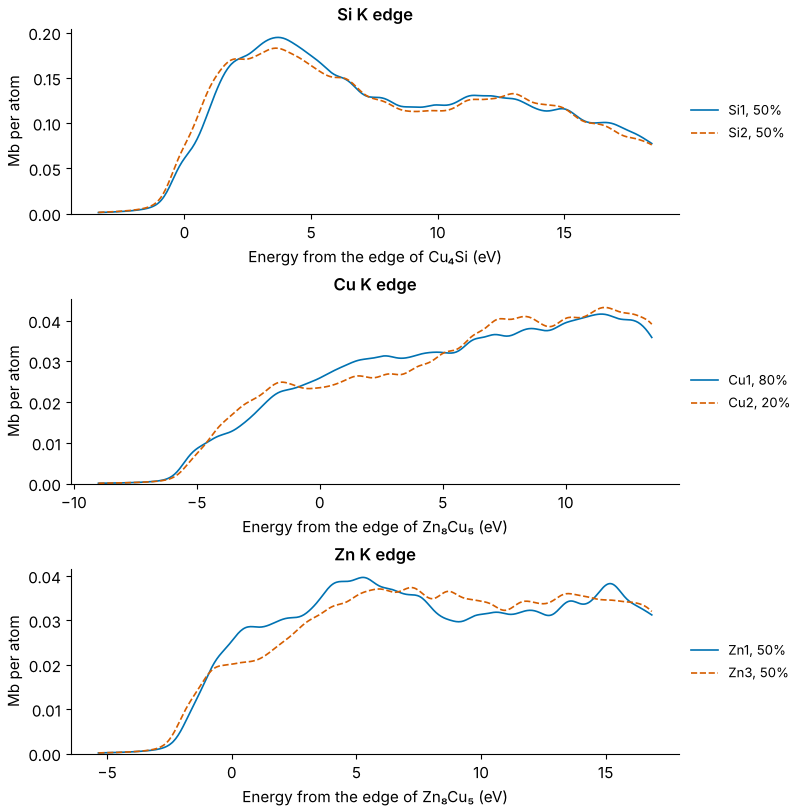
The K edges of single sites of Zn4Cu5Si2 (F1-1), each with the share of the element's atoms that it stands for.

Each is the whole time from the start to the converged result. Like runs can differ several times over from one machine to another.

```
```

Further known sources of error: the limited number of empty bands.

## Surface energies, cleavage and equilibrium shape of Zn₄Cu₅Si₂, polymorph F1

### Set-up

The slabs are cut from polymorph F1, in its state F1-1, as DFT relaxed it. Miller indices refer to the conventional P2/m cell with a = 5.837, b = 5.585 and c = 8.546 Å, α = 90.0°, β = 90.0° and γ = 90.0°.

A face's energy γ is what it costs to make a unit of its area, found from a slab with two faces: γ = (E_slab − N e_crystal)/2A, where the slab has N atoms and A is the area of one side. It sets which faces a crystal shows, where it cleaves, and how much small particles or thin films pay for their surface.

The many faces and cuts are ranked first in PET-MAD, an open machine-learned potential trained on r²SCAN, with the D3 dispersion correction added. The faces tried are the lattice's densest planes and those whose planes of atoms lie furthest apart. Each is cut between every two planes of atoms, through a plane whose atoms can be shared between the two sides, and along the path that breaks the weakest bonds, which needn't be flat. Every slab has the crystal's own composition. The lowest cuts are relaxed with their middle held, first in their own symmetry and then after a random shake of 0.1 Å.

### The ranking in PET-MAD

| Face | Spacing of lattice planes (Å) | Widest empty space between planes of atoms (Å) | Faces of its kind, with their opposites |
| --- | --- | --- | --- |
| (001) | 8.55 | 1.29 | 2 |
| (100) | 5.84 | 1.18 | 2 |
| (010) | 5.58 | 1.41 | 2 |
| (1 0 −1) | 4.82 | 0.69 | 2 |
| (101) | 4.82 | 0.56 | 2 |
| (011) | 4.67 | 0.46 | 4 |
| (110) | 4.04 | 1.69 | 4 |
| (1 1 −1) | 3.65 | 0.36 | 4 |
| (111) | 3.65 | 0.54 | 4 |
| (1 0 −2) | 3.45 | 0.66 | 2 |
| (023) | 1.99 | 1.46 | 4 |
| (203) | 2.04 | 1.46 | 2 |

For the cuts that were relaxed the program returned the following, with energies in J/m². Each relaxation has at most 90 steps, and a shake is kept only if it gains over 0.02 J/m² and 4%. A result is rejected if an atom moves over 3 Å, atoms come too close, the slab swells by 2.4 Å or its surface energy falls below −0.03 J/m², which may also drop a real reconstruction. Broken bonds are counted for one surface cell, whose area is given. A bond's cutoff is put in the widest gap among that pair's distances in the crystal, between 1.15 and 1.4 times the shortest, which gives 3.28 Å for Cu–Cu, 3.04 Å for Cu–Si, 3.21 Å for Cu–Zn, 3.16 Å for Si–Zn and 3.11 Å for Zn–Zn.

| Face | Atoms | Area (Å²) | Like sides | Broken bonds | Largest move (Å) | As cut | Relaxed | Shaken |
| --- | --- | --- | --- | --- | --- | --- | --- | --- |
| (1 0 −1) | 66 | 57.8 | yes | 12 Cu–Zn, 6 Si–Zn, 5 Zn–Zn, 4 Cu–Si, 4 Cu–Cu | 0.32 | 1.605 | 1.539 | 1.539 |
| (110) | 66 | 69.0 | yes | 14 Cu–Zn, 6 Si–Zn, 3 Zn–Zn, 6 Cu–Si, 9 Cu–Cu | 0.20 | 1.618 | 1.549 | 1.549 |
| (1 0 −2) | 66 | 80.8 | yes | 10 Cu–Cu, 16 Cu–Zn, 8 Cu–Si, 6 Si–Zn, 1 Zn–Zn | 0.25 | 1.644 | 1.549 | 1.549 |
| (203) | 110 | 136.7 | yes | 28 Cu–Zn, 12 Si–Zn, 4 Zn–Zn, 14 Cu–Cu, 12 Cu–Si | 0.58 | 1.635 | 1.550 | 1.550 |
| (110) | 66 | 69.0 | yes | 6 Si–Zn, 14 Cu–Zn, 4 Zn–Zn, 9 Cu–Cu, 6 Cu–Si | 0.38 | 1.633 | 1.560 | 1.560 |
| (101) | 66 | 57.8 | yes | 6 Si–Zn, 12 Cu–Zn, 3 Zn–Zn, 4 Cu–Si, 4 Cu–Cu | 0.59 | 1.680 | 1.567 | 1.567 |
| (023) | 110 | 139.7 | yes | 16 Si–Zn, 28 Cu–Zn, 7 Zn–Zn, 16 Cu–Cu, 12 Cu–Si | 0.39 | 1.658 | 1.590 | 1.590 |
| (110) | 66 | 69.0 | no | 6 Si–Zn, 18 Cu–Zn, 3 Zn–Zn, 9 Cu–Cu, 6 Cu–Si | 1.53 | 1.771 | 1.597 | 1.597 |
| (203) | 110 | 136.7 | no | 34 Cu–Zn, 14 Cu–Cu, 12 Cu–Si, 5 Zn–Zn, 12 Si–Zn | 0.82 | 1.719 | 1.614 | 1.591 |
| (011) | 132 | 119.2 | no | 14 Cu–Cu, 28 Cu–Zn, 12 Cu–Si, 12 Si–Zn, 6 Zn–Zn | 0.46 | 1.735 | 1.619 | 1.619 |
| (011) | 66 | 59.6 | no | 6 Si–Zn, 6 Cu–Si, 14 Cu–Zn, 3 Zn–Zn, 7 Cu–Cu | 0.42 | 1.730 | 1.622 | 1.622 |
| (011) | 132 | 119.2 | no | 14 Cu–Cu, 28 Cu–Zn, 12 Cu–Si, 12 Si–Zn, 6 Zn–Zn | 0.42 | 1.734 | 1.625 | 1.625 |
| (011) | 66 | 59.6 | no | 6 Si–Zn, 6 Cu–Si, 14 Cu–Zn, 3 Zn–Zn, 7 Cu–Cu | 0.43 | 1.736 | 1.627 | 1.627 |
| (1 0 −2) | 66 | 80.8 | no | 2 Zn–Zn, 7 Si–Zn, 22 Cu–Zn, 8 Cu–Cu, 6 Cu–Si | 0.36 | 1.748 | 1.657 | 1.657 |
| (1 0 −2) | 66 | 80.8 | no | 7 Si–Zn, 18 Cu–Zn, 5 Zn–Zn, 10 Cu–Si, 6 Cu–Cu | 0.29 | 1.738 | 1.666 | 1.666 |
| (001) | 88 | 65.2 | yes | 4 Cu–Cu, 8 Cu–Zn, 8 Cu–Si, 8 Si–Zn, 2 Zn–Zn | 0.28 | 1.810 | 1.674 | 1.674 |
| (001) | 44 | 32.6 | no | 2 Cu–Cu, 4 Cu–Zn, 4 Cu–Si, 4 Si–Zn, 1 Zn–Zn | 0.23 | 1.806 | 1.675 | 1.675 |
| (111) | 66 | 76.4 | no | 6 Si–Zn, 22 Cu–Zn, 5 Zn–Zn, 11 Cu–Cu, 6 Cu–Si | 0.66 | 1.921 | 1.685 | 1.685 |
| (1 1 −1) | 66 | 76.3 | no | 22 Cu–Zn, 6 Si–Zn, 4 Zn–Zn, 10 Cu–Cu, 6 Cu–Si | 0.49 | 1.855 | 1.689 | 1.689 |
| (1 0 −2) | 66 | 80.8 | no | 5 Zn–Zn, 8 Si–Zn, 22 Cu–Zn, 8 Cu–Cu, 6 Cu–Si | 0.43 | 1.796 | 1.689 | 1.689 |
| (023) | 110 | 139.7 | no | 17 Cu–Cu, 34 Cu–Zn, 12 Cu–Si, 16 Si–Zn, 6 Zn–Zn | 1.42 | 1.790 | 1.694 | 1.694 |
| (1 0 −1) | 66 | 57.8 | no | 8 Cu–Cu, 16 Cu–Zn, 8 Cu–Si, 2 Si–Zn | 0.43 | 1.861 | 1.695 | 1.695 |
| (101) | 66 | 57.8 | no | 8 Cu–Cu, 16 Cu–Zn, 8 Cu–Si, 2 Si–Zn, 2 Zn–Zn | 0.44 | 1.847 | 1.704 | 1.704 |
| (001) | 88 | 65.2 | yes | 6 Cu–Cu, 8 Cu–Zn, 8 Cu–Si, 8 Si–Zn, 2 Zn–Zn | 0.33 | 1.878 | 1.705 | 1.705 |
| (1 0 −2) | 66 | 80.8 | no | 10 Si–Zn, 18 Cu–Zn, 5 Zn–Zn, 6 Cu–Cu, 8 Cu–Si | 0.34 | 1.782 | 1.708 | 1.708 |
| (1 1 −1) | 132 | 152.7 | no | 14 Si–Zn, 44 Cu–Zn, 4 Zn–Zn, 12 Cu–Si, 22 Cu–Cu | 0.46 | 1.881 | 1.708 | 1.708 |
| (1 1 −1) | 132 | 152.7 | no | 44 Cu–Zn, 12 Si–Zn, 9 Zn–Zn, 20 Cu–Cu, 12 Cu–Si | 0.48 | 1.875 | 1.708 | 1.708 |
| (101) | 66 | 57.8 | yes | 16 Cu–Zn, 8 Cu–Si, 10 Cu–Cu, 2 Si–Zn, 2 Zn–Zn | 0.45 | 1.901 | 1.716 | 1.716 |
| (111) | 66 | 76.4 | yes | 6 Si–Zn, 22 Cu–Zn, 6 Zn–Zn, 11 Cu–Cu, 6 Cu–Si | 0.55 | 1.956 | 1.716 | 1.716 |
| (1 0 −1) | 66 | 57.8 | yes | 16 Cu–Zn, 8 Cu–Si, 10 Cu–Cu, 2 Si–Zn | 0.48 | 1.921 | 1.717 | 1.716 |
| (1 1 −1) | 66 | 76.3 | yes | 11 Cu–Cu, 6 Cu–Si, 22 Cu–Zn, 6 Si–Zn, 5 Zn–Zn | 0.42 | 1.926 | 1.718 | 1.718 |
| (1 0 −1) | 66 | 57.8 | no | 5 Si–Zn, 14 Cu–Zn, 1 Zn–Zn, 6 Cu–Si, 6 Cu–Cu | 0.44 | 1.839 | 1.722 | 1.722 |
| (1 0 −1) | 66 | 57.8 | no | 5 Si–Zn, 6 Cu–Si, 14 Cu–Zn, 4 Zn–Zn, 4 Cu–Cu | 0.40 | 1.814 | 1.724 | 1.724 |
| (001) | 88 | 65.2 | yes | 6 Cu–Cu, 8 Cu–Zn, 8 Cu–Si, 8 Si–Zn, 2 Zn–Zn | 0.29 | 1.876 | 1.725 | 1.725 |
| (1 1 −1) | 66 | 76.3 | yes | 9 Cu–Cu, 22 Cu–Zn, 6 Cu–Si, 6 Si–Zn, 5 Zn–Zn | 0.27 | 1.858 | 1.732 | 1.732 |
| (101) | 66 | 57.8 | no | 4 Cu–Cu, 14 Cu–Zn, 6 Cu–Si, 2 Zn–Zn, 5 Si–Zn | 0.63 | 1.850 | 1.732 | 1.732 |
| (001) | 88 | 65.2 | yes | 8 Cu–Zn, 8 Cu–Si, 6 Cu–Cu, 8 Si–Zn, 2 Zn–Zn | 0.29 | 1.886 | 1.734 | 1.734 |
| (101) | 66 | 57.8 | no | 6 Cu–Cu, 14 Cu–Zn, 6 Cu–Si, 5 Si–Zn, 1 Zn–Zn | 0.74 | 1.855 | 1.741 | 1.741 |
| (1 1 −1) | 66 | 76.3 | yes | 18 Cu–Zn, 9 Cu–Cu, 10 Cu–Si, 10 Si–Zn, 4 Zn–Zn | 0.41 | 1.877 | 1.744 | 1.744 |
| (1 0 −2) | 66 | 80.8 | yes | 24 Cu–Zn, 8 Cu–Si, 8 Cu–Cu, 10 Si–Zn, 4 Zn–Zn | 1.41 | 1.901 | 1.748 | 1.748 |
| (111) | 66 | 76.4 | no | 22 Cu–Zn, 7 Si–Zn, 4 Zn–Zn, 11 Cu–Cu, 6 Cu–Si | 0.63 | 1.948 | 1.749 | 1.749 |
| (100) | 66 | 47.7 | yes | 4 Cu–Si, 12 Cu–Zn, 6 Cu–Cu, 4 Si–Zn, 1 Zn–Zn | 0.32 | 1.936 | 1.754 | 1.753 |
| (010) | 66 | 49.9 | no | 4 Si–Zn, 6 Cu–Si, 14 Cu–Zn, 2 Zn–Zn, 5 Cu–Cu | 0.43 | 1.929 | 1.767 | 1.767 |
| (010) | 66 | 49.9 | no | 4 Si–Zn, 6 Cu–Si, 14 Cu–Zn, 2 Zn–Zn, 5 Cu–Cu | 0.45 | 1.909 | 1.770 | 1.770 |
| (100) | 132 | 95.5 | no | 10 Cu–Cu, 24 Cu–Zn, 8 Cu–Si, 8 Si–Zn, 2 Zn–Zn | 0.45 | 1.920 | 1.771 | 1.771 |
| (111) | 66 | 76.4 | no | 6 Cu–Si, 22 Cu–Zn, 11 Cu–Cu, 6 Si–Zn, 5 Zn–Zn | 0.62 | 1.976 | 1.782 | 1.782 |
| (100) | 132 | 95.5 | no | 12 Cu–Cu, 24 Cu–Zn, 8 Cu–Si, 8 Si–Zn, 2 Zn–Zn | 0.40 | 1.962 | 1.784 | 1.784 |
| (100) | 66 | 47.7 | no | 4 Cu–Cu, 12 Cu–Zn, 4 Cu–Si, 4 Si–Zn, 1 Zn–Zn | 0.29 | 1.903 | 1.786 | 1.786 |
| (110) | 66 | 69.0 | no | 10 Cu–Cu, 22 Cu–Zn, 6 Cu–Si, 3 Zn–Zn, 7 Si–Zn | 1.41 | 1.978 | 1.792 | 1.792 |
| (011) | 66 | 59.6 | yes | 3 Zn–Zn, 14 Cu–Zn, 6 Si–Zn, 7 Cu–Cu, 6 Cu–Si | 0.24 | 1.884 | 1.793 | 1.793 |
| (111) | 66 | 76.4 | no | 20 Cu–Zn, 8 Si–Zn, 4 Zn–Zn, 6 Cu–Si, 11 Cu–Cu | 0.50 | 2.030 | 1.854 | 1.854 |
| (100) | 132 | 95.5 | yes | 12 Cu–Cu, 32 Cu–Zn, 16 Cu–Si, 4 Zn–Zn | 0.32 | 2.113 | 1.901 | 1.901 |
| (111) | 66 | 76.4 | yes | 10 Si–Zn, 10 Cu–Si, 14 Cu–Zn, 11 Cu–Cu, 3 Zn–Zn | 0.45 | 2.033 | 1.903 | 1.903 |
| (111) | 66 | 76.4 | yes | 10 Si–Zn, 14 Cu–Si, 14 Cu–Zn, 11 Cu–Cu, 3 Zn–Zn | 0.49 | 2.160 | 1.967 | 1.967 |
| (010) | 66 | 49.9 | yes | 6 Si–Zn, 6 Cu–Si, 14 Cu–Zn, 4 Zn–Zn, 5 Cu–Cu | 0.27 | 2.078 | 1.970 | 1.970 |
| (010) | 66 | 49.9 | yes | 6 Si–Zn, 6 Cu–Si, 14 Cu–Zn, 3 Zn–Zn, 5 Cu–Cu | 0.34 | 2.078 | 1.973 | 1.973 |
| (010) | 66 | 49.9 | yes | 6 Si–Zn, 6 Cu–Si, 14 Cu–Zn, 4 Zn–Zn, 5 Cu–Cu | 0.69 | 2.136 | 1.990 | 1.990 |

A face's best cut is its lowest, though a tie within 5% goes to one with like sides, and then to the one with fewest atoms.

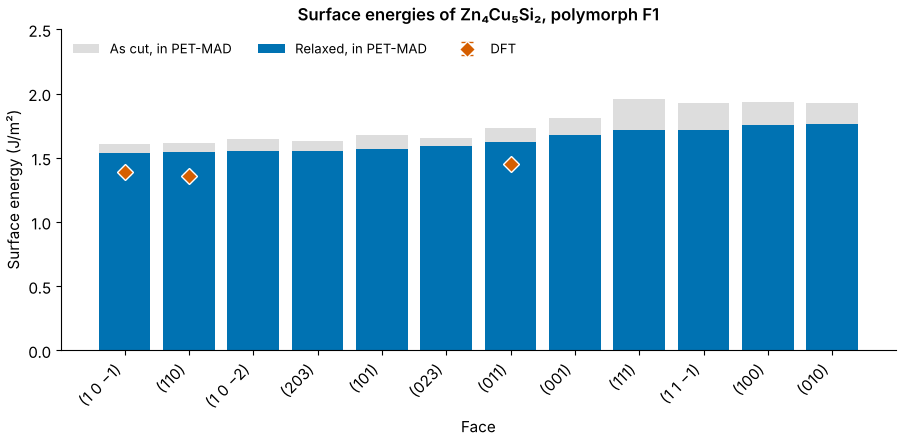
The energy of each face's best cut, before and after relaxing in PET-MAD, and in DFT for the faces that were run there, with their numerical errors where those are larger than the markers.

### The equilibrium shape

By Wulff's construction, the shape of least surface energy for its volume has each face at a distance from the centre in proportion to its γ. A face whose plane lies outside the others' doesn't appear. Where a slab's sides differ, both get their mean energy.

| Face | γ (J/m²) | Share of the area |
| --- | --- | --- |
| (1 0 −1) | 1.539 | 9% |
| (110) | 1.549 | 24% |
| (1 0 −2) | 1.549 | 8% |
| (203) | 1.550 | 9% |
| (101) | 1.567 | 6% |
| (023) | 1.590 | 17% |
| (011) | 1.622 | 9% |
| (001) | 1.674 | 5% |
| (111) | 1.716 | 4% |
| (1 1 −1) | 1.718 | 3% |
| (100) | 1.754 | 2% |
| (010) | 1.767 | 2% |

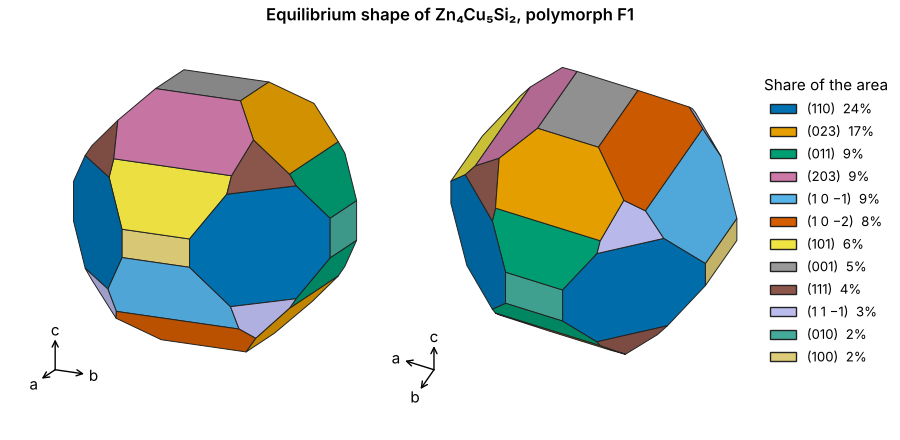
The equilibrium shape by Wulff's construction from PET-MAD's surface energies, seen from two directions. Faces that symmetry makes equal share a colour with their opposites, and the arrows are the cell's edges.

The mean over the area is Σ share × γ = 1.590 J/m², and the faces' spread about it is 4% of that. With the distances in units of γ, the shape has an area of 37.45 and a volume of 19.85, so its shape factor A/V^(2/3) is 5.11, against (36π)^(1/3) = 4.84 for a sphere. The crystal has 12.66 Å³ an atom, so a particle whose volume is that of a cube of side L has a surface energy per atom of 99.24 meV/Å² × 5.11 × 12.66 Å³/L, which is 128 meV for 5 nm, 32 meV for 20 nm and 6 meV for 100 nm.

### Slabs in DFT

The faces (110), (1 0 −1) and (011) are calculated in r²SCAN+rVV10, in VASP with a 600 eV cutoff. As it is calculated here, without spin or U, the crystal is a metal, so its levels are smeared by a Gaussian of 0.1 eV, and the energies used are energy(sigma->0). Each run starts from PET-MAD's slab. After each DFT point, the next geometry is the least of PET-MAD's energy with its slope corrected to DFT's forces, within 0.2 Å.

#### The (110) face

The slab has 66 atoms in 3 repeats of the crystal, and as cut is 10.4 Å thick between its outermost atoms, with 14.1 Å of vacuum. Its surface cell is 8.079 by 8.546 Å at 90.0°, with an area of 69.04 Å², and its k-mesh is 4×4×1. The cut breaks 14 Cu–Zn bonds, 6 Si–Zn bonds, 3 Zn–Zn bonds, 6 Cu–Si bonds and 9 Cu–Cu bonds in each surface cell. For speed the projectors are applied in real space, here and in the crystal's run. A symmetry turns one side into the other, so the slab has no dipole. The 22 atoms nearest the middle are held.

The crystal itself is calculated first, in a cell with the same surface vectors and a 4×4×8 mesh, so that errors of the mesh cancel. VASP printed:

```
  FREE ENERGIE OF THE ION-ELECTRON SYSTEM (eV)
  ---------------------------------------------------
  free  energy   TOTEN  =      -209.38720996 eV

  energy  without entropy=     -209.36415531  energy(sigma->0) =     -209.37568264

 POSITION                                       TOTAL-FORCE (eV/Angst)
 -----------------------------------------------------------------------------------
      1.25646      2.79656      1.03304        -0.016135      0.007203     -0.015438
      5.17277      2.94281      0.91531         0.022558     -0.007549      0.021584
     -0.60269      5.60007      3.12016        -0.022558      0.007549     -0.021584
      3.31362      5.74632      3.00243         0.016135     -0.007203      0.015438
     -0.86589      1.70651      0.91873        -0.005516      0.018679     -0.005997
     -2.73439      4.27114      3.04190         0.014959      0.000004     -0.015632
     -2.64279      6.83637      3.11673         0.005516     -0.018679      0.005997
      3.18632      7.17446      0.96608         0.004838      0.008031      0.006952
      1.38376      1.36842      3.06939        -0.004838     -0.008031     -0.006952
      3.29685      1.36899      1.07018        -0.007156     -0.008032     -0.004529
     -2.81244      1.70592      2.95292        -0.006239      0.018679     -0.005241
      1.27324      7.17388      2.96529         0.007156      0.008032      0.004529
     -0.69624      6.83695      1.08255         0.006239     -0.018679      0.005241
     -0.77429      4.27173      0.99356        -0.014959     -0.000004      0.015632
      1.52453      5.31328      1.29028        -0.003982      0.027985     -0.003803
      5.09615      5.52309      0.84273         0.015946      0.024569      0.015266
      3.04556      3.22959      2.74519         0.003982     -0.027985      0.003803
     -0.52606      3.01979      3.19274        -0.015946     -0.024569     -0.015266
      3.45122      8.46498      3.13488        -0.000672      0.012714     -0.000640
     -0.80817      0.06691      2.92193         0.007551      0.022942      0.007233
      1.11887      0.07789      0.90059         0.000672     -0.012714      0.000640
      5.37826      8.47596      1.11353        -0.007551     -0.022942     -0.007233
 -----------------------------------------------------------------------------------
    total drift:                                0.000100     -0.000363     -0.000096
```

Its 22 atoms have −209.3757 eV, or −9.51708 eV each, and its largest force is 0.033 eV/Å. Those leftover forces are taken off the slab's, and the work that they do is added back to its energy, so that only the face moves the atoms.

The slab's point 1:

```
       N       E                     dE             d eps       ncg     rms          rms(c)
DAV:   1    -0.617288256387E+03   -0.61729E+03   -0.15991E+01 12195   0.206E+01    0.129E+01
DAV:   2    -0.616377661319E+03    0.91060E+00   -0.36280E+00 12135   0.150E+01    0.495E+00
DAV:   3    -0.616377377762E+03    0.28356E-03   -0.68256E-01 12165   0.661E+00    0.390E+00
DAV:   4    -0.616388148917E+03   -0.10771E-01   -0.82213E-02 13260   0.303E+00    0.282E+00
DAV:   5    -0.616395713042E+03   -0.75641E-02   -0.52553E-02 12585   0.217E+00    0.582E-01
DAV:   6    -0.616390567007E+03    0.51460E-02   -0.26845E-02 11040   0.249E+00    0.283E-01
DAV:   7    -0.616390416900E+03    0.15011E-03   -0.50486E-03 12945   0.473E-01    0.184E-01
DAV:   8    -0.616390441958E+03   -0.25059E-04   -0.50157E-04 12465   0.199E-01    0.141E-01
DAV:   9    -0.616390528245E+03   -0.86286E-04   -0.27060E-04 11955   0.138E-01    0.831E-02
DAV:  10    -0.616390687876E+03   -0.15963E-03   -0.37150E-04 12270   0.177E-01    0.299E-02
DAV:  11    -0.616390782154E+03   -0.94277E-04   -0.71085E-05  7755   0.805E-02    0.201E-02
DAV:  12    -0.616390924321E+03   -0.14217E-03   -0.40942E-05  6045   0.469E-02    0.130E-02
DAV:  13    -0.616391081980E+03   -0.15766E-03   -0.38528E-05  6525   0.359E-02    0.948E-03
DAV:  14    -0.616391260017E+03   -0.17804E-03   -0.64254E-05  6675   0.339E-02    0.837E-03
DAV:  15    -0.616391374065E+03   -0.11405E-03   -0.34724E-05  6465   0.374E-02    0.678E-03
DAV:  16    -0.616391469408E+03   -0.95343E-04   -0.44607E-05  6450   0.255E-02    0.760E-03
DAV:  17    -0.616391528951E+03   -0.59543E-04   -0.29961E-05  6315   0.303E-02    0.566E-03
DAV:  18    -0.616391549899E+03   -0.20948E-04   -0.17348E-05  6345   0.194E-02    0.339E-03
DAV:  19    -0.616391566673E+03   -0.16774E-04   -0.10126E-05  5850   0.189E-02
   1 F= -.61639157E+03 E0= -.61634839E+03  d E =-.863479E-01

  FREE ENERGIE OF THE ION-ELECTRON SYSTEM (eV)
  ---------------------------------------------------
  free  energy   TOTEN  =      -616.39156667 eV

  energy  without entropy=     -616.30521882  energy(sigma->0) =     -616.34839275

 POSITION                                       TOTAL-FORCE (eV/Angst)
 -----------------------------------------------------------------------------------
      5.19772      2.89239      7.11448         0.018700     -0.040789     -0.080618
      1.21190      2.71120      7.15145         0.104464      0.034600     -0.010775
      3.31078      5.72244      9.16450         0.000855     -0.060846     -0.128575
      7.43892      5.60757      9.29463        -0.082403      0.016887     -0.029400
      1.31115      2.94165     11.17805         0.180401      0.076406      0.180320
      5.47360      2.79540     11.29578        -0.029089     -0.038725      0.178293
      7.53076      5.74516     13.26517         0.029089      0.038725     -0.178293
      3.61445      5.59891     13.38289        -0.180401     -0.076406     -0.180320
      5.56544      2.93299     15.26632         0.082403     -0.016887      0.029400
      1.61481      2.81812     15.39644        -0.000855      0.060846      0.128575
      3.71370      5.82937     17.40950        -0.104464     -0.034600      0.010775
      7.80664      5.64817     17.44646        -0.018700      0.040789      0.080618
      7.21194      1.61448      7.31892         0.003785      0.074244      0.019885
      3.18753      7.21441      7.30162        -0.010805      0.067234     -0.005242
      7.25836      4.17272      7.23282        -0.025478      0.003335     -0.003016
      3.30468      1.38003      7.25780        -0.012319     -0.002496     -0.046766
      7.40863      6.91989      7.33661         0.046554     -0.099028     -0.035614
      5.28231      1.68509      9.20402        -0.006124      0.030846      0.044009
      1.28667      7.13529      9.19578        -0.002511      0.036861     -0.051952
      5.33059      4.24377      9.30201         0.024312      0.001419     -0.053318
      1.36532      1.42330      9.32045        -0.009356     -0.101817      0.075483
      5.40265      6.83110      9.46190         0.032718     -0.104553      0.007904
      3.35125      1.70535     11.18147        -0.031216      0.137156      0.050181
      7.40346      7.17330     11.22882         0.068481     -0.071436      0.068123
      3.44285      4.27057     11.25630        -0.041186     -0.038118     -0.090717
      7.51399      1.36784     11.33291        -0.032960     -0.006636      0.031306
      3.52090      6.83580     11.34529        -0.027649     -0.136380     -0.073521
      1.40470      1.70477     13.21565         0.027649      0.136380      0.073521
      5.49037      7.17273     13.22803         0.032960      0.006636     -0.031306
      1.48275      4.26999     13.30464         0.041186      0.038118      0.090717
      5.60090      1.36726     13.33213        -0.068481      0.071436     -0.068123
      1.57435      6.83521     13.37947         0.031216     -0.137156     -0.050181
      7.60171      1.70946     15.09905        -0.032718      0.104553     -0.007904
      3.56028      7.11726     15.24049         0.009356      0.101817     -0.075483
      7.67377      4.29679     15.25894        -0.024312     -0.001419      0.053318
      3.63892      1.40527     15.36516         0.002511     -0.036861      0.051952
      7.72205      6.85547     15.35692         0.006124     -0.030846     -0.044009
      5.59573      1.62067     17.22433        -0.046554      0.099028      0.035614
      1.62092      7.16054     17.30314         0.012319      0.002496      0.046766
      5.74600      4.36784     17.32812         0.025478     -0.003335      0.003016
      1.73807      1.32615     17.25933         0.010805     -0.067234      0.005242
      5.79242      6.92608     17.24202        -0.003785     -0.074244     -0.019885
      5.21195      5.67687      7.08952        -0.000213      0.040810     -0.032422
      1.15434      0.08214      7.09008         0.012205      0.068967     -0.041511
      5.35861      8.42948      7.22584        -0.060725     -0.030518     -0.004260
      1.42685      5.28736      7.39782         0.025416     -0.000111     -0.036348
      3.06004      3.24739      8.84454        -0.042003     -0.050456     -0.038969
      7.27202      0.03725      9.18825        -0.009282      0.036372     -0.061389
      3.42438      8.50685      9.38789        -0.004119      0.048103     -0.105791
      7.56174      3.05518      9.45427        -0.036505     -0.052601     -0.117392
      1.23452      5.52193     11.10547        -0.008886      0.024437     -0.032013
      5.33600      0.07674     11.16333        -0.048231      0.127236      0.122659
      1.51663      8.47481     11.37627        -0.019522     -0.043168     -0.065057
      5.74167      5.31213     11.55302        -0.000027     -0.036351      0.053907
      7.26269      3.22843     13.00792         0.000027      0.036351     -0.053907
      3.40896      0.06576     13.18467         0.019522      0.043168      0.065057
      7.66836      8.46383     13.39761         0.048231     -0.127236     -0.122659
      3.69107      3.01863     13.45547         0.008886     -0.024437      0.032013
      5.44262      5.48538     15.10667         0.036505      0.052601      0.117392
      1.50122      0.03371     15.17305         0.004119     -0.048103      0.105791
      5.73234      8.50331     15.37270         0.009282     -0.036372      0.061389
      1.86555      5.29317     15.71640         0.042003      0.050456      0.038969
      3.49875      3.25320     17.16312        -0.025416      0.000111      0.036348
      7.64575      0.11108     17.33510         0.060725      0.030518      0.004260
      3.77125      8.45842     17.47086        -0.012205     -0.068967      0.041511
      7.79241      2.86369     17.47142         0.000213     -0.040810      0.032422
 -----------------------------------------------------------------------------------
    total drift:                                0.000064     -0.000709     -0.000015
```

The slab's point 2, which is its lowest:

```
       N       E                     dE             d eps       ncg     rms          rms(c)
DAV:   1    -0.613527590779E+03   -0.61353E+03   -0.57303E+02 10335   0.550E+01    0.689E+00
DAV:   2    -0.616381977526E+03   -0.28544E+01   -0.25458E+01 12195   0.169E+01    0.367E+00
DAV:   3    -0.616426533936E+03   -0.44556E-01   -0.96601E-01 12735   0.500E+00    0.981E-01
DAV:   4    -0.616438392632E+03   -0.11859E-01   -0.10353E-01 12645   0.145E+00    0.121E+00
DAV:   5    -0.616440085188E+03   -0.16926E-02   -0.15562E-02 12120   0.535E-01    0.855E-01
DAV:   6    -0.616442800500E+03   -0.27153E-02   -0.89919E-03 12720   0.598E-01    0.303E-01
DAV:   7    -0.616443063157E+03   -0.26266E-03   -0.24459E-03 12165   0.347E-01    0.131E-01
DAV:   8    -0.616443108280E+03   -0.45123E-04   -0.59488E-04 12990   0.153E-01    0.675E-02
DAV:   9    -0.616443108564E+03   -0.28443E-06   -0.65125E-05  6855   0.741E-02
   1 F= -.61644311E+03 E0= -.61640096E+03  d E =-.843019E-01

  FREE ENERGIE OF THE ION-ELECTRON SYSTEM (eV)
  ---------------------------------------------------
  free  energy   TOTEN  =      -616.44310856 eV

  energy  without entropy=     -616.35880664  energy(sigma->0) =     -616.40095760

 POSITION                                       TOTAL-FORCE (eV/Angst)
 -----------------------------------------------------------------------------------
      5.19971      2.87621      7.07980         0.028241     -0.017781      0.014664
      1.23253      2.71713      7.14520        -0.019903     -0.000206     -0.013114
      3.30965      5.71428      9.12174         0.013347     -0.004349      0.000704
      7.43578      5.61119      9.28381        -0.023509      0.021451     -0.017538
      1.31115      2.94165     11.17805         0.161716      0.077136      0.135694
      5.47360      2.79540     11.29578        -0.027412     -0.001255      0.132304
      7.53076      5.74516     13.26517         0.027412      0.001255     -0.132304
      3.61445      5.59891     13.38289        -0.161716     -0.077136     -0.135694
      5.56858      2.92937     15.27713         0.023509     -0.021451      0.017538
      1.61595      2.82628     15.43920        -0.013347      0.004349     -0.000704
      3.69306      5.82343     17.41574         0.019903      0.000206      0.013114
      7.80465      5.66436     17.48114        -0.028241      0.017781     -0.014664
      7.22063      1.63449      7.31545        -0.000674      0.027017      0.000043
      3.17486      7.23378      7.27010        -0.001308      0.003677      0.005570
      7.24816      4.18196      7.20853        -0.014740      0.010105      0.018675
      3.30939      1.38325      7.21600        -0.005251     -0.008476     -0.009262
      7.43526      6.88866      7.30028         0.010110     -0.032020      0.008705
      5.29138      1.69393      9.20361        -0.005774      0.023853      0.004776
      1.28949      7.13778      9.16745         0.006000      0.014829      0.006075
      5.32852      4.24312      9.27333         0.018750     -0.004220     -0.009433
      1.35523      1.39673      9.33419        -0.018313     -0.012531     -0.000872
      5.39755      6.81140      9.46702         0.009065     -0.019109      0.014454
      3.35125      1.70535     11.18147        -0.030861      0.102447      0.025053
      7.40346      7.17330     11.22882         0.066018     -0.056162      0.016243
      3.44285      4.27057     11.25630        -0.037285     -0.025014     -0.140196
      7.51399      1.36784     11.33291        -0.043050     -0.014683     -0.064002
      3.52090      6.83580     11.34529        -0.044331     -0.151102     -0.182636
      1.40470      1.70477     13.21565         0.044331      0.151102      0.182636
      5.49037      7.17273     13.22803         0.043050      0.014683      0.064002
      1.48275      4.26999     13.30464         0.037285      0.025014      0.140196
      5.60090      1.36726     13.33213        -0.066018      0.056162     -0.016243
      1.57435      6.83521     13.37947         0.030861     -0.102447     -0.025053
      7.60681      1.72916     15.09392        -0.009065      0.019109     -0.014454
      3.57037      7.14383     15.22676         0.018313      0.012531      0.000872
      7.67584      4.29744     15.28761        -0.018750      0.004220      0.009433
      3.63611      1.40278     15.39349        -0.006000     -0.014829     -0.006075
      7.71298      6.84663     15.35733         0.005774     -0.023853     -0.004776
      5.56910      1.65190     17.26066        -0.010110      0.032020     -0.008705
      1.61620      7.15731     17.34494         0.005251      0.008476      0.009262
      5.75620      4.35860     17.35241         0.014740     -0.010105     -0.018675
      1.75074      1.30679     17.29085         0.001308     -0.003677     -0.005570
      5.78373      6.90607     17.24549         0.000674     -0.027017     -0.000043
      5.21025      5.70042      7.05440         0.015969      0.025658      0.014227
      1.14799      0.10986      7.06031         0.006515     -0.001035      0.006472
      5.36072      8.42878      7.21590        -0.010109     -0.018128     -0.011064
      1.43889      5.27531      7.36262        -0.001074      0.039111     -0.003683
      3.05636      3.22710      8.84024         0.000808     -0.039458      0.015836
      7.25880      0.02060      9.15588         0.010884      0.024110      0.012863
      3.43315      8.51523      9.35444        -0.001874      0.006909      0.014126
      7.56766      3.05328      9.42604        -0.013820     -0.032195     -0.012301
      1.23452      5.52193     11.10547        -0.005217      0.067029     -0.104367
      5.33600      0.07674     11.16333        -0.061496      0.111583      0.057209
      1.51663      8.47481     11.37627         0.000759     -0.102556     -0.073756
      5.74167      5.31213     11.55302        -0.015280     -0.080425      0.027062
      7.26269      3.22843     13.00792         0.015280      0.080425     -0.027062
      3.40896      0.06576     13.18467        -0.000759      0.102556      0.073756
      7.66836      8.46383     13.39761         0.061496     -0.111583     -0.057209
      3.69107      3.01863     13.45547         0.005217     -0.067029      0.104367
      5.43670      5.48728     15.13490         0.013820      0.032195      0.012301
      1.49244      0.02534     15.20650         0.001874     -0.006909     -0.014126
      5.74556      8.51996     15.40506        -0.010884     -0.024110     -0.012863
      1.86923      5.31346     15.72070        -0.000808      0.039458     -0.015836
      3.48671      3.26525     17.19833         0.001074     -0.039111      0.003683
      7.64364      0.11178     17.34505         0.010109      0.018128      0.011064
      3.77761      8.43070     17.50063        -0.006515      0.001035     -0.006472
      7.79411      2.84015     17.50654        -0.015969     -0.025658     -0.014227
 -----------------------------------------------------------------------------------
    total drift:                                0.000209      0.000680      0.000469
```

For each point the relaxation's driver returned the following. Its force is the largest on a free atom, after the crystal's are taken off.

| Point | Energy (eV) | Work added back (eV) | Largest force (eV/Å) | Surface energy (J/m²) | Expected further fall (J/m²) | Electronic cycles |
| --- | --- | --- | --- | --- | --- | --- |
| 1 | −616.3484 | 0.0104 | 0.154 | 1.3678 | 0.0056 | 19 |
| 2 | −616.4010 | 0.0109 | 0.018 | 1.3618 | 0.0001 | 9 |

At the lowest point, γ = (E_slab + W − N e_crystal)/2A = (−616.4010 + (0.0109) − 66 × (−9.51708))/(2 × 69.04) = 0.08500 eV/Å², or 1.362 J/m². PET-MAD gave 1.549. The largest force on a held atom is 0.24 eV/Å. The relaxation ends here, since the forces on free atoms are under 0.04 eV/Å.

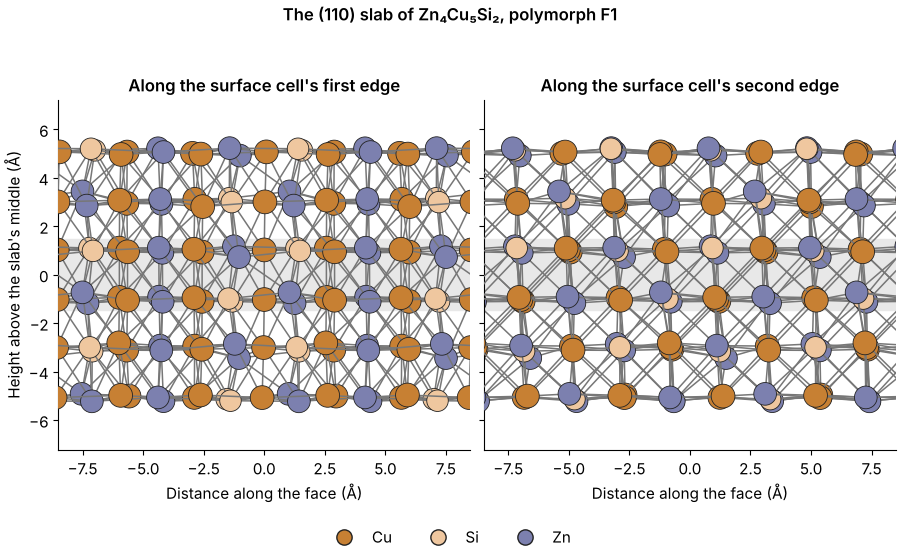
The (110) slab at its lowest point in DFT, seen edge on from two directions, with vacuum above and below. The grey band spans the atoms that were held where the crystal has them.

To test the thickness, the same cut is relaxed in PET-MAD with more repeats and a deeper skin of free atoms, in the cut's own symmetry. It returned:

| Atoms | Thickness (Å) | Energy (eV) | Crystal's energy per atom (eV) | γ (J/m²) |
| --- | --- | --- | --- | --- |
| 66 | 10.42 | −241.2433 | −3.857458 | 1.5488 |
| 88 | 14.46 | −326.0971 | −3.857458 | 1.5500 |

Once relaxed it has Zn, Si and Cu outermost. The atom that moved most is Zn 43, by 0.21 Å. The atoms are numbered in the order of VASP's output. In the table x and y lie in the face and z is the height above the slab's middle, all in Å. The move is from the atom's place in the crystal, and a positive outward move is away from the middle. Neighbours are counted out to the bonds' cutoffs.

| Atom | x | y | z | Move | Outward | Neighbours in the crystal, as cut and relaxed |
| --- | --- | --- | --- | --- | --- | --- |
| Si 1 | 5.200 | 2.876 | −5.201 | 0.095 | +0.063 | 11, 8, 8 |
| Si 2 | 1.233 | 2.717 | −5.135 | 0.142 | +0.115 | 11, 8, 8 |
| Si 3 | 3.310 | 5.714 | −3.159 | 0.113 | +0.108 | 11, 11, 11 |
| Si 4 | 7.436 | 5.611 | −2.997 | 0.076 | +0.064 | 11, 11, 12 |
| Si 5 | 1.311 | 2.942 | −1.102 | held |  | 11, 11, 11 |
| Si 6 | 5.474 | 2.795 | −0.985 | held |  | 11, 11, 11 |
| Si 7 | 7.531 | 5.745 | 0.985 | held |  | 11, 11, 11 |
| Si 8 | 3.614 | 5.599 | 1.102 | held |  | 11, 11, 11 |
| Si 9 | 5.569 | 2.929 | 2.997 | 0.076 | +0.064 | 11, 11, 12 |
| Si 10 | 1.616 | 2.826 | 3.159 | 0.113 | +0.108 | 11, 11, 11 |
| Si 11 | 3.693 | 5.823 | 5.135 | 0.142 | +0.115 | 11, 8, 8 |
| Si 12 | 7.805 | 5.664 | 5.201 | 0.095 | +0.063 | 11, 8, 8 |
| Cu 13 | 7.221 | 1.634 | −4.965 | 0.184 | −0.169 | 13, 9, 9 |
| Cu 14 | 3.175 | 7.234 | −5.010 | 0.098 | −0.077 | 13, 9, 9 |
| Cu 15 | 7.248 | 4.182 | −5.072 | 0.107 | +0.012 | 12, 9, 9 |
| Cu 16 | 3.309 | 1.383 | −5.064 | 0.084 | +0.081 | 13, 9, 9 |
| Cu 17 | 7.435 | 6.889 | −4.980 | 0.074 | +0.010 | 13, 9, 9 |
| Cu 18 | 5.291 | 1.694 | −3.077 | 0.036 | −0.023 | 13, 13, 13 |
| Cu 19 | 1.289 | 7.138 | −3.113 | 0.047 | +0.025 | 13, 13, 13 |
| Cu 20 | 5.329 | 4.243 | −3.007 | 0.032 | −0.004 | 12, 12, 12 |
| Cu 21 | 1.355 | 1.397 | −2.946 | 0.055 | −0.038 | 13, 13, 13 |
| Cu 22 | 5.398 | 6.811 | −2.813 | 0.131 | −0.123 | 13, 13, 13 |
| Cu 23 | 3.351 | 1.705 | −1.099 | held |  | 13, 13, 13 |
| Cu 24 | 7.403 | 7.173 | −1.052 | held |  | 13, 13, 13 |
| Cu 25 | 3.443 | 4.271 | −1.024 | held |  | 12, 12, 12 |
| Cu 26 | 7.514 | 1.368 | −0.948 | held |  | 13, 13, 13 |
| Cu 27 | 3.521 | 6.836 | −0.935 | held |  | 13, 13, 13 |
| Cu 28 | 1.405 | 1.705 | 0.935 | held |  | 13, 13, 13 |
| Cu 29 | 5.490 | 7.173 | 0.948 | held |  | 13, 13, 13 |
| Cu 30 | 1.483 | 4.270 | 1.024 | held |  | 12, 12, 12 |
| Cu 31 | 5.601 | 1.367 | 1.052 | held |  | 13, 13, 13 |
| Cu 32 | 1.574 | 6.835 | 1.099 | held |  | 13, 13, 13 |
| Cu 33 | 7.607 | 1.729 | 2.813 | 0.131 | −0.123 | 13, 13, 13 |
| Cu 34 | 3.570 | 7.144 | 2.946 | 0.055 | −0.038 | 13, 13, 13 |
| Cu 35 | 7.676 | 4.297 | 3.007 | 0.032 | −0.004 | 12, 12, 12 |
| Cu 36 | 3.636 | 1.403 | 3.113 | 0.047 | +0.025 | 13, 13, 13 |
| Cu 37 | 7.713 | 6.847 | 3.077 | 0.036 | −0.023 | 13, 13, 13 |
| Cu 38 | 5.569 | 1.652 | 4.980 | 0.074 | +0.010 | 13, 9, 9 |
| Cu 39 | 1.616 | 7.157 | 5.064 | 0.084 | +0.081 | 13, 9, 9 |
| Cu 40 | 5.756 | 4.359 | 5.072 | 0.107 | +0.012 | 12, 9, 9 |
| Cu 41 | 1.751 | 1.307 | 5.010 | 0.098 | −0.077 | 13, 9, 9 |
| Cu 42 | 5.784 | 6.906 | 4.965 | 0.184 | −0.169 | 13, 9, 9 |
| Zn 43 | 5.210 | 5.700 | −5.226 | 0.211 | +0.016 | 11, 8, 9 |
| Zn 44 | 1.148 | 0.110 | −5.220 | 0.080 | +0.068 | 12, 8, 8 |
| Zn 45 | 5.361 | 8.429 | −5.065 | 0.135 | +0.125 | 13, 10, 10 |
| Zn 46 | 1.439 | 5.275 | −4.918 | 0.181 | +0.155 | 11, 8, 8 |
| Zn 47 | 3.056 | 3.227 | −3.440 | 0.133 | +0.132 | 11, 11, 11 |
| Zn 48 | 7.259 | 0.021 | −3.125 | 0.048 | −0.007 | 13, 13, 13 |
| Zn 49 | 3.433 | 8.515 | −2.926 | 0.054 | +0.008 | 12, 12, 12 |
| Zn 50 | 7.568 | 3.053 | −2.854 | 0.037 | −0.006 | 11, 11, 11 |
| Zn 51 | 1.235 | 5.522 | −1.175 | held |  | 11, 11, 11 |
| Zn 52 | 5.336 | 0.077 | −1.117 | held |  | 12, 12, 12 |
| Zn 53 | 1.517 | 8.475 | −0.904 | held |  | 13, 13, 13 |
| Zn 54 | 5.742 | 5.312 | −0.727 | held |  | 11, 11, 11 |
| Zn 55 | 7.263 | 3.228 | 0.727 | held |  | 11, 11, 11 |
| Zn 56 | 3.409 | 0.066 | 0.904 | held |  | 13, 13, 13 |
| Zn 57 | 7.668 | 8.464 | 1.117 | held |  | 12, 12, 12 |
| Zn 58 | 3.691 | 3.019 | 1.175 | held |  | 11, 11, 11 |
| Zn 59 | 5.437 | 5.487 | 2.854 | 0.037 | −0.006 | 11, 11, 11 |
| Zn 60 | 1.492 | 0.025 | 2.926 | 0.054 | +0.008 | 12, 12, 12 |
| Zn 61 | 5.746 | 8.520 | 3.125 | 0.048 | −0.007 | 13, 13, 13 |
| Zn 62 | 1.869 | 5.313 | 3.440 | 0.133 | +0.132 | 11, 11, 11 |
| Zn 63 | 3.487 | 3.265 | 4.918 | 0.181 | +0.155 | 11, 8, 8 |
| Zn 64 | 7.644 | 0.112 | 5.065 | 0.135 | +0.125 | 13, 10, 10 |
| Zn 65 | 3.778 | 8.431 | 5.220 | 0.080 | +0.068 | 12, 8, 8 |
| Zn 66 | 7.794 | 2.840 | 5.226 | 0.211 | +0.016 | 11, 8, 9 |

These are the cut slab's bonds that have an atom within 2 Å of the outermost ones, with the same pairs of atoms after relaxing.

| Bond | Count | Mean and range as cut (Å) | Relaxed (Å) |
| --- | --- | --- | --- |
| Cu–Cu | 24 | 2.803 (2.57 to 3.13) | 2.808 (2.55 to 3.15) |
| Cu–Si | 24 | 2.460 (2.39 to 2.51) | 2.455 (2.36 to 2.59) |
| Cu–Zn | 66 | 2.568 (2.52 to 2.70) | 2.578 (2.45 to 2.81) |
| Si–Zn | 24 | 2.711 (2.51 to 3.03) | 2.746 (2.52 to 3.00) |
| Zn–Zn | 10 | 2.829 (2.62 to 2.98) | 2.842 (2.72 to 3.00) |

The surface stress f is the face's pull on the crystal along it. VASP printed these stresses for the slab's lowest point and then for the crystal, where a negative one is tension. x and y are those of the coordinates above, in which the surface cell's edges are (8.079, 0.000) and (−0.003, 8.546) Å.

```
  Direction    XX          YY          ZZ          XY          YZ          ZX
  in kB     -24.69561   -30.38660    -3.23766     0.52282    -0.03993    -0.08855

  Direction    XX          YY          ZZ          XY          YZ          ZX
  in kB      -5.45688   -10.63151    -5.46876     0.23757     0.22584     0.13644
```

With the slab's cell of 1695.8 Å³, and the 835.9 Å³ that its atoms fill in the crystal, f = −0.01 (σ_slab V_slab − σ_crystal V_crystal)/2A in N/m. So f_xx = −0.01 × (−24.696 × 1695.8 − (−5.457) × 835.9)/(2 × 69.04) = 2.70 N/m, and likewise f_yy = 3.09 and f_xy = −0.05. Its principal values are 2.70 and 3.09 N/m. A positive value means that the face would shrink, and each is the mean of the slab's two sides.

At point 1, one step from the lowest, the slab's stress was:

```
  Direction    XX          YY          ZZ          XY          YZ          ZX
  in kB     -22.94633   -28.09593     0.78344     0.85721    -0.17564    -0.20377
```

That step changes a principal value by at most 0.26 N/m.

The error bar of this face's principal stresses, in N/m, is 0.264 for the last step and 0.149 for the mesh, as tested on (1 0 −1), which combine as √(0.264² + 0.149²) = 0.303. It leaves out the thickness and the held atoms.

By Tersoff and Hamann's rule, an STM's current follows the density of the states between the Fermi level and the bias, at the tip. The tip is set to follow the density that those states have on average 2.5 Å above the outermost atom, or 8 times their largest near 5 Å if that is more. From VASP's partial densities the program returned:

| States | Window on the slab's zero (eV) | Levels in it | Density followed (e/Å³) | Lowest and highest tip (Å) | Corrugation (Å) |
| --- | --- | --- | --- | --- | --- |
| filled | 0.64 to 1.14 | 53 | 3.28e−04 | 2.05 and 2.72 | 0.67 |
| empty | 1.14 to 1.64 | 34 | 2.92e−04 | 1.91 and 2.78 | 0.87 |

The tip is kept between −2.0 and 5 Å. An image that rests on few levels depends on the k-mesh.

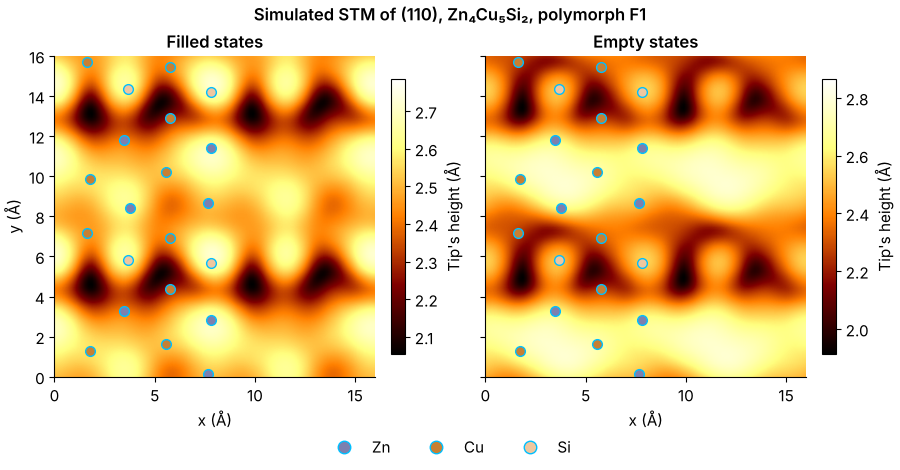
The (110) slab's upper side in a simulated constant-current STM, from its filled and empty states within 0.5 eV of the Fermi level. Heights are from the outermost atom, and the atoms within 1.2 Å of that are marked in the left half.

#### The (1 0 −1) face

The slab has 66 atoms in 3 repeats of the crystal, and as cut is 13.9 Å thick between its outermost atoms, with 14.1 Å of vacuum. Its surface cell is 5.585 by 10.347 Å at 90.0°, with an area of 57.79 Å², and its k-mesh is 6×3×1. The cut breaks 12 Cu–Zn bonds, 6 Si–Zn bonds, 5 Zn–Zn bonds, 4 Cu–Si bonds and 4 Cu–Cu bonds in each surface cell. For speed the projectors are applied in real space, here and in the crystal's run. A symmetry turns one side into the other, so the slab has no dipole. The 22 atoms nearest the middle are held.

The crystal itself is calculated first, in a cell with the same surface vectors and a 6×3×7 mesh, so that errors of the mesh cancel. VASP printed:

```
  FREE ENERGIE OF THE ION-ELECTRON SYSTEM (eV)
  ---------------------------------------------------
  free  energy   TOTEN  =      -209.38721786 eV

  energy  without entropy=     -209.36673571  energy(sigma->0) =     -209.37697679

 POSITION                                       TOTAL-FORCE (eV/Angst)
 -----------------------------------------------------------------------------------
      2.79272      5.54939      0.34346        -0.000000      0.030510      0.007324
      0.00000      3.87938      2.53081        -0.000000      0.013499      0.040847
      0.00000     -0.11312      3.66551        -0.000000     -0.013499     -0.040847
      2.79272      1.50742      1.03192        -0.000000     -0.030510     -0.007324
      4.17770      4.06807      4.44735        -0.004376     -0.007834     -0.030990
      1.41754      1.88313      3.09816        -0.028629      0.000000     -0.000000
      1.40774     -0.30181      1.74897         0.004376      0.007834      0.030990
      1.40918     -2.11651      3.80905         0.001557     -0.002050      0.002382
      4.17626      5.88277      2.38727        -0.001557      0.002050     -0.002382
      1.40918      5.88277      2.38727         0.001557      0.002050     -0.002382
      1.40774      4.06807      4.44735         0.004376     -0.007834     -0.030990
      4.17626     -2.11651      3.80905        -0.001557     -0.002050      0.002382
      4.17770     -0.30181      1.74897        -0.004376      0.007834      0.030990
      4.16790      1.88313      3.09816         0.028629      0.000000     -0.000000
      2.79272     -0.02907      4.05200        -0.000000     -0.033356     -0.020330
      0.00000      1.80801      0.98859        -0.000000     -0.050100      0.001244
      2.79272      3.79533      2.14432         0.000000      0.033356      0.020330
      0.00000      5.24880      0.38678        -0.000000      0.050100     -0.001244
      2.79272      6.21137      4.47749         0.000000     -0.010681     -0.007602
      0.00000      7.90790      1.72901        -0.000000     -0.031837     -0.006779
      2.79272      7.90225      1.71884         0.000000      0.010681      0.007602
      0.00000      6.20573      4.46731        -0.000000      0.031837      0.006779
 -----------------------------------------------------------------------------------
    total drift:                                0.000000     -0.000004      0.000147
```

Its 22 atoms have −209.3770 eV, or −9.51714 eV each, and its largest force is 0.050 eV/Å. Those leftover forces are taken off the slab's, and the work that they do is added back to its energy, so that only the face moves the atoms.

The slab's point 1:

```
       N       E                     dE             d eps       ncg     rms          rms(c)
DAV:   1    -0.619014035115E+03   -0.61901E+03   -0.16413E+01 10080   0.213E+01    0.126E+01
DAV:   2    -0.618063576269E+03    0.95046E+00   -0.33847E+00  9600   0.144E+01    0.502E+00
DAV:   3    -0.618065923508E+03   -0.23472E-02   -0.72996E-01  9915   0.685E+00    0.392E+00
DAV:   4    -0.618077464005E+03   -0.11540E-01   -0.88941E-02 10680   0.311E+00    0.287E+00
DAV:   5    -0.618086834022E+03   -0.93700E-02   -0.53895E-02  9750   0.238E+00    0.630E-01
DAV:   6    -0.618080893098E+03    0.59409E-02   -0.32734E-02  8850   0.280E+00    0.301E-01
DAV:   7    -0.618080749726E+03    0.14337E-03   -0.58303E-03 10335   0.483E-01    0.190E-01
DAV:   8    -0.618080742118E+03    0.76083E-05   -0.57963E-04  9975   0.182E-01    0.152E-01
DAV:   9    -0.618080729963E+03    0.12154E-04   -0.19990E-04  8325   0.158E-01    0.971E-02
DAV:  10    -0.618080850255E+03   -0.12029E-03   -0.59830E-04 11115   0.237E-01    0.423E-02
DAV:  11    -0.618080895503E+03   -0.45249E-04   -0.12529E-04  7215   0.130E-01    0.225E-02
DAV:  12    -0.618080958176E+03   -0.62672E-04   -0.55511E-05  5625   0.567E-02    0.181E-02
DAV:  13    -0.618081038513E+03   -0.80337E-04   -0.22092E-05  5010   0.290E-02    0.777E-03
DAV:  14    -0.618081120638E+03   -0.82125E-04   -0.32890E-05  4980   0.239E-02    0.725E-03
DAV:  15    -0.618081150806E+03   -0.30168E-04   -0.10472E-05  4815   0.325E-02    0.427E-03
DAV:  16    -0.618081214899E+03   -0.64093E-04   -0.26170E-05  5025   0.225E-02    0.434E-03
DAV:  17    -0.618081273821E+03   -0.58922E-04   -0.28420E-05  4890   0.207E-02    0.473E-03
DAV:  18    -0.618081283792E+03   -0.99709E-05   -0.85002E-06  4815   0.206E-02
   1 F= -.61808128E+03 E0= -.61803367E+03  d E =-.952223E-01

  FREE ENERGIE OF THE ION-ELECTRON SYSTEM (eV)
  ---------------------------------------------------
  free  energy   TOTEN  =      -618.08128379 eV

  energy  without entropy=     -617.98606154  energy(sigma->0) =     -618.03367266

 POSITION                                       TOTAL-FORCE (eV/Angst)
 -----------------------------------------------------------------------------------
      2.79272      1.43498      7.15078        -0.000000      0.126943     -0.185199
      0.00000      3.87241      8.43824        -0.000000     -0.113865      0.016580
      0.00000     10.19095      9.67224        -0.000000      0.086539     -0.000227
      2.79272      2.29540     11.27439        -0.000000      0.061010     -0.084842
      2.79272      8.56423     11.93427        -0.000000     -0.101851      0.225281
      0.00000      0.58883     13.43316        -0.000000     -0.072736      0.093478
      0.00000      6.94369     14.56786        -0.000000      0.072736     -0.093478
      2.79272      9.31565     16.06676        -0.000000      0.101851     -0.225281
      2.79272      5.23712     16.72663        -0.000000     -0.061010      0.084842
      0.00000      7.68893     18.32879        -0.000000     -0.086539      0.000227
      0.00000      3.66011     19.56279        -0.000000      0.113865     -0.016580
      2.79272      6.09754     20.85025        -0.000000     -0.126943      0.185199
      1.49954      9.92741      7.84887         0.024687      0.101792      0.078477
      4.08590      9.92741      7.84887        -0.024687      0.101792      0.078477
      4.19353      5.82968      8.46855         0.023897      0.000068     -0.034977
      1.39191      5.82968      8.46855        -0.023897      0.000068     -0.034977
      1.44639      1.86327      9.26281        -0.048192     -0.042321      0.059733
      4.13905      1.86327      9.26281         0.048192     -0.042321      0.059733
      1.41653      8.21361      9.94404        -0.016470     -0.050643     -0.093052
      4.16891      8.21361      9.94404         0.016470     -0.050643     -0.093052
      4.22563      4.05457     10.51749         0.052112     -0.073097     -0.072130
      1.35981      4.05457     10.51749        -0.052112     -0.073097     -0.072130
      1.40774      6.75500     12.65132         0.027555      0.002468      0.068034
      4.17770      6.75500     12.65132        -0.027555      0.002468      0.068034
      4.17626      2.59221     13.28963        -0.011525      0.027971      0.037144
      1.40918      2.59221     13.28963         0.011525      0.027971      0.037144
      1.41754      8.93994     14.00051        -0.038955     -0.000000      0.000000
      4.16790      8.93994     14.00051         0.038955     -0.000000      0.000000
      1.40918      4.94030     14.71140         0.011525     -0.027971     -0.037144
      4.17626      4.94030     14.71140        -0.011525     -0.027971     -0.037144
      4.17770      0.77752     15.34970        -0.027555     -0.002468     -0.068034
      1.40774      0.77752     15.34970         0.027555     -0.002468     -0.068034
      1.35981      3.47794     17.48354        -0.052112      0.073097      0.072130
      4.22563      3.47794     17.48354         0.052112      0.073097      0.072130
      4.16891      9.66627     18.05698         0.016470      0.050643      0.093052
      1.41653      9.66627     18.05698        -0.016470      0.050643      0.093052
      1.44639      5.66925     18.73822        -0.048192      0.042321     -0.059733
      4.13905      5.66925     18.73822         0.048192      0.042321     -0.059733
      1.39191      1.70284     19.53247        -0.023897     -0.000068      0.034977
      4.19353      1.70284     19.53247         0.023897     -0.000068      0.034977
      4.08590      7.95248     20.15216        -0.024687     -0.101792     -0.078477
      1.49954      7.95248     20.15216         0.024687     -0.101792     -0.078477
      0.00000      1.51342      7.20094        -0.000000      0.104744     -0.037149
      2.79272      7.77480      7.79604        -0.000000     -0.085237     -0.052725
      0.00000      7.85372      7.82066        -0.000000     -0.094854      0.007258
      2.79272      3.77700      8.12594        -0.000000      0.116865     -0.118185
      2.79272     10.31437     10.16555        -0.000000      0.016407     -0.125046
      0.00000      6.19661     10.54902        -0.000000      0.044020     -0.048080
      2.79272      6.17039     10.54252        -0.000000      0.006070     -0.019961
      0.00000      1.91682     11.29590        -0.000000      0.099735     -0.063404
      0.00000      8.86482     11.89094        -0.000000     -0.019795      0.074734
      2.79272      4.61170     12.62119        -0.000000      0.004639     -0.115233
      0.00000      4.61734     12.63136        -0.000000     -0.015428      0.036327
      2.79272      0.50477     13.04667        -0.000000      0.025641      0.103094
      2.79272      7.02774     14.95436        -0.000000     -0.025641     -0.103094
      0.00000      2.91517     15.36966        -0.000000      0.015428     -0.036327
      2.79272      2.92082     15.37984        -0.000000     -0.004639      0.115233
      0.00000      9.01506     16.11008        -0.000000      0.019795     -0.074734
      0.00000      5.61569     16.70512        -0.000000     -0.099735      0.063404
      2.79272      1.36213     17.45851        -0.000000     -0.006070      0.019961
      0.00000      1.33591     17.45201        -0.000000     -0.044020      0.048080
      2.79272      7.56551     17.83548        -0.000000     -0.016407      0.125046
      2.79272      3.75552     19.87509        -0.000000     -0.116865      0.118185
      0.00000     10.02616     20.18037        -0.000000      0.094854     -0.007258
      2.79272     10.10508     20.20498        -0.000000      0.085237      0.052725
      0.00000      6.01910     20.80008        -0.000000     -0.104744      0.037149
 -----------------------------------------------------------------------------------
    total drift:                                0.000000     -0.000726      0.000595
```

The slab's point 2, which is its lowest:

```
       N       E                     dE             d eps       ncg     rms          rms(c)
DAV:   1    -0.607998021140E+03   -0.60800E+03   -0.20788E+03  8430   0.125E+02    0.197E+01
DAV:   2    -0.618090994681E+03   -0.10093E+02   -0.96597E+01  9735   0.335E+01    0.873E+00
DAV:   3    -0.618110591681E+03   -0.19597E-01   -0.32934E+00 10050   0.119E+01    0.287E+00
DAV:   4    -0.618153401947E+03   -0.42810E-01   -0.37693E-01 10200   0.284E+00    0.324E+00
DAV:   5    -0.618158586897E+03   -0.51850E-02   -0.49877E-02  9435   0.126E+00    0.267E+00
DAV:   6    -0.618169371655E+03   -0.10785E-01   -0.16121E-02 11175   0.128E+00    0.158E+00
DAV:   7    -0.618173030967E+03   -0.36593E-02   -0.18061E-02 11460   0.107E+00    0.271E-01
DAV:   8    -0.618173414290E+03   -0.38332E-03   -0.43250E-03 10335   0.457E-01    0.104E-01
DAV:   9    -0.618173489239E+03   -0.74949E-04   -0.53227E-04  8700   0.201E-01    0.915E-02
DAV:  10    -0.618173634325E+03   -0.14509E-03   -0.29763E-04 10215   0.151E-01    0.659E-02
DAV:  11    -0.618173748803E+03   -0.11448E-03   -0.20277E-04  7950   0.102E-01    0.220E-02
DAV:  12    -0.618173792965E+03   -0.44162E-04   -0.74048E-05  5970   0.542E-02    0.126E-02
DAV:  13    -0.618173811338E+03   -0.18373E-04   -0.24518E-05  4710   0.316E-02
   1 F= -.61817381E+03 E0= -.61812515E+03  d E =-.973199E-01

  FREE ENERGIE OF THE ION-ELECTRON SYSTEM (eV)
  ---------------------------------------------------
  free  energy   TOTEN  =      -618.17381134 eV

  energy  without entropy=     -618.07649143  energy(sigma->0) =     -618.12515138

 POSITION                                       TOTAL-FORCE (eV/Angst)
 -----------------------------------------------------------------------------------
      2.79272      1.52538      7.07861         0.000000     -0.038529     -0.019210
      0.00000      3.89843      8.40664         0.000000      0.018284      0.039079
      0.00000     10.23399      9.67709         0.000000      0.008520     -0.050907
      2.79272      2.32239     11.26050         0.000000      0.019804      0.012282
      2.79272      8.56423     11.93427         0.000000     -0.065223      0.043924
      0.00000      0.58883     13.43316        -0.000000     -0.014259      0.021182
      0.00000      6.94369     14.56786        -0.000000      0.014259     -0.021182
      2.79272      9.31565     16.06676        -0.000000      0.065223     -0.043924
      2.79272      5.21013     16.74052         0.000000     -0.019804     -0.012282
      0.00000      7.64589     18.32394         0.000000     -0.008520      0.050907
      0.00000      3.63409     19.59438        -0.000000     -0.018284     -0.039079
      2.79272      6.00714     20.92242         0.000000      0.038529      0.019210
      1.50345     10.01813      7.84405         0.019120      0.011795      0.036741
      4.08199     10.01813      7.84405        -0.019120      0.011795      0.036741
      4.20159      5.87143      8.43944        -0.003555      0.003013      0.000822
      1.38385      5.87143      8.43944         0.003555      0.003013      0.000822
      1.46246      1.89075      9.25203        -0.025832     -0.008632     -0.002234
      4.12298      1.89075      9.25203         0.025832     -0.008632     -0.002234
      1.41390      8.23582      9.90252         0.003614      0.001681     -0.011898
      4.17154      8.23582      9.90252        -0.003614      0.001681     -0.011898
      4.23217      4.07524     10.48302        -0.003142     -0.003040     -0.034635
      1.35328      4.07524     10.48302         0.003142     -0.003040     -0.034635
      1.40774      6.75500     12.65132         0.028608     -0.009544      0.043111
      4.17770      6.75500     12.65132        -0.028608     -0.009544      0.043111
      4.17626      2.59221     13.28963        -0.021433      0.011680      0.018294
      1.40918      2.59221     13.28963         0.021433      0.011680      0.018294
      1.41754      8.93994     14.00051        -0.043757      0.000000     -0.000000
      4.16790      8.93994     14.00051         0.043757      0.000000     -0.000000
      1.40918      4.94030     14.71140         0.021433     -0.011680     -0.018294
      4.17626      4.94030     14.71140        -0.021433     -0.011680     -0.018294
      4.17770      0.77752     15.34970        -0.028608      0.009544     -0.043111
      1.40774      0.77752     15.34970         0.028608      0.009544     -0.043111
      1.35328      3.45728     17.51801         0.003142      0.003040      0.034635
      4.23217      3.45728     17.51801        -0.003142      0.003040      0.034635
      4.17154      9.64406     18.09851        -0.003614     -0.001681      0.011898
      1.41390      9.64406     18.09851         0.003614     -0.001681      0.011898
      1.46246      5.64177     18.74900        -0.025832      0.008632      0.002234
      4.12298      5.64177     18.74900         0.025832      0.008632      0.002234
      1.38385      1.66109     19.56158         0.003555     -0.003013     -0.000822
      4.20159      1.66109     19.56158        -0.003555     -0.003013     -0.000822
      4.08199      7.86175     20.15698        -0.019120     -0.011795     -0.036741
      1.50345      7.86175     20.15698         0.019120     -0.011795     -0.036741
      0.00000      1.62009      7.17285         0.000000     -0.021721     -0.008742
      2.79272      7.81941      7.74976        -0.000000      0.017575      0.013824
      0.00000      7.90718      7.79247        -0.000000     -0.028990      0.000523
      2.79272      3.84433      8.01878        -0.000000      0.032908      0.004100
      2.79272     10.33168     10.15085         0.000000     -0.037312     -0.008081
      0.00000      6.22128     10.53095        -0.000000      0.025703      0.018486
      2.79272      6.19148     10.52563         0.000000      0.000688     -0.004664
      0.00000      1.95790     11.28089        -0.000000      0.045670     -0.003448
      0.00000      8.86482     11.89094         0.000000     -0.037335     -0.056080
      2.79272      4.61170     12.62119        -0.000000      0.033528     -0.217265
      0.00000      4.61734     12.63136        -0.000000      0.006125     -0.056479
      2.79272      0.50477     13.04667         0.000000      0.077525      0.014254
      2.79272      7.02774     14.95436        -0.000000     -0.077525     -0.014254
      0.00000      2.91517     15.36966         0.000000     -0.006125      0.056479
      2.79272      2.92082     15.37984         0.000000     -0.033528      0.217265
      0.00000      9.01506     16.11008        -0.000000      0.037335      0.056080
      0.00000      5.57462     16.72013         0.000000     -0.045670      0.003448
      2.79272      1.34104     17.47539        -0.000000     -0.000688      0.004664
      0.00000      1.31124     17.47007         0.000000     -0.025703     -0.018486
      2.79272      7.54820     17.85017         0.000000      0.037312      0.008081
      2.79272      3.68819     19.98225        -0.000000     -0.032908     -0.004100
      0.00000      9.97270     20.20856         0.000000      0.028990     -0.000523
      2.79272     10.06047     20.25127        -0.000000     -0.017575     -0.013824
      0.00000      5.91243     20.82818        -0.000000      0.021721      0.008742
 -----------------------------------------------------------------------------------
    total drift:                                0.000000     -0.001209     -0.000049
```

For each point the relaxation's driver returned the following. Its force is the largest on a free atom, after the crystal's are taken off.

| Point | Energy (eV) | Work added back (eV) | Largest force (eV/Å) | Surface energy (J/m²) | Expected further fall (J/m²) | Electronic cycles |
| --- | --- | --- | --- | --- | --- | --- |
| 1 | −618.0337 | 0.0131 | 0.237 | 1.4014 | 0.0124 | 18 |
| 2 | −618.1252 | 0.0067 | 0.025 | 1.3878 | 0.0002 | 13 |

At the lowest point, γ = (E_slab + W − N e_crystal)/2A = (−618.1252 + (0.0067) − 66 × (−9.51714))/(2 × 57.79) = 0.08662 eV/Å², or 1.388 J/m². PET-MAD gave 1.539. The largest force on a held atom is 0.22 eV/Å. The relaxation ends here, since the forces on free atoms are under 0.04 eV/Å.

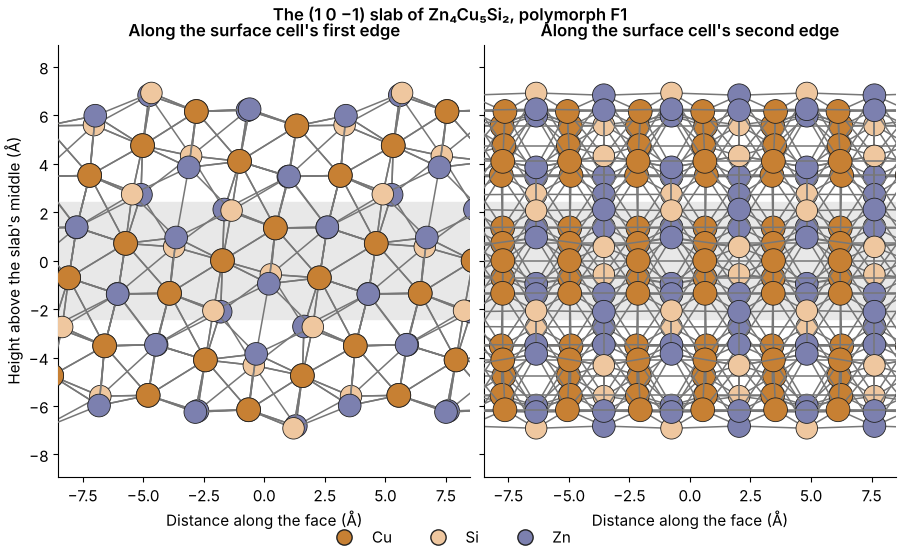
The (1 0 −1) slab at its lowest point in DFT, seen edge on from two directions, with vacuum above and below. The grey band spans the atoms that were held where the crystal has them.

To test the thickness, the same cut is relaxed in PET-MAD with more repeats and a deeper skin of free atoms, in the cut's own symmetry. It returned:

| Atoms | Thickness (Å) | Energy (eV) | Crystal's energy per atom (eV) | γ (J/m²) |
| --- | --- | --- | --- | --- |
| 66 | 13.86 | −243.4895 | −3.857455 | 1.5389 |
| 88 | 18.68 | −328.3640 | −3.857455 | 1.5375 |

To test the mesh, the first point is run again on 8×5×1, with the crystal on 8×5×9. The crystal's energy and then the slab's:

```
  FREE ENERGIE OF THE ION-ELECTRON SYSTEM (eV)
  ---------------------------------------------------
  free  energy   TOTEN  =      -209.37236384 eV

  energy  without entropy=     -209.34913443  energy(sigma->0) =     -209.36074913

  FREE ENERGIE OF THE ION-ELECTRON SYSTEM (eV)
  ---------------------------------------------------
  free  energy   TOTEN  =      -618.15776750 eV

  energy  without entropy=     -618.07014064  energy(sigma->0) =     -618.11395407
```

With 0.0028 eV of work added back, they give 1.3821 J/m² against 1.4014, a change of −0.0193.

Once relaxed it has Si and Zn outermost. The atom that moved most is Zn 66, by 0.21 Å. The atoms are numbered in the order of VASP's output. In the table x and y lie in the face and z is the height above the slab's middle, all in Å. The move is from the atom's place in the crystal, and a positive outward move is away from the middle. Neighbours are counted out to the bonds' cutoffs.

| Atom | x | y | z | Move | Outward | Neighbours in the crystal, as cut and relaxed |
| --- | --- | --- | --- | --- | --- | --- |
| Si 1 | 2.793 | 1.525 | −6.922 | 0.039 | +0.035 | 11, 7, 7 |
| Si 2 | 0.000 | 3.898 | −5.594 | 0.206 | +0.206 | 11, 10, 10 |
| Si 3 | 0.000 | 10.234 | −4.323 | 0.070 | +0.070 | 11, 11, 12 |
| Si 4 | 2.793 | 2.322 | −2.740 | 0.065 | −0.015 | 11, 11, 11 |
| Si 5 | 2.793 | 8.564 | −2.066 | held |  | 11, 11, 11 |
| Si 6 | 0.000 | 0.589 | −0.567 | held |  | 11, 11, 11 |
| Si 7 | 0.000 | 6.944 | 0.567 | held |  | 11, 11, 11 |
| Si 8 | 2.793 | 9.316 | 2.066 | held |  | 11, 11, 11 |
| Si 9 | 2.793 | 5.210 | 2.740 | 0.065 | −0.015 | 11, 11, 11 |
| Si 10 | 0.000 | 7.646 | 4.323 | 0.070 | +0.070 | 11, 11, 12 |
| Si 11 | 0.000 | 3.634 | 5.594 | 0.206 | +0.206 | 11, 10, 10 |
| Si 12 | 2.793 | 6.007 | 6.922 | 0.039 | +0.035 | 11, 7, 7 |
| Cu 13 | 1.503 | 10.018 | −6.156 | 0.100 | −0.014 | 13, 10, 10 |
| Cu 14 | 4.082 | 10.018 | −6.156 | 0.100 | −0.014 | 13, 10, 10 |
| Cu 15 | 4.202 | 5.871 | −5.561 | 0.040 | +0.029 | 13, 10, 10 |
| Cu 16 | 1.384 | 5.871 | −5.561 | 0.040 | +0.029 | 13, 10, 10 |
| Cu 17 | 1.462 | 1.891 | −4.748 | 0.086 | −0.072 | 12, 12, 12 |
| Cu 18 | 4.123 | 1.891 | −4.748 | 0.086 | −0.072 | 12, 12, 12 |
| Cu 19 | 1.414 | 8.236 | −4.098 | 0.014 | −0.012 | 13, 13, 13 |
| Cu 20 | 4.172 | 8.236 | −4.098 | 0.014 | −0.012 | 13, 13, 13 |
| Cu 21 | 4.232 | 4.075 | −3.517 | 0.071 | +0.046 | 13, 13, 13 |
| Cu 22 | 1.353 | 4.075 | −3.517 | 0.071 | +0.046 | 13, 13, 13 |
| Cu 23 | 1.408 | 6.755 | −1.349 | held |  | 13, 13, 13 |
| Cu 24 | 4.178 | 6.755 | −1.349 | held |  | 13, 13, 13 |
| Cu 25 | 4.176 | 2.592 | −0.711 | held |  | 13, 13, 13 |
| Cu 26 | 1.409 | 2.592 | −0.711 | held |  | 13, 13, 13 |
| Cu 27 | 1.418 | 8.940 | 0.000 | held |  | 12, 12, 12 |
| Cu 28 | 4.168 | 8.940 | 0.000 | held |  | 12, 12, 12 |
| Cu 29 | 1.409 | 4.940 | 0.711 | held |  | 13, 13, 13 |
| Cu 30 | 4.176 | 4.940 | 0.711 | held |  | 13, 13, 13 |
| Cu 31 | 4.178 | 0.778 | 1.349 | held |  | 13, 13, 13 |
| Cu 32 | 1.408 | 0.778 | 1.349 | held |  | 13, 13, 13 |
| Cu 33 | 1.353 | 3.457 | 3.517 | 0.071 | +0.046 | 13, 13, 13 |
| Cu 34 | 4.232 | 3.457 | 3.517 | 0.071 | +0.046 | 13, 13, 13 |
| Cu 35 | 4.172 | 9.644 | 4.098 | 0.014 | −0.012 | 13, 13, 13 |
| Cu 36 | 1.414 | 9.644 | 4.098 | 0.014 | −0.012 | 13, 13, 13 |
| Cu 37 | 1.462 | 5.642 | 4.748 | 0.086 | −0.072 | 12, 12, 12 |
| Cu 38 | 4.123 | 5.642 | 4.748 | 0.086 | −0.072 | 12, 12, 12 |
| Cu 39 | 1.384 | 1.661 | 5.561 | 0.040 | +0.029 | 13, 10, 10 |
| Cu 40 | 4.202 | 1.661 | 5.561 | 0.040 | +0.029 | 13, 10, 10 |
| Cu 41 | 4.082 | 7.862 | 6.156 | 0.100 | −0.014 | 13, 10, 10 |
| Cu 42 | 1.503 | 7.862 | 6.156 | 0.100 | −0.014 | 13, 10, 10 |
| Zn 43 | 0.000 | 1.620 | −6.828 | 0.214 | −0.103 | 11, 7, 8 |
| Zn 44 | 2.793 | 7.819 | −6.251 | 0.097 | +0.050 | 12, 8, 8 |
| Zn 45 | 0.000 | 7.907 | −6.208 | 0.018 | +0.018 | 13, 9, 9 |
| Zn 46 | 2.793 | 3.844 | −5.982 | 0.213 | +0.207 | 11, 9, 9 |
| Zn 47 | 2.793 | 10.332 | −3.850 | 0.022 | −0.017 | 11, 11, 11 |
| Zn 48 | 0.000 | 6.221 | −3.470 | 0.024 | +0.018 | 13, 13, 13 |
| Zn 49 | 2.793 | 6.191 | −3.475 | 0.039 | +0.033 | 12, 12, 12 |
| Zn 50 | 0.000 | 1.958 | −2.720 | 0.008 | +0.008 | 11, 11, 11 |
| Zn 51 | 0.000 | 8.865 | −2.110 | held |  | 11, 11, 11 |
| Zn 52 | 2.793 | 4.612 | −1.379 | held |  | 12, 12, 12 |
| Zn 53 | 0.000 | 4.617 | −1.369 | held |  | 13, 13, 13 |
| Zn 54 | 2.793 | 0.505 | −0.954 | held |  | 11, 11, 11 |
| Zn 55 | 2.793 | 7.028 | 0.954 | held |  | 11, 11, 11 |
| Zn 56 | 0.000 | 2.915 | 1.369 | held |  | 13, 13, 13 |
| Zn 57 | 2.793 | 2.921 | 1.379 | held |  | 12, 12, 12 |
| Zn 58 | 0.000 | 9.015 | 2.110 | held |  | 11, 11, 11 |
| Zn 59 | 0.000 | 5.575 | 2.720 | 0.008 | +0.008 | 11, 11, 11 |
| Zn 60 | 2.793 | 1.341 | 3.475 | 0.039 | +0.033 | 12, 12, 12 |
| Zn 61 | 0.000 | 1.311 | 3.470 | 0.024 | +0.018 | 13, 13, 13 |
| Zn 62 | 2.793 | 7.548 | 3.850 | 0.022 | −0.017 | 11, 11, 11 |
| Zn 63 | 2.793 | 3.688 | 5.982 | 0.213 | +0.207 | 11, 9, 9 |
| Zn 64 | 0.000 | 9.973 | 6.208 | 0.018 | +0.018 | 13, 9, 9 |
| Zn 65 | 2.793 | 10.060 | 6.251 | 0.097 | +0.050 | 12, 8, 8 |
| Zn 66 | 0.000 | 5.912 | 6.828 | 0.214 | −0.103 | 11, 7, 8 |

These are the cut slab's bonds that have an atom within 2 Å of the outermost ones, with the same pairs of atoms after relaxing.

| Bond | Count | Mean and range as cut (Å) | Relaxed (Å) |
| --- | --- | --- | --- |
| Cu–Cu | 24 | 2.732 (2.57 to 2.82) | 2.740 (2.58 to 3.01) |
| Cu–Si | 24 | 2.439 (2.39 to 2.51) | 2.476 (2.38 to 2.62) |
| Cu–Zn | 56 | 2.570 (2.52 to 2.70) | 2.587 (2.50 to 2.86) |
| Si–Zn | 16 | 2.805 (2.54 to 3.03) | 2.808 (2.50 to 3.15) |
| Zn–Zn | 4 | 2.793 (2.79) | 2.794 (2.79) |

The surface stress f is the face's pull on the crystal along it. VASP printed these stresses for the slab's lowest point and then for the crystal, where a negative one is tension. x and y are those of the coordinates above, in which the surface cell's edges are (5.585, 0.000) and (0.000, 10.347) Å.

```
  Direction    XX          YY          ZZ          XY          YZ          ZX
  in kB     -27.67137   -20.72930    -2.77544     0.00000    -0.47581     0.00000

  Direction    XX          YY          ZZ          XY          YZ          ZX
  in kB      -4.29799    -5.69678    -4.41809     0.00000    -1.82600     0.00000
```

With the slab's cell of 1618.3 Å³, and the 835.9 Å³ that its atoms fill in the crystal, f = −0.01 (σ_slab V_slab − σ_crystal V_crystal)/2A in N/m. So f_xx = −0.01 × (−27.671 × 1618.3 − (−4.298) × 835.9)/(2 × 57.79) = 3.56 N/m, and likewise f_yy = 2.49 and f_xy = 0.00. Its principal values are 2.49 and 3.56 N/m. A positive value means that the face would shrink, and each is the mean of the slab's two sides.

At point 1, one step from the lowest, the slab's stress was:

```
  Direction    XX          YY          ZZ          XY          YZ          ZX
  in kB     -24.48751   -17.96450     1.65008     0.00000    -2.56983     0.00000
```

That step changes a principal value by at most 0.45 N/m.

At the starting geometry the slab's stress and the crystal's on the finer mesh were:

```
  Direction    XX          YY          ZZ          XY          YZ          ZX
  in kB     -24.75864   -19.01122     2.21932     0.00000    -2.62707     0.00000

  Direction    XX          YY          ZZ          XY          YZ          ZX
  in kB      -4.75558    -5.66552    -4.69547     0.00000    -3.09712     0.00000
```

There f_xx, f_yy and f_xy are 3.12, 2.10 and 0.00 N/m on the usual mesh, and 3.12, 2.25 and 0.00 on the finer. The largest change of a principal value is 0.15 N/m.

The error bar of this face's principal stresses, in N/m, is 0.446 for the last step and 0.149 for the mesh, which combine as √(0.446² + 0.149²) = 0.470. It leaves out the thickness and the held atoms.

By Tersoff and Hamann's rule, an STM's current follows the density of the states between the Fermi level and the bias, at the tip. The tip is set to follow the density that those states have on average 2.5 Å above the outermost atom, or 8 times their largest near 5 Å if that is more. From VASP's partial densities the program returned:

| States | Window on the slab's zero (eV) | Levels in it | Density followed (e/Å³) | Lowest and highest tip (Å) | Corrugation (Å) |
| --- | --- | --- | --- | --- | --- |
| filled | 0.97 to 1.47 | 35 | 1.68e−04 | 1.44 and 3.11 | 1.67 |
| empty | 1.47 to 1.97 | 33 | 1.76e−04 | 1.21 and 3.06 | 1.85 |

The tip is kept between −2.0 and 5 Å. An image that rests on few levels depends on the k-mesh.

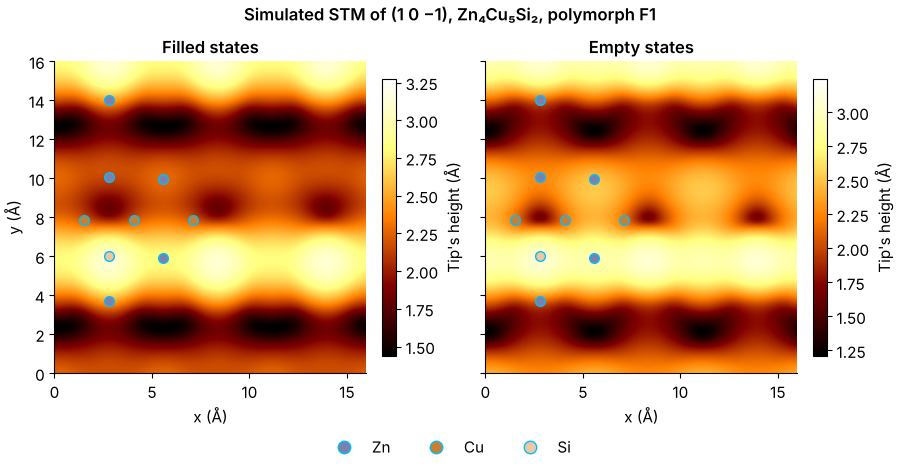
The (1 0 −1) slab's upper side in a simulated constant-current STM, from its filled and empty states within 0.5 eV of the Fermi level. Heights are from the outermost atom, and the atoms within 1.2 Å of that are marked in the left half.

#### The (011) face

The slab has 66 atoms in 3 repeats of the crystal, and as cut is 13.6 Å thick between its outermost atoms, with 14.1 Å of vacuum. Its surface cell is 5.837 by 10.210 Å at 90.0°, with an area of 59.59 Å², and its k-mesh is 6×4×1. The cut breaks 6 Si–Zn bonds, 6 Cu–Si bonds, 14 Cu–Zn bonds, 3 Zn–Zn bonds and 7 Cu–Cu bonds in each surface cell. For speed the projectors are applied in real space, here and in the crystal's run. Its two sides differ, so a dipole correction is applied, and the energy is the mean of the two. The 22 atoms nearest the middle are held.

The crystal itself is calculated first, in a cell with the same surface vectors and a 6×4×7 mesh, so that errors of the mesh cancel. VASP printed:

```
  FREE ENERGIE OF THE ION-ELECTRON SYSTEM (eV)
  ---------------------------------------------------
  free  energy   TOTEN  =      -209.40719884 eV

  energy  without entropy=     -209.38785785  energy(sigma->0) =     -209.39752834

 POSITION                                       TOTAL-FORCE (eV/Angst)
 -----------------------------------------------------------------------------------
      4.41147      0.81435      2.48754        -0.006680      0.006323      0.004132
      1.32268      2.46457      0.22978         0.011578     -0.010947     -0.007155
      4.51066      4.68945      1.68385        -0.011578      0.010947      0.007155
      1.42187      3.28402      4.10158         0.006680     -0.006323     -0.004132
      2.79926     -0.85583      3.05052        -0.005574      0.024178      0.008453
      2.91667      2.80151      2.14342        -0.000000      0.014983     -0.022926
      3.03408      4.95419      3.53860         0.005574     -0.024178     -0.008453
      5.75863      5.23590      3.72442         0.009829     -0.004635     -0.001086
      0.07472     -1.13754      2.86470        -0.009829      0.004635      0.001086
      0.07472      0.37626      0.54842        -0.009829      0.002855      0.003809
      2.79926      0.65954      0.73184        -0.005574      0.017448      0.018751
      5.75863      6.77775      1.36522         0.009829     -0.002855     -0.003809
      3.03408      6.49447      1.18180         0.005574     -0.017448     -0.018751
      2.91667      1.29686      4.44570        -0.000000     -0.014983      0.022926
      4.78250      2.92112      3.86441        -0.007284      0.023900      0.015620
      1.21663      4.62446      1.64138         0.006139      0.022758      0.014874
      1.05085      1.17724      2.72471         0.007284     -0.023900     -0.015620
      4.61671      2.52955      0.27226        -0.006139     -0.022758     -0.014874
      1.61232      8.61545      0.91343         0.002425      0.005309      0.003469
      4.22270      7.21170      3.33226         0.007840      0.017928      0.011717
      4.21748      8.74823      1.00021        -0.002425     -0.005309     -0.003469
      1.60710      7.09633      3.25686        -0.007840     -0.017928     -0.011717
 -----------------------------------------------------------------------------------
    total drift:                                0.000139     -0.000105      0.000117
```

Its 22 atoms have −209.3975 eV, or −9.51807 eV each, and its largest force is 0.029 eV/Å. Those leftover forces are taken off the slab's, and the work that they do is added back to its energy, so that only the face moves the atoms.

The slab's point 1:

```
       N       E                     dE             d eps       ncg     rms          rms(c)
DAV:   1    -0.622309710845E+03   -0.62231E+03   -0.23459E+01 20655   0.833E+01    0.111E+01
DAV:   2    -0.627546561658E+03   -0.52369E+01   -0.51317E+01 20115   0.125E+02    0.148E+01
DAV:   3    -0.617116754505E+03    0.10430E+02   -0.33753E+01 20295   0.738E+01    0.493E+00
DAV:   4    -0.617314744654E+03   -0.19799E+00   -0.32618E+00 18585   0.155E+01    0.474E+00
DAV:   5    -0.617353374084E+03   -0.38629E-01   -0.66190E-01 16845   0.653E+00    0.417E+00
DAV:   6    -0.617354925857E+03   -0.15518E-02   -0.82226E-02 16500   0.210E+00    0.369E+00
DAV:   7    -0.617372350981E+03   -0.17425E-01   -0.14343E-01 15690   0.840E+00    0.138E+00
DAV:   8    -0.617359143606E+03    0.13207E-01   -0.91626E-02 20010   0.602E+00    0.584E-01
DAV:   9    -0.617358787778E+03    0.35583E-03   -0.35141E-02 19275   0.165E+00    0.376E-01
DAV:  10    -0.617358361650E+03    0.42613E-03   -0.59274E-03 15960   0.671E-01    0.212E-01
DAV:  11    -0.617358389255E+03   -0.27605E-04   -0.14982E-03 18855   0.258E-01    0.107E-01
DAV:  12    -0.617358611792E+03   -0.22254E-03   -0.43958E-04 16935   0.287E-01    0.130E-01
DAV:  13    -0.617359006706E+03   -0.39491E-03   -0.30806E-04 14190   0.223E-01    0.666E-02
DAV:  14    -0.617359201136E+03   -0.19443E-03   -0.22539E-04 15555   0.145E-01    0.434E-02
DAV:  15    -0.617359313896E+03   -0.11276E-03   -0.22548E-05  8760   0.429E-02    0.299E-02
DAV:  16    -0.617359492407E+03   -0.17851E-03   -0.34925E-05  8685   0.554E-02    0.175E-02
DAV:  17    -0.617359665422E+03   -0.17301E-03   -0.48575E-05  9495   0.315E-02    0.108E-02
DAV:  18    -0.617359768622E+03   -0.10320E-03   -0.30542E-05  8835   0.402E-02    0.993E-03
DAV:  19    -0.617359853792E+03   -0.85170E-04   -0.29345E-05  8895   0.458E-02    0.674E-03
DAV:  20    -0.617359892694E+03   -0.38901E-04   -0.20955E-05  8730   0.267E-02    0.607E-03
DAV:  21    -0.617359933234E+03   -0.40540E-04   -0.17282E-05  8265   0.299E-02    0.702E-03
DAV:  22    -0.617359969649E+03   -0.36415E-04   -0.35027E-05  8925   0.220E-02    0.488E-03
DAV:  23    -0.617359980877E+03   -0.11228E-04   -0.10232E-05  8475   0.211E-02
   1 F= -.61735998E+03 E0= -.61731254E+03  d E =-.948761E-01

  FREE ENERGIE OF THE ION-ELECTRON SYSTEM (eV)
  ---------------------------------------------------
  free  energy   TOTEN  =      -617.35998088 eV

  energy  without entropy=     -617.26510481  energy(sigma->0) =     -617.31254284

 dipolmoment           0.000000      0.000000     -0.010612 electrons x Angstroem

 POSITION                                       TOTAL-FORCE (eV/Angst)
 -----------------------------------------------------------------------------------
      1.41805      2.33249      7.11327        -0.049191      0.127514     -0.057606
      4.43499      4.80153      8.43554         0.004984     -0.064213     -0.025874
      4.39269      0.74642      9.35291        -0.008636      0.022431     -0.050674
      1.41299      3.29086     10.95526         0.006052      0.063313     -0.108731
      1.31914      9.61858     11.74548         0.001381      0.028144      0.001533
      4.51066      1.63380     13.19955         0.018832      0.038755     -0.065858
      4.40792      7.96836     14.00324         0.006983     -0.025770      0.113407
      1.42187      0.22837     15.61728        -0.097933      0.025268     -0.144168
      1.32446      6.49586     16.39629         0.051230      0.002924      0.032644
      4.45809      8.87331     17.91493        -0.004551     -0.002733      0.098697
      4.43134      4.80255     18.81317         0.052438      0.054330      0.016151
      1.46339      7.41899     20.33393        -0.104503     -0.156833      0.010254
      0.13164      0.37096      7.52309         0.010911      0.026245     -0.049042
      2.79708      0.56047      7.63726        -0.006637      0.064385      0.126638
      2.95619      6.59131      8.13586         0.025231     -0.087047     -0.046147
      5.79917      6.75682      8.25240        -0.023305      0.002580      0.073182
      2.89557      2.79227      9.00171         0.011944      0.004089     -0.033322
      0.06324      9.07111      9.72427         0.029290     -0.093806     -0.055458
      2.81274      9.28044      9.93697         0.017460      0.055940     -0.010185
      3.02685      4.93434     10.37757         0.049588     -0.051321      0.000816
      5.76413      5.19777     10.52096        -0.038838      0.020860      0.001968
      2.92058      1.29621     11.30810         0.023535     -0.044705      0.109895
      0.07117      7.53028     12.06412         0.005416      0.002484      0.112509
      2.79572      7.81355     12.24754         0.005244      0.004866      0.127481
      3.03408      3.43883     12.69750         0.039255      0.006140      0.004070
      5.75863      3.72210     12.88092        -0.055041     -0.004337      0.047573
      2.91312      9.95552     13.65912        -0.027927      0.040378     -0.018251
      0.07117      6.01648     14.38040        -0.063794     -0.011745     -0.067714
      2.79572      6.29818     14.56622         0.060969      0.022499     -0.037085
      3.03408      1.89855     15.05430         0.043862     -0.017415     -0.089479
      5.75863      2.18025     15.24012         0.004735     -0.024450      0.050380
      2.91312      8.45087     15.96140         0.110304     -0.105622     -0.160306
      0.02209      4.47319     16.73903         0.008975      0.007808      0.038260
      2.87298      4.77769     16.93588         0.008746      0.042940      0.043473
      3.00630      0.41668     17.32856         0.034002      0.002196     -0.004567
      5.80673      0.66536     17.55862        -0.005295      0.062186      0.041921
      2.87418      6.99456     18.21714         0.026844      0.012153      0.013109
      0.07833      2.90486     19.00912        -0.015794      0.008798      0.028075
      2.75652      3.22096     19.24878        -0.022754      0.111767     -0.014116
      2.85161      9.16956     19.63000        -0.038661     -0.126193     -0.044269
      0.12214      9.33045     19.80083         0.044367     -0.032620      0.038330
      2.93644      5.63346     20.35646        -0.021812      0.073595     -0.020488
      4.83799      2.57236      7.46767        -0.041601      0.048521     -0.059510
      1.57062      8.58354      7.68780         0.050713     -0.050109     -0.044233
      4.26542      8.69683      7.72928        -0.023904     -0.012547      0.049156
      1.30212      4.62290      8.26940         0.000792      0.094705     -0.081466
      1.05048      1.19784      9.62720        -0.029382     -0.055636     -0.027203
      1.58276      7.07467     10.13274         0.001131     -0.049726     -0.109989
      4.25144      7.18868     10.20794        -0.001375      0.050094     -0.039954
      4.77747      2.92431     10.67065         0.003662      0.011583     -0.029238
      4.61316      9.68357     11.78796        -0.015442     -0.057269      0.084933
      1.61232      5.55980     12.42913        -0.059945     -0.046403     -0.088743
      4.21748      5.69258     12.51591         0.040421     -0.049365     -0.038106
      1.21663      1.56881     13.15708        -0.016450      0.057570      0.084812
      1.04730      8.33126     14.24041         0.017792     -0.067155     -0.031655
      1.60710      4.04068     14.77256        -0.001203      0.025891      0.082815
      4.22270      4.15605     14.84796        -0.020143      0.000270     -0.036090
      4.77895     10.07514     15.38011        -0.013506      0.065866      0.004827
      4.65626      6.66505     16.50737        -0.021065      0.007719      0.033057
      1.62070      2.54719     17.08793         0.002906      0.002907      0.055966
      4.21528      2.61370     17.20355         0.008422     -0.017506      0.028714
      1.12244      8.65426     17.67535        -0.058460     -0.011711      0.129377
      1.05547      5.18900     18.96819         0.010644     -0.056348      0.034458
      1.60193      1.08896     19.61755         0.020669      0.044315     -0.041380
      4.25517      1.06701     19.57202        -0.005789      0.002357     -0.025708
      4.86046      7.12790     19.89640         0.033204     -0.023799      0.038133
 -----------------------------------------------------------------------------------
    total drift:                               -0.008025     -0.000863      0.018382
```

The slab's point 2, which is its lowest:

```
       N       E                     dE             d eps       ncg     rms          rms(c)
DAV:   1    -0.613233756300E+03   -0.61323E+03   -0.87352E+02 14655   0.724E+01    0.938E+00
DAV:   2    -0.617340909249E+03   -0.41072E+01   -0.37286E+01 17055   0.206E+01    0.444E+00
DAV:   3    -0.617393234454E+03   -0.52325E-01   -0.13168E+00 17805   0.674E+00    0.126E+00
DAV:   4    -0.617409798288E+03   -0.16564E-01   -0.14657E-01 17850   0.230E+00    0.152E+00
DAV:   5    -0.617412037164E+03   -0.22389E-02   -0.23578E-02 17985   0.148E+00    0.122E+00
DAV:   6    -0.617414057582E+03   -0.20204E-02   -0.90430E-03 17925   0.111E+00    0.981E-01
DAV:   7    -0.617417726637E+03   -0.36691E-02   -0.14589E-02 21345   0.142E+00    0.291E-01
DAV:   8    -0.617417998912E+03   -0.27227E-03   -0.61917E-03 19440   0.978E-01    0.152E-01
DAV:   9    -0.617418051269E+03   -0.52358E-04   -0.22724E-03 16830   0.545E-01    0.655E-02
DAV:  10    -0.617418121537E+03   -0.70267E-04   -0.56717E-04 17025   0.258E-01    0.474E-02
DAV:  11    -0.617418160928E+03   -0.39391E-04   -0.12645E-04 12075   0.828E-02    0.319E-02
DAV:  12    -0.617418197856E+03   -0.36929E-04   -0.74887E-05 10470   0.499E-02    0.149E-02
DAV:  13    -0.617418213277E+03   -0.15421E-04   -0.23386E-05  7545   0.583E-02
   1 F= -.61741821E+03 E0= -.61737340E+03  d E =-.896298E-01

  FREE ENERGIE OF THE ION-ELECTRON SYSTEM (eV)
  ---------------------------------------------------
  free  energy   TOTEN  =      -617.41821328 eV

  energy  without entropy=     -617.32858347  energy(sigma->0) =     -617.37339837

 dipolmoment           0.000000      0.000000     -0.010668 electrons x Angstroem

 POSITION                                       TOTAL-FORCE (eV/Angst)
 -----------------------------------------------------------------------------------
      1.38526      2.39816      7.09925        -0.005991      0.004974      0.003482
      4.45136      4.78449      8.41231        -0.008528     -0.004884     -0.009864
      4.39555      0.75679      9.33305        -0.002047      0.004454     -0.007783
      1.41796      3.32479     10.93371        -0.005030     -0.015566     -0.011156
      1.31914      9.61858     11.74548        -0.030265      0.050481     -0.017954
      4.51066      1.63380     13.19955         0.034959      0.067566     -0.084975
      4.40792      7.96836     14.00324         0.011730     -0.033592      0.150264
      1.42187      0.22837     15.61728        -0.115469     -0.011279     -0.072303
      1.33747      6.49278     16.40460         0.017888     -0.018280     -0.004490
      4.44894      8.87802     17.97130        -0.011939      0.012826      0.020337
      4.44542      4.81104     18.82071        -0.000755      0.002523     -0.000490
      1.43289      7.35900     20.37356        -0.005188      0.003728      0.000066
      0.15720      0.39884      7.50274        -0.016249     -0.001388      0.015021
      2.75979      0.61191      7.66083        -0.008307      0.010003      0.021195
      3.00704      6.59092      8.10183        -0.008863     -0.005378     -0.002571
      5.76013      6.78333      8.25765         0.023451     -0.005940     -0.001168
      2.87259      2.81609      8.99845         0.013853      0.001604     -0.024540
      0.08389      9.06462      9.69946        -0.004519      0.004531      0.000139
      2.80459      9.30918      9.93282        -0.007064      0.021691      0.008546
      3.05960      4.94160     10.37053        -0.005236     -0.022086     -0.006332
      5.74485      5.21699     10.51214         0.017103      0.003208      0.002034
      2.92581      1.29965     11.31868        -0.003457     -0.011918      0.026399
      0.07117      7.53028     12.06412         0.066034     -0.003936      0.037778
      2.79572      7.81355     12.24754        -0.038301      0.001122      0.081529
      3.03408      3.43883     12.69750         0.018541      0.009291     -0.040398
      5.75863      3.72210     12.88092        -0.045359     -0.010655     -0.002107
      2.91312      9.95552     13.65912        -0.029798      0.037257     -0.013991
      0.07117      6.01648     14.38040        -0.070157     -0.001854     -0.012186
      2.79572      6.29818     14.56622         0.077731      0.031017     -0.019840
      3.03408      1.89855     15.05430         0.032308     -0.004908     -0.049107
      5.75863      2.18025     15.24012         0.026387     -0.015184      0.081540
      2.91312      8.45087     15.96140         0.079145     -0.102990     -0.053411
      0.02457      4.47952     16.75058        -0.008323     -0.004436     -0.001268
      2.88505      4.77954     16.94706        -0.007358      0.020591      0.012875
      3.00800      0.40994     17.32733         0.006155     -0.018951     -0.018008
      5.81049      0.66065     17.57359         0.010892      0.003207     -0.006167
      2.87956      6.98369     18.23956        -0.005300      0.014750     -0.024314
      0.06007      2.88607     19.03378        -0.013486      0.017536     -0.003141
      2.76961      3.23209     19.25176        -0.001350      0.025877      0.009469
      2.80336      9.12357     19.64924         0.006914     -0.015561     -0.012408
      0.15599      9.31232     19.84342         0.007945     -0.002640     -0.015720
      2.94494      5.62812     20.36996         0.002003      0.002019      0.018516
      4.77344      2.56185      7.40812         0.006116     -0.019189     -0.019299
      1.59083      8.57719      7.66463         0.011614      0.013993      0.017178
      4.25102      8.74006      7.74645        -0.008677     -0.005958     -0.008782
      1.31791      4.69293      8.21242         0.005524      0.022393      0.003789
      1.03207      1.21242      9.63749         0.011976     -0.018875     -0.022259
      1.59417      7.06431     10.09321        -0.005283     -0.009559     -0.015084
      4.24105      7.22089     10.20655        -0.003811      0.018422      0.017636
      4.78740      2.92574     10.64426        -0.004463      0.019090      0.031242
      4.61316      9.68357     11.78796         0.023826     -0.072799      0.005002
      1.61232      5.55980     12.42913        -0.061597     -0.035202     -0.164432
      4.21748      5.69258     12.51591         0.042872     -0.030887     -0.020796
      1.21663      1.56881     13.15708        -0.022991      0.069600      0.065641
      1.04730      8.33126     14.24041         0.021176     -0.070327     -0.018548
      1.60710      4.04068     14.77256        -0.004417      0.028407      0.131484
      4.22270      4.15605     14.84796        -0.005001      0.009425     -0.006487
      4.77895     10.07514     15.38011        -0.003544      0.063339      0.043495
      4.67017      6.68667     16.53442        -0.001376     -0.017539     -0.031062
      1.61751      2.54678     17.10847         0.000116      0.007591     -0.002255
      4.21992      2.60954     17.20975        -0.005397     -0.014863     -0.001053
      1.09794      8.62244     17.70214         0.013154      0.011195      0.001583
      1.06249      5.15308     18.99927         0.002895     -0.026629     -0.019131
      1.61873      1.09214     19.60590        -0.011174     -0.019879     -0.000734
      4.24443      1.02725     19.56303         0.001730      0.022268      0.006579
      4.85751      7.11540     19.92839         0.002037      0.017153      0.032794
 -----------------------------------------------------------------------------------
    total drift:                               -0.008976     -0.016138     -0.005436
```

For each point the relaxation's driver returned the following. Its force is the largest on a free atom, after the crystal's are taken off.

| Point | Energy (eV) | Work added back (eV) | Largest force (eV/Å) | Surface energy (J/m²) | Expected further fall (J/m²) | Electronic cycles |
| --- | --- | --- | --- | --- | --- | --- |
| 1 | −617.3125 | −0.0206 | 0.188 | 1.4598 | 0.0075 | 23 |
| 2 | −617.3734 | −0.0186 | 0.025 | 1.4519 | 0.0001 | 13 |

At the lowest point, γ = (E_slab + W − N e_crystal)/2A = (−617.3734 + (−0.0186) − 66 × (−9.51807))/(2 × 59.59) = 0.09062 eV/Å², or 1.452 J/m². PET-MAD gave 1.622. The largest force on a held atom is 0.18 eV/Å. The relaxation ends here, since the forces on free atoms are under 0.04 eV/Å.

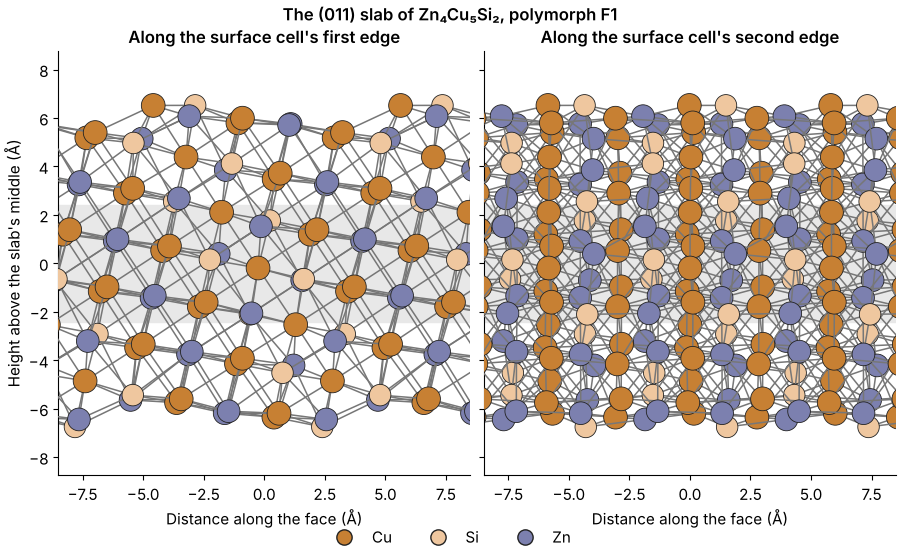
The (011) slab at its lowest point in DFT, seen edge on from two directions, with vacuum above and below. The grey band spans the atoms that were held where the crystal has them.

To test the thickness, the same cut is relaxed in PET-MAD with more repeats and a deeper skin of free atoms, in the cut's own symmetry. It returned:

| Atoms | Thickness (Å) | Energy (eV) | Crystal's energy per atom (eV) | γ (J/m²) |
| --- | --- | --- | --- | --- |
| 66 | 13.57 | −242.5401 | −3.857669 | 1.6220 |
| 88 | 18.24 | −327.4333 | −3.857669 | 1.6187 |

Once relaxed it has Si, Cu and Zn outermost on top and Si, Zn and Cu below. The atom that moved most is Cu 42, by 0.36 Å. The atoms are numbered in the order of VASP's output. In the table x and y lie in the face and z is the height above the slab's middle, all in Å. The move is from the atom's place in the crystal, and a positive outward move is away from the middle. Neighbours are counted out to the bonds' cutoffs.

| Atom | x | y | z | Move | Outward | Neighbours in the crystal, as cut and relaxed |
| --- | --- | --- | --- | --- | --- | --- |
| Si 1 | 1.385 | 2.398 | −6.754 | 0.096 | −0.029 | 11, 6, 6 |
| Si 2 | 4.451 | 4.784 | −5.441 | 0.158 | +0.112 | 11, 9, 10 |
| Si 3 | 4.396 | 0.757 | −4.520 | 0.060 | −0.005 | 11, 11, 11 |
| Si 4 | 1.418 | 3.325 | −2.920 | 0.042 | +0.008 | 11, 11, 11 |
| Si 5 | 1.319 | 9.619 | −2.108 | held |  | 11, 11, 11 |
| Si 6 | 4.511 | 1.634 | −0.654 | held |  | 11, 11, 11 |
| Si 7 | 4.408 | 7.968 | 0.150 | held |  | 11, 11, 11 |
| Si 8 | 1.422 | 0.228 | 1.764 | held |  | 11, 11, 11 |
| Si 9 | 1.337 | 6.493 | 2.551 | 0.074 | −0.016 | 11, 11, 11 |
| Si 10 | 4.449 | 8.878 | 4.118 | 0.144 | +0.096 | 11, 11, 11 |
| Si 11 | 4.445 | 4.811 | 4.967 | 0.179 | +0.142 | 11, 10, 10 |
| Si 12 | 1.433 | 7.359 | 6.520 | 0.085 | +0.081 | 11, 7, 7 |
| Cu 13 | 0.157 | 0.399 | −6.351 | 0.143 | −0.114 | 13, 9, 9 |
| Cu 14 | 2.760 | 0.612 | −6.193 | 0.108 | −0.089 | 13, 10, 10 |
| Cu 15 | 3.007 | 6.591 | −5.752 | 0.128 | −0.080 | 13, 9, 9 |
| Cu 16 | 5.760 | 6.783 | −5.596 | 0.053 | −0.052 | 13, 10, 10 |
| Cu 17 | 2.873 | 2.816 | −4.855 | 0.049 | −0.015 | 12, 11, 11 |
| Cu 18 | 0.084 | 9.065 | −4.154 | 0.016 | +0.005 | 13, 13, 13 |
| Cu 19 | 2.805 | 9.309 | −3.921 | 0.062 | −0.042 | 13, 13, 13 |
| Cu 20 | 3.060 | 4.942 | −3.483 | 0.030 | +0.008 | 13, 13, 13 |
| Cu 21 | 5.745 | 5.217 | −3.341 | 0.057 | +0.052 | 13, 13, 13 |
| Cu 22 | 2.926 | 1.300 | −2.535 | 0.034 | −0.033 | 12, 12, 12 |
| Cu 23 | 0.071 | 7.530 | −1.789 | held |  | 13, 13, 13 |
| Cu 24 | 2.796 | 7.814 | −1.606 | held |  | 13, 13, 13 |
| Cu 25 | 3.034 | 3.439 | −1.156 | held |  | 13, 13, 13 |
| Cu 26 | 5.759 | 3.722 | −0.973 | held |  | 13, 13, 13 |
| Cu 27 | 2.913 | 9.956 | −0.194 | held |  | 12, 12, 12 |
| Cu 28 | 0.071 | 6.016 | 0.527 | held |  | 13, 13, 13 |
| Cu 29 | 2.796 | 6.298 | 0.713 | held |  | 13, 13, 13 |
| Cu 30 | 3.034 | 1.899 | 1.201 | held |  | 13, 13, 13 |
| Cu 31 | 5.759 | 2.180 | 1.387 | held |  | 13, 13, 13 |
| Cu 32 | 2.913 | 8.451 | 2.108 | held |  | 12, 12, 12 |
| Cu 33 | 0.025 | 4.480 | 2.897 | 0.048 | +0.011 | 13, 13, 13 |
| Cu 34 | 2.885 | 4.780 | 3.094 | 0.095 | +0.024 | 13, 13, 13 |
| Cu 35 | 3.008 | 0.410 | 3.474 | 0.059 | −0.046 | 13, 13, 13 |
| Cu 36 | 5.810 | 0.661 | 3.720 | 0.055 | +0.017 | 13, 13, 13 |
| Cu 37 | 2.880 | 6.984 | 4.386 | 0.131 | −0.095 | 12, 12, 12 |
| Cu 38 | 0.060 | 2.886 | 5.180 | 0.079 | −0.022 | 13, 10, 10 |
| Cu 39 | 2.770 | 3.232 | 5.398 | 0.030 | +0.010 | 13, 10, 10 |
| Cu 40 | 2.803 | 9.124 | 5.796 | 0.251 | −0.081 | 13, 10, 10 |
| Cu 41 | 5.993 | 9.312 | 5.990 | 0.249 | −0.072 | 13, 9, 9 |
| Cu 42 | 2.945 | 5.628 | 6.517 | 0.356 | −0.267 | 12, 6, 6 |
| Zn 43 | 4.773 | 2.562 | −6.445 | 0.336 | −0.296 | 11, 6, 6 |
| Zn 44 | 1.591 | 8.577 | −6.189 | 0.099 | +0.089 | 12, 8, 8 |
| Zn 45 | 4.251 | 8.740 | −6.107 | 0.100 | +0.094 | 12, 9, 9 |
| Zn 46 | 1.318 | 4.693 | −5.641 | 0.296 | +0.269 | 11, 9, 10 |
| Zn 47 | 1.032 | 1.212 | −4.216 | 0.083 | −0.073 | 11, 11, 11 |
| Zn 48 | 1.594 | 7.064 | −3.760 | 0.035 | +0.004 | 13, 13, 13 |
| Zn 49 | 4.241 | 7.221 | −3.647 | 0.040 | −0.034 | 13, 13, 13 |
| Zn 50 | 4.787 | 2.926 | −3.209 | 0.061 | +0.060 | 11, 11, 11 |
| Zn 51 | 4.613 | 9.684 | −2.065 | held |  | 11, 11, 11 |
| Zn 52 | 1.612 | 5.560 | −1.424 | held |  | 12, 12, 12 |
| Zn 53 | 4.217 | 5.693 | −1.338 | held |  | 12, 12, 12 |
| Zn 54 | 1.217 | 1.569 | −0.696 | held |  | 11, 11, 11 |
| Zn 55 | 1.047 | 8.331 | 0.387 | held |  | 11, 11, 11 |
| Zn 56 | 1.607 | 4.041 | 0.919 | held |  | 13, 13, 13 |
| Zn 57 | 4.223 | 4.156 | 0.995 | held |  | 13, 13, 13 |
| Zn 58 | 4.779 | 10.075 | 1.527 | held |  | 11, 11, 11 |
| Zn 59 | 4.670 | 6.687 | 2.681 | 0.108 | +0.071 | 11, 11, 11 |
| Zn 60 | 1.618 | 2.547 | 3.255 | 0.043 | +0.004 | 12, 12, 12 |
| Zn 61 | 4.220 | 2.610 | 3.356 | 0.033 | +0.018 | 12, 12, 12 |
| Zn 62 | 1.098 | 8.622 | 3.849 | 0.201 | −0.130 | 11, 11, 10 |
| Zn 63 | 1.062 | 5.153 | 5.146 | 0.149 | +0.083 | 11, 10, 10 |
| Zn 64 | 1.619 | 1.092 | 5.752 | 0.191 | +0.158 | 13, 9, 8 |
| Zn 65 | 4.244 | 1.027 | 5.710 | 0.086 | +0.040 | 13, 9, 9 |
| Zn 66 | 4.858 | 7.115 | 6.075 | 0.178 | −0.127 | 11, 8, 8 |

These are the cut slab's bonds that have an atom within 2 Å of the outermost ones, with the same pairs of atoms after relaxing.

| Bond | Count | Mean and range as cut (Å) | Relaxed (Å) |
| --- | --- | --- | --- |
| Cu–Cu | 24 | 2.796 (2.57 to 3.13) | 2.772 (2.53 to 3.25) |
| Cu–Si | 24 | 2.457 (2.39 to 2.51) | 2.437 (2.30 to 2.74) |
| Cu–Zn | 56 | 2.564 (2.52 to 2.70) | 2.567 (2.38 to 2.89) |
| Si–Zn | 20 | 2.720 (2.51 to 3.03) | 2.736 (2.46 to 3.05) |
| Zn–Zn | 9 | 2.813 (2.61 to 2.98) | 2.902 (2.63 to 3.33) |

The surface stress f is the face's pull on the crystal along it. VASP printed these stresses for the slab's lowest point and then for the crystal, where a negative one is tension. x and y are those of the coordinates above, in which the surface cell's edges are (5.837, 0.000) and (−0.004, 10.210) Å.

```
  Direction    XX          YY          ZZ          XY          YZ          ZX
  in kB     -14.99224   -15.60367    -3.49626     0.92279    -0.17500     0.04807

  Direction    XX          YY          ZZ          XY          YZ          ZX
  in kB      -4.86674    -6.99704    -4.66407     0.45807    -2.66149     0.29934
```

With the slab's cell of 1651.1 Å³, and the 835.9 Å³ that its atoms fill in the crystal, f = −0.01 (σ_slab V_slab − σ_crystal V_crystal)/2A in N/m. So f_xx = −0.01 × (−14.992 × 1651.1 − (−4.867) × 835.9)/(2 × 59.59) = 1.74 N/m, and likewise f_yy = 1.67 and f_xy = −0.10. Its principal values are 1.60 and 1.80 N/m. A positive value means that the face would shrink, and each is the mean of the slab's two sides.

At point 1, one step from the lowest, the slab's stress was:

```
  Direction    XX          YY          ZZ          XY          YZ          ZX
  in kB     -14.22055   -14.17065    -0.84020     0.91998    -1.08814    -0.01080
```

That step changes a principal value by at most 0.17 N/m.

The error bar of this face's principal stresses, in N/m, is 0.175 for the last step and 0.149 for the mesh, as tested on (1 0 −1), which combine as √(0.175² + 0.149²) = 0.230. It leaves out the thickness and the held atoms.

By Tersoff and Hamann's rule, an STM's current follows the density of the states between the Fermi level and the bias, at the tip. The tip is set to follow the density that those states have on average 2.5 Å above the outermost atom, or 8 times their largest near 5 Å if that is more. From VASP's partial densities the program returned:

| States | Window on the slab's zero (eV) | Levels in it | Density followed (e/Å³) | Lowest and highest tip (Å) | Corrugation (Å) |
| --- | --- | --- | --- | --- | --- |
| filled | 0.87 to 1.37 | 61 | 1.87e−04 | 1.43 and 3.12 | 1.69 |
| empty | 1.37 to 1.87 | 52 | 1.58e−04 | 1.56 and 3.05 | 1.49 |

The tip is kept between −2.0 and 5 Å. An image that rests on few levels depends on the k-mesh.

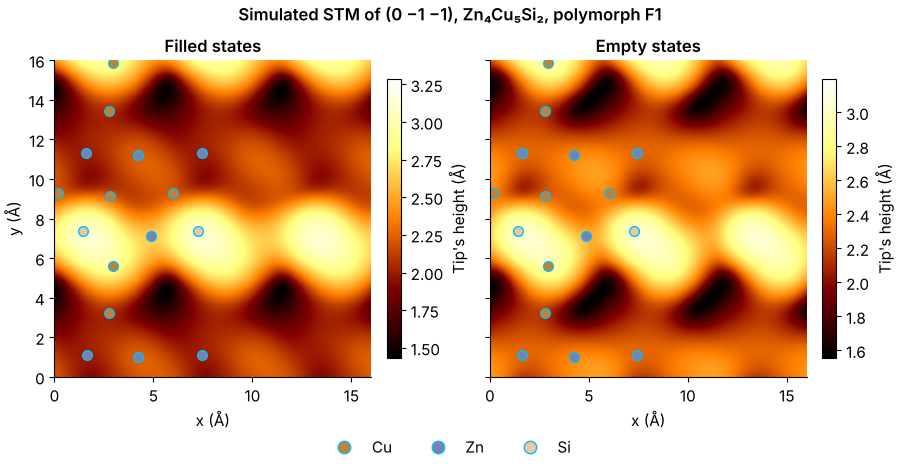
The (011) slab's upper side, which is (0 −1 −1), in a simulated constant-current STM, from its filled and empty states within 0.5 eV of the Fermi level. Heights are from the outermost atom, and the atoms within 1.2 Å of that are marked in the left half.

### What the slabs give

| Face | DFT (J/m²) | PET-MAD (J/m²) | Ratio | 2γ in DFT (meV/Å²) |
| --- | --- | --- | --- | --- |
| (110) | 1.362 | 1.549 | 0.88 | 170.0 |
| (1 0 −1) | 1.388 | 1.539 | 0.90 | 173.2 |
| (011) | 1.452 | 1.622 | 0.90 | 181.2 |

The errors of (110) in J/m² are 0.000 for further relaxation, 0.001 for the thickness and 0.019 for the mesh, which combine as √(0.000² + 0.001² + 0.019²) = 0.019. The errors of (1 0 −1) in J/m² are 0.000 for further relaxation, 0.001 for the thickness and 0.019 for the mesh, which combine as √(0.000² + 0.001² + 0.019²) = 0.019. The errors of (011) in J/m² are 0.000 for further relaxation, 0.003 for the thickness and 0.019 for the mesh, which combine as √(0.000² + 0.003² + 0.019²) = 0.019. The mesh's was found on (1 0 −1), and is taken for every face. The error bars cover further relaxation, the thickness and the mesh. They don't cover the functional's own error.

The least work that parts the crystal along (110) is that of making two faces, 2γ = 2.724 J/m². A real crack takes more.

### Result

Of the 3 faces calculated in r²SCAN+rVV10, the lowest is (110) at 1.36 ± 0.02 J/m², with Zn, Si and Cu outermost. Its cut breaks 14 Cu–Zn bonds, 6 Si–Zn bonds, 3 Zn–Zn bonds, 6 Cu–Si bonds and 9 Cu–Cu bonds in each surface cell. Making two such faces takes 2γ = 2.72 J/m², or 170 meV/Å². Next come (1 0 −1) at 1.39 ± 0.02 and (011) at 1.45 ± 0.02 J/m². Within the error bars (110) ties with (1 0 −1). PET-MAD gives 1.55, 1.54 and 1.62 for these. The error bars cover further relaxation, the thickness and the mesh. They don't cover the functional's own error. In PET-MAD the 12 faces run from 1.54 to 1.77 J/m².

By PET-MAD's energies the equilibrium crystal has the most area on (110) (24% of its area), (023) (17%) and (011) (9%), with a mean of 1.59 J/m².

### Limits

The faces are clean, in vacuum and at 0 K, and have the crystal's own composition. A rearrangement that one shake missed, a reconstruction in a larger cell, another termination or adsorbed molecules could lower them. The two sides of (011) differ, so its energy is their mean.

## Adsorption of small molecules on Zn₄Cu₅Si₂, polymorph F1

### Set-up

The slabs are cut from polymorph F1, in its state F1-1, as DFT relaxed it. Its indices are those of the surface energies.

The adsorption energy is E = E_both − E_slab − E_molecule, which is negative where the molecule binds. It bears on how the crystal takes to air, and on its use as a sensor or a catalyst.

The face is (110), on its best cut. It is in a slab of 66 atoms whose surface cell is 8.08 by 8.55 Å at 90.0°, with one molecule in it. The sites are searched in PET-MAD, an open machine-learned potential trained on r²SCAN, with the D3 dispersion correction added. In each try the molecule is turned at random, lowered at a random place until it touches, and relaxed together with 22 of the slab's atoms. Those over 4 Å under the top are held. Water is also started split, as OH and H. A molecule counts as split if its own bonds have changed. After each try the molecule is taken away and the face relaxed again. If that lies over 0.05 eV under the clean face, the molecule has also set off a change of the face, and E_slab is the changed face's energy. A try doesn't count if it gains over 6 eV, if it only swaps an H with the slab, or if the molecule or a piece of it ends over 4.5 Å from the slab.

### The search

PET-MAD returned −241.1819 eV for the clean slab, and the following for the molecules alone.

| Molecule | Energy (eV) | Bonds (Å) |
| --- | --- | --- |
| H₂O | −15.3019 | O–H 0.96, O–H 0.96 |
| CO₂ | −24.7570 | C–O 1.16, C–O 1.16 |
| CO | −16.0395 | O–C 1.13 |
| NH₃ | −20.7768 | N–H 1.01, N–H 1.01, N–H 1.01 |

#### H₂O

The contacts are the shortest distance from each of the molecule's elements to the slab, and name the molecule's atom first. The height is its mean above the face's outermost atom.

| Started | Ended | Energy (eV) | E_slab (eV) | Adsorption energy (eV) | Its bonds (Å) | Closest contacts (Å) | Height (Å) | Face's largest move (Å) | Counts |
| --- | --- | --- | --- | --- | --- | --- | --- | --- | --- |
| split | split | −257.3538 | −241.1819 | −0.870 | O–H 0.96 | H–Cu 1.63, O–Zn 2.00 | 1.05 | 0.32 | yes |
| split | split | −257.3025 | −241.1819 | −0.819 | O–H 0.96 | H–Cu 1.62, O–Zn 1.93 | 1.23 | 0.22 | yes |
| split | split | −257.2951 | −241.1819 | −0.811 | O–H 0.96 | H–Cu 1.63, O–Si 1.72 | 1.33 | 0.17 | yes |
| split | split | −257.2913 | −241.1819 | −0.807 | O–H 0.96 | H–Cu 1.63, O–Cu 2.00 | 1.02 | 0.44 | yes |
| split | split | −257.2793 | −241.1819 | −0.795 | O–H 0.96 | H–Cu 1.67, O–Zn 1.91 | 1.04 | 0.44 | yes |
| split | split | −257.1823 | −241.1819 | −0.698 | O–H 0.96 | H–Cu 1.65, O–Zn 1.94 | 1.25 | 0.17 | yes |
| split | split | −257.1689 | −241.1819 | −0.685 | O–H 0.97 | H–Si 1.62, O–Si 1.74 | 0.97 | 0.27 | yes |
| split | split | −257.1498 | −241.1819 | −0.666 | O–H 0.96 | H–Cu 1.62, O–Zn 1.97 | 1.26 | 0.30 | yes |
| split | split | −257.0238 | −241.1819 | −0.540 | O–H 0.96 | H–Cu 1.60, O–Cu 1.99 | 1.19 | 0.30 | yes |
| split | split | −257.0234 | −241.1819 | −0.540 | O–H 0.96 | H–Cu 1.60, O–Cu 1.99 | 1.18 | 0.31 | yes |
| split | split | −256.9774 | −241.1819 | −0.494 | O–H 0.96 | H–Cu 1.77, O–Zn 2.03 | 1.16 | 0.20 | yes |
| whole | whole | −256.8893 | −241.1819 | −0.405 | O–H 0.97, O–H 0.97 | O–Zn 2.23, H–Zn 2.61 | 2.02 | 0.10 | yes |
| whole | whole | −256.8796 | −241.1819 | −0.396 | O–H 0.97, O–H 0.97 | O–Zn 2.21, H–Zn 2.61 | 2.20 | 0.11 | yes |
| split | split | −256.8633 | −241.1819 | −0.379 | O–H 0.96 | H–Si 1.65, O–Zn 2.05 | 1.05 | 0.29 | yes |
| whole | whole | −256.8612 | −241.1819 | −0.377 | O–H 0.97, O–H 0.97 | O–Zn 2.22, H–Zn 2.58 | 2.31 | 0.11 | yes |
| whole | whole | −256.8602 | −241.1819 | −0.376 | O–H 0.97, O–H 0.97 | O–Zn 2.22, H–Zn 2.59 | 2.33 | 0.12 | yes |
| whole | whole | −256.8559 | −241.1819 | −0.372 | O–H 0.97, O–H 0.98 | O–Zn 2.23, H–Zn 2.62 | 1.82 | 0.14 | yes |
| whole | whole | −256.8556 | −241.1819 | −0.372 | O–H 0.97, O–H 0.97 | O–Zn 2.23, H–Zn 2.62 | 2.21 | 0.20 | yes |
| whole | whole | −256.8416 | −241.1819 | −0.358 | O–H 0.97, O–H 0.97 | O–Zn 2.22, H–Zn 2.63 | 2.40 | 0.14 | yes |
| whole | whole | −256.8381 | −241.1819 | −0.354 | O–H 0.97, O–H 0.97 | O–Cu 2.19, H–Cu 2.59 | 2.25 | 0.14 | yes |
| whole | whole | −256.8363 | −241.1819 | −0.352 | O–H 0.97, O–H 0.97 | O–Cu 2.20, H–Cu 2.61 | 2.28 | 0.17 | yes |
| whole | whole | −256.8325 | −241.1819 | −0.349 | O–H 0.97, O–H 0.97 | O–Cu 2.24, H–Cu 2.65 | 1.98 | 0.25 | yes |
| whole | whole | −256.8200 | −241.1819 | −0.336 | O–H 0.97, O–H 0.97 | O–Zn 2.23, H–Zn 2.63 | 2.18 | 0.13 | yes |
| whole | whole | −256.7909 | −241.1819 | −0.307 | O–H 0.97, O–H 0.97 | O–Zn 2.24, H–Zn 2.62 | 2.42 | 0.09 | yes |
| split | split | −256.7344 | −241.1819 | −0.251 | O–H 0.96 | H–Cu 1.71, O–Cu 2.04 | 1.23 | 0.31 | yes |
| whole | whole | −256.6671 | −241.1819 | −0.183 | O–H 0.97, O–H 0.97 | O–Cu 2.34, H–Cu 2.63 | 2.34 | 0.21 | yes |
| whole | whole | −256.5527 | −241.1819 | −0.069 | O–H 0.96, O–H 0.96 | H–Zn 2.86, O–Zn 3.68 | 3.00 | 0.02 | yes |
| split | split | −256.4486 | −241.1819 | 0.035 | O–H 0.96 | H–Cu 1.68, O–Zn 1.94 | 1.04 | 0.30 | yes |

#### CO₂

| Started | Ended | Energy (eV) | E_slab (eV) | Adsorption energy (eV) | Its bonds (Å) | Closest contacts (Å) | Height (Å) | Face's largest move (Å) | Counts |
| --- | --- | --- | --- | --- | --- | --- | --- | --- | --- |
| whole | whole | −266.2310 | −241.1819 | −0.292 | C–O 1.16, C–O 1.16 | O–Zn 3.12, C–Zn 3.54 | 3.17 | 0.03 | yes |
| whole | whole | −266.2271 | −241.1819 | −0.288 | C–O 1.16, C–O 1.16 | O–Zn 3.20, C–Cu 3.55 | 3.07 | 0.03 | yes |
| whole | whole | −266.2248 | −241.1819 | −0.286 | C–O 1.16, C–O 1.16 | O–Zn 3.08, C–Zn 3.51 | 3.26 | 0.04 | yes |
| whole | whole | −266.2172 | −241.1819 | −0.278 | C–O 1.16, C–O 1.16 | O–Zn 3.13, C–Zn 3.47 | 3.17 | 0.02 | yes |
| whole | whole | −266.2171 | −241.1819 | −0.278 | C–O 1.16, C–O 1.16 | O–Zn 3.38, C–Zn 3.53 | 3.03 | 0.05 | yes |
| whole | whole | −266.2076 | −241.1819 | −0.269 | C–O 1.16, C–O 1.16 | O–Zn 3.26, C–Zn 3.60 | 3.23 | 0.02 | yes |
| whole | whole | −266.2037 | −241.1819 | −0.265 | C–O 1.16, C–O 1.16 | O–Zn 3.54, C–Cu 3.61 | 3.22 | 0.05 | yes |
| whole | whole | −266.1982 | −241.1819 | −0.259 | C–O 1.16, C–O 1.16 | O–Cu 3.66, C–Zn 3.71 | 3.27 | 0.04 | yes |
| whole | whole | −266.1966 | −241.1819 | −0.258 | C–O 1.16, C–O 1.16 | O–Cu 3.57, C–Cu 3.63 | 3.29 | 0.04 | yes |
| whole | whole | −266.1966 | −241.1819 | −0.258 | C–O 1.16, C–O 1.16 | O–Zn 3.21, C–Zn 3.50 | 3.31 | 0.07 | yes |
| whole | whole | −266.1948 | −241.1819 | −0.256 | C–O 1.16, C–O 1.16 | O–Zn 3.18, C–Zn 3.36 | 3.30 | 0.03 | yes |
| whole | whole | −266.1936 | −241.1819 | −0.255 | C–O 1.16, C–O 1.16 | O–Zn 3.80, C–Zn 3.96 | 3.39 | 0.06 | yes |
| whole | whole | −266.1872 | −241.1819 | −0.248 | C–O 1.16, C–O 1.16 | O–Si 3.69, C–Zn 3.74 | 3.50 | 0.03 | yes |
| whole | whole | −266.1826 | −241.1819 | −0.244 | C–O 1.16, C–O 1.16 | O–Zn 3.73, C–Zn 3.80 | 3.69 | 0.03 | yes |

#### CO

| Started | Ended | Energy (eV) | E_slab (eV) | Adsorption energy (eV) | Its bonds (Å) | Closest contacts (Å) | Height (Å) | Face's largest move (Å) | Counts |
| --- | --- | --- | --- | --- | --- | --- | --- | --- | --- |
| whole | whole | −258.2014 | −241.1819 | −0.980 | O–C 1.14 | C–Cu 1.83, O–Cu 2.97 | 2.27 | 0.19 | yes |
| whole | whole | −257.8289 | −241.1819 | −0.608 | O–C 1.14 | C–Cu 1.84, O–Cu 2.98 | 2.35 | 0.22 | yes |
| whole | whole | −257.7878 | −241.1819 | −0.566 | O–C 1.14 | C–Cu 1.86, O–Cu 2.99 | 2.37 | 0.42 | yes |
| whole | whole | −257.5283 | −241.1819 | −0.307 | O–C 1.14 | C–Zn 2.00, O–Zn 3.13 | 2.30 | 0.09 | yes |
| whole | whole | −257.3220 | −241.1819 | −0.101 | O–C 1.13 | C–Zn 2.94, O–Zn 3.67 | 3.14 | 0.07 | yes |
| whole | whole | −257.3192 | −241.1819 | −0.098 | O–C 1.13 | C–Zn 3.32, O–Si 3.83 | 2.97 | 0.05 | yes |
| whole | whole | −257.3113 | −241.1819 | −0.090 | O–C 1.13 | C–Cu 3.26, O–Zn 3.66 | 3.03 | 0.05 | yes |
| whole | whole | −257.3080 | −241.1819 | −0.087 | O–C 1.13 | C–Zn 2.93, O–Zn 3.56 | 3.18 | 0.07 | yes |
| whole | whole | −257.3002 | −241.1819 | −0.079 | O–C 1.13 | C–Cu 3.58, O–Cu 4.09 | 3.55 | 0.02 | yes |
| whole | whole | −257.2970 | −241.1819 | −0.076 | O–C 1.13 | C–Cu 3.49, O–Zn 3.58 | 3.22 | 0.02 | yes |
| whole | whole | −257.2952 | −241.1819 | −0.074 | O–C 1.13 | C–Zn 3.40, O–Zn 3.57 | 3.37 | 0.03 | yes |
| whole | whole | −257.2908 | −241.1819 | −0.069 | O–C 1.13 | O–Cu 3.67, C–Cu 3.73 | 3.32 | 0.03 | yes |
| whole | whole | −257.2853 | −241.1819 | −0.064 | O–C 1.13 | C–Cu 3.52, O–Cu 3.66 | 3.17 | 0.04 | yes |
| whole | whole | −257.2813 | −241.1819 | −0.060 | O–C 1.13 | C–Zn 3.40, O–Zn 3.91 | 3.40 | 0.03 | yes |

#### NH₃

| Started | Ended | Energy (eV) | E_slab (eV) | Adsorption energy (eV) | Its bonds (Å) | Closest contacts (Å) | Height (Å) | Face's largest move (Å) | Counts |
| --- | --- | --- | --- | --- | --- | --- | --- | --- | --- |
| whole | whole | −262.7636 | −241.1819 | −0.805 | N–H 1.01, N–H 1.01, N–H 1.02 | N–Cu 2.07, H–Cu 2.58 | 2.26 | 0.23 | yes |
| whole | whole | −262.7613 | −241.1819 | −0.803 | N–H 1.01, N–H 1.01, N–H 1.02 | N–Cu 2.07, H–Cu 2.58 | 2.28 | 0.24 | yes |
| whole | whole | −262.7262 | −241.1819 | −0.768 | N–H 1.01, N–H 1.02, N–H 1.02 | N–Zn 2.13, H–Zn 2.62 | 2.13 | 0.16 | yes |
| whole | whole | −262.7210 | −241.1819 | −0.762 | N–H 1.01, N–H 1.02, N–H 1.02 | N–Zn 2.11, H–Zn 2.62 | 1.94 | 0.19 | yes |
| whole | whole | −262.7206 | −241.1819 | −0.762 | N–H 1.01, N–H 1.01, N–H 1.02 | N–Cu 2.09, H–Cu 2.58 | 2.17 | 0.25 | yes |
| whole | whole | −262.7203 | −241.1819 | −0.762 | N–H 1.01, N–H 1.02, N–H 1.02 | N–Zn 2.11, H–Zn 2.61 | 1.95 | 0.20 | yes |
| whole | whole | −262.7185 | −241.1819 | −0.760 | N–H 1.01, N–H 1.02, N–H 1.02 | N–Zn 2.11, H–Zn 2.62 | 1.95 | 0.20 | yes |
| whole | whole | −262.7144 | −241.1819 | −0.756 | N–H 1.01, N–H 1.01, N–H 1.01 | N–Zn 2.11, H–Zn 2.61 | 2.34 | 0.17 | yes |
| whole | whole | −262.7143 | −241.1819 | −0.756 | N–H 1.01, N–H 1.01, N–H 1.01 | N–Zn 2.11, H–Zn 2.61 | 2.34 | 0.15 | yes |
| whole | whole | −262.7042 | −241.1819 | −0.745 | N–H 1.01, N–H 1.01, N–H 1.02 | N–Zn 2.12, H–Zn 2.63 | 2.31 | 0.16 | yes |
| whole | whole | −262.1284 | −241.1819 | −0.170 | N–H 1.01, N–H 1.01, N–H 1.01 | H–Zn 2.72, N–Zn 2.89 | 2.53 | 0.10 | yes |
| whole | whole | −262.1202 | −241.1819 | −0.161 | N–H 1.01, N–H 1.01, N–H 1.01 | H–Zn 2.68, N–Zn 2.95 | 2.54 | 0.09 | yes |
| whole | whole | −262.0409 | −241.1819 | −0.082 | N–H 1.01, N–H 1.01, N–H 1.01 | H–Cu 2.90, N–Cu 3.52 | 2.88 | 0.04 | yes |
| whole | whole | −262.0366 | −241.1819 | −0.078 | N–H 1.01, N–H 1.01, N–H 1.01 | H–Zn 3.01, N–Zn 3.56 | 3.34 | 0.03 | yes |

For the most strongly bound try, CO, E = −258.2014 − (−241.1819) − (−16.0395) = −0.980 eV.

### The check in DFT

These lowest tries are run as they are in r²SCAN+rVV10, with a dipole correction, a 600 eV cutoff and a 5×5×1 mesh. Forces remain, since DFT relaxes nothing here and the held atoms never moved. For the clean slab VASP printed:

```
       N       E                     dE             d eps       ncg     rms          rms(c)
DAV:   1    -0.619090082231E+03   -0.61909E+03   -0.26557E+01 18960   0.381E+01    0.175E+01
DAV:   2    -0.633656983757E+03   -0.14567E+02   -0.54631E+01 17610   0.160E+02    0.244E+01
DAV:   3    -0.632189579345E+03    0.14674E+01   -0.91390E+01 18585   0.166E+02    0.194E+01
DAV:   4    -0.616668209264E+03    0.15521E+02   -0.47773E+01 20115   0.931E+01    0.776E+00
DAV:   5    -0.616244018975E+03    0.42419E+00   -0.59992E+00 19875   0.279E+01    0.374E+00
DAV:   6    -0.616311041242E+03   -0.67022E-01   -0.21473E+00 18075   0.128E+01    0.306E+00
DAV:   7    -0.616331488039E+03   -0.20447E-01   -0.53638E-01 15795   0.849E+00    0.239E+00
DAV:   8    -0.616378122566E+03   -0.46635E-01   -0.23237E-01 18330   0.645E+00    0.127E+00
DAV:   9    -0.616339189023E+03    0.38934E-01   -0.28150E-01 18660   0.992E+00    0.425E-01
DAV:  10    -0.616341283126E+03   -0.20941E-02   -0.52414E-02 16365   0.365E+00    0.464E-01
DAV:  11    -0.616342671070E+03   -0.13879E-02   -0.19027E-02 15000   0.139E+00    0.433E-01
DAV:  12    -0.616343071675E+03   -0.40060E-03   -0.35902E-03 15090   0.349E-01    0.395E-01
DAV:  13    -0.616342739282E+03    0.33239E-03   -0.17625E-04  7155   0.159E-01    0.358E-01
DAV:  14    -0.616342083593E+03    0.65569E-03   -0.32054E-03 17745   0.896E-01    0.222E-01
DAV:  15    -0.616342130535E+03   -0.46942E-04   -0.16728E-03 18540   0.406E-01    0.189E-01
DAV:  16    -0.616341992962E+03    0.13757E-03   -0.18508E-04  8205   0.282E-01    0.163E-01
DAV:  17    -0.616341978742E+03    0.14220E-04   -0.11915E-04  8460   0.171E-01
   1 F= -.61634198E+03 E0= -.61630650E+03  d E =-.709484E-01

  FREE ENERGIE OF THE ION-ELECTRON SYSTEM (eV)
  ---------------------------------------------------
  free  energy   TOTEN  =      -616.34197874 eV

  energy  without entropy=     -616.27103035  energy(sigma->0) =     -616.30650455

 dipolmoment           0.000000      0.000000     -0.001070 electrons x Angstroem
```

With CO:

```
       N       E                     dE             d eps       ncg     rms          rms(c)
DAV:   1    -0.961718887804E+03   -0.96172E+03   -0.31508E+02 19245   0.489E+02    0.167E+02
DAV:   2    -0.240998530867E+05   -0.23138E+05   -0.20827E+05 19770   0.298E+03    0.617E+03
DAV:   3    -0.305222501951E+05   -0.64224E+04   -0.62649E+04 20490   0.176E+03    0.474E+03
DAV:   4    -0.190905734814E+05    0.11432E+05   -0.17955E+04 21060   0.874E+02    0.408E+03
DAV:   5    -0.123238473565E+05    0.67667E+04   -0.47056E+03 21045   0.436E+02    0.321E+03
DAV:   6    -0.411027610232E+04    0.82136E+04   -0.82673E+03 18300   0.588E+02    0.227E+03
DAV:   7    -0.175511246265E+04    0.23552E+04   -0.74871E+03 17625   0.259E+02    0.150E+03
DAV:   8    -0.878267109844E+03    0.87685E+03   -0.80497E+03 18465   0.281E+02    0.126E+03
DAV:   9    -0.183170814112E+04   -0.95344E+03   -0.64617E+03 19935   0.325E+02    0.903E+02
DAV:  10    -0.100459434139E+04    0.82711E+03   -0.19647E+03 19980   0.257E+02    0.440E+02
DAV:  11    -0.667704543198E+03    0.33689E+03   -0.21930E+03 19845   0.368E+02    0.191E+02
DAV:  12    -0.709465741085E+03   -0.41761E+02   -0.14383E+03 20700   0.326E+02    0.134E+02
DAV:  13    -0.760248359939E+03   -0.50783E+02   -0.38783E+02 17805   0.309E+02    0.108E+02
DAV:  14    -0.754455877196E+03    0.57925E+01   -0.13879E+02 16710   0.644E+01    0.909E+01
DAV:  15    -0.745974004533E+03    0.84819E+01   -0.36465E+01 18855   0.473E+01    0.887E+01
DAV:  16    -0.793801720505E+03   -0.47828E+02   -0.28830E+01 18375   0.749E+01    0.900E+01
DAV:  17    -0.833334464537E+03   -0.39533E+02   -0.25843E+01 17895   0.695E+01    0.109E+02
DAV:  18    -0.901513169098E+03   -0.68179E+02   -0.11751E+02 17760   0.430E+01    0.137E+02
DAV:  19    -0.906211339871E+03   -0.46982E+01   -0.28015E+01 18390   0.153E+01    0.118E+02
DAV:  20    -0.903007937067E+03    0.32034E+01   -0.55951E+00 16320   0.773E+00    0.105E+02
DAV:  21    -0.904316539818E+03   -0.13086E+01   -0.10164E+01 17850   0.434E+00    0.103E+02
DAV:  22    -0.911028773400E+03   -0.67122E+01   -0.43357E+00 18315   0.548E+00    0.108E+02
DAV:  23    -0.912583254566E+03   -0.15545E+01   -0.36760E-01 16290   0.185E+00    0.110E+02
DAV:  24    -0.916493784799E+03   -0.39105E+01   -0.14956E+00 18465   0.457E+00    0.105E+02
DAV:  25    -0.906728537833E+03    0.97652E+01   -0.46445E+00 16920   0.112E+01    0.102E+02
DAV:  26    -0.907329304964E+03   -0.60077E+00   -0.18474E+00 16725   0.357E+00    0.105E+02
DAV:  27    -0.907672621310E+03   -0.34332E+00   -0.18802E-01 15780   0.129E+00    0.107E+02
DAV:  28    -0.912639131289E+03   -0.49665E+01   -0.82438E-01 16620   0.408E+00    0.105E+02
DAV:  29    -0.907159735264E+03    0.54794E+01   -0.13810E+00 18060   0.444E+00    0.104E+02
DAV:  30    -0.902164522654E+03    0.49952E+01   -0.19331E+00 17910   0.106E+01    0.103E+02
DAV:  31    -0.900057704754E+03    0.21068E+01   -0.66223E-01 17910   0.210E+00    0.101E+02
DAV:  32    -0.899188894124E+03    0.86881E+00   -0.17039E-01 18555   0.145E+00    0.101E+02
DAV:  33    -0.895937635328E+03    0.32513E+01   -0.10545E-01 18300   0.234E+00    0.101E+02
DAV:  34    -0.884632115146E+03    0.11306E+02   -0.12478E+00 18915   0.987E+00    0.102E+02
DAV:  35    -0.865769814564E+03    0.18862E+02   -0.64002E+00 17385   0.192E+01    0.102E+02
DAV:  36    -0.844425365691E+03    0.21344E+02   -0.35075E+00 18615   0.118E+01    0.959E+01
DAV:  37    -0.798888791854E+03    0.45537E+02   -0.26864E+01 18525   0.344E+01    0.108E+02
DAV:  38    -0.753437581103E+03    0.45451E+02   -0.18660E+01 18045   0.475E+01    0.102E+02
DAV:  39    -0.730581705670E+03    0.22856E+02   -0.37734E+01 19710   0.649E+01    0.106E+02
DAV:  40    -0.732880357214E+03   -0.22987E+01   -0.97183E+00 16545   0.147E+01    0.106E+02
DAV:  41    -0.736928737512E+03   -0.40484E+01   -0.88298E-01 17025   0.852E+00    0.108E+02
DAV:  42    -0.737181401004E+03   -0.25266E+00   -0.16829E+00 16980   0.149E+01    0.107E+02
DAV:  43    -0.737902311645E+03   -0.72091E+00   -0.22311E-01 17415   0.308E+00    0.107E+02
DAV:  44    -0.747473011527E+03   -0.95707E+01   -0.33034E+00 16080   0.366E+01    0.109E+02
DAV:  45    -0.717498493968E+03    0.29975E+02   -0.88817E+00 15705   0.649E+01    0.966E+01
DAV:  46    -0.699549884281E+03    0.17949E+02   -0.34191E+01 18135   0.560E+01    0.728E+01
DAV:  47    -0.777712648463E+03   -0.78163E+02   -0.54003E+02 18825   0.175E+02    0.896E+01
DAV:  48    -0.833348009490E+03   -0.55635E+02   -0.56455E+02 18720   0.675E+01    0.101E+02
DAV:  49    -0.891956846705E+03   -0.58609E+02   -0.20887E+02 19290   0.413E+01    0.112E+02
DAV:  50    -0.917501417248E+03   -0.25545E+02   -0.10584E+02 19995   0.275E+01    0.113E+02
DAV:  51    -0.947134778239E+03   -0.29633E+02   -0.42161E+01 20025   0.178E+01    0.115E+02
DAV:  52    -0.817295410106E+03    0.12984E+03   -0.74150E+01 20025   0.654E+01    0.832E+01
DAV:  53    -0.834271857815E+03   -0.16976E+02   -0.29421E+01 20745   0.455E+01    0.778E+01
DAV:  54    -0.834286200573E+03   -0.14343E-01   -0.62601E+00 18360   0.990E+00    0.776E+01
DAV:  55    -0.831538951887E+03    0.27472E+01   -0.22825E+00 18450   0.169E+01    0.766E+01
DAV:  56    -0.826931403672E+03    0.46075E+01   -0.10617E+00 16710   0.606E+00    0.757E+01
DAV:  57    -0.839284619503E+03   -0.12353E+02   -0.10503E+01 18855   0.410E+01    0.856E+01
DAV:  58    -0.793967952675E+03    0.45317E+02   -0.44462E+01 19725   0.330E+01    0.880E+01
DAV:  59    -0.771041060734E+03    0.22927E+02   -0.37233E+01 19845   0.205E+01    0.815E+01
DAV:  60    -0.745667676562E+03    0.25373E+02   -0.18021E+01 18495   0.258E+01    0.802E+01
DAV:  61    -0.696829311353E+03    0.48838E+02   -0.65170E+01 20790   0.444E+01    0.791E+01
DAV:  62    -0.695384218150E+03    0.14451E+01   -0.35829E+02 19890   0.108E+02    0.870E+01
DAV:  63    -0.693959403533E+03    0.14248E+01   -0.71388E+01 16725   0.355E+01    0.864E+01
DAV:  64    -0.685787789232E+03    0.81716E+01   -0.76433E+00 16740   0.222E+01    0.853E+01
DAV:  65    -0.679214433891E+03    0.65734E+01   -0.89922E+00 20565   0.208E+01    0.866E+01
DAV:  66    -0.672986908568E+03    0.62275E+01   -0.56475E+00 19350   0.183E+01    0.825E+01
DAV:  67    -0.651012897702E+03    0.21974E+02   -0.97075E+01 17745   0.996E+01    0.682E+01
DAV:  68    -0.646389571424E+03    0.46233E+01   -0.36572E+01 19380   0.588E+01    0.528E+01
DAV:  69    -0.647008877572E+03   -0.61931E+00   -0.76773E+00 16680   0.267E+01    0.577E+01
DAV:  70    -0.648676427481E+03   -0.16675E+01   -0.34280E+00 18525   0.191E+01    0.591E+01
DAV:  71    -0.650410338377E+03   -0.17339E+01   -0.26401E+00 17820   0.204E+01    0.584E+01
DAV:  72    -0.641537156904E+03    0.88732E+01   -0.24932E+01 16320   0.584E+01    0.294E+01
DAV:  73    -0.640058984967E+03    0.14782E+01   -0.77640E+00 18075   0.222E+01    0.231E+01
DAV:  74    -0.640073601214E+03   -0.14616E-01   -0.17676E+00 18840   0.114E+01    0.223E+01
DAV:  75    -0.640307328677E+03   -0.23373E+00   -0.43390E-01 18615   0.889E+00    0.224E+01
DAV:  76    -0.642512421928E+03   -0.22051E+01   -0.17045E+00 18630   0.214E+01    0.247E+01
DAV:  77    -0.642557813698E+03   -0.45392E-01   -0.49924E+00 14790   0.578E+01    0.255E+01
DAV:  78    -0.643594996825E+03   -0.10372E+01   -0.27012E+00 17325   0.138E+01    0.269E+01
DAV:  79    -0.644241696255E+03   -0.64670E+00   -0.12698E+00 18420   0.978E+00    0.267E+01
DAV:  80    -0.642581294978E+03    0.16604E+01   -0.21881E+00 18735   0.155E+01    0.230E+01
DAV:  81    -0.642971649139E+03   -0.39035E+00   -0.72242E-01 19095   0.807E+00    0.225E+01
DAV:  82    -0.643736911991E+03   -0.76526E+00   -0.15292E+00 15330   0.191E+01    0.239E+01
DAV:  83    -0.643165666066E+03    0.57125E+00   -0.10481E+00 18570   0.789E+00    0.230E+01
DAV:  84    -0.643171977043E+03   -0.63110E-02   -0.22878E-01 16530   0.195E+00    0.231E+01
DAV:  85    -0.643048318516E+03    0.12366E+00   -0.10169E-01 17760   0.408E+00    0.236E+01
DAV:  86    -0.642927158355E+03    0.12116E+00   -0.64031E-01 19050   0.102E+01    0.251E+01
DAV:  87    -0.644525173529E+03   -0.15980E+01   -0.13575E+01 17550   0.587E+01    0.224E+01
DAV:  88    -0.642551775950E+03    0.19734E+01   -0.75781E+00 20265   0.274E+01    0.215E+01
DAV:  89    -0.640130262383E+03    0.24215E+01   -0.16752E+00 17595   0.145E+01    0.196E+01
DAV:  90    -0.638727633251E+03    0.14026E+01   -0.15695E+00 18165   0.141E+01    0.180E+01
DAV:  91    -0.638653300524E+03    0.74333E-01   -0.19707E+00 19680   0.168E+01    0.177E+01
DAV:  92    -0.636244023459E+03    0.24093E+01   -0.51578E+00 19440   0.332E+01    0.154E+01
DAV:  93    -0.635842733204E+03    0.40129E+00   -0.95009E-01 18690   0.137E+01    0.141E+01
DAV:  94    -0.635556484412E+03    0.28625E+00   -0.88397E-01 18825   0.157E+01    0.131E+01
DAV:  95    -0.635306541079E+03    0.24994E+00   -0.54174E-01 15705   0.743E+00    0.125E+01
DAV:  96    -0.634984613531E+03    0.32193E+00   -0.50927E-01 19800   0.859E+00    0.118E+01
DAV:  97    -0.634156277958E+03    0.82834E+00   -0.40226E+00 15450   0.387E+01    0.989E+00
DAV:  98    -0.634081000946E+03    0.75277E-01   -0.21168E+00 14865   0.135E+01    0.682E+00
DAV:  99    -0.633953295980E+03    0.12770E+00   -0.69156E-01 16830   0.927E+00    0.547E+00
DAV: 100    -0.633844737103E+03    0.10856E+00   -0.51280E-01 19680   0.950E+00    0.481E+00
DAV: 101    -0.633786976603E+03    0.57761E-01   -0.18446E-01 15045   0.408E+00    0.391E+00
DAV: 102    -0.633730771833E+03    0.56205E-01   -0.25739E-01 14505   0.686E+00    0.371E+00
DAV: 103    -0.633702440679E+03    0.28331E-01   -0.23492E-01 18540   0.523E+00    0.300E+00
DAV: 104    -0.633663657928E+03    0.38783E-01   -0.82758E-02 14340   0.377E+00    0.234E+00
DAV: 105    -0.633651051701E+03    0.12606E-01   -0.10989E-01 18120   0.371E+00    0.193E+00
DAV: 106    -0.633639785810E+03    0.11266E-01   -0.21198E-02 16650   0.120E+00    0.178E+00
DAV: 107    -0.633610923739E+03    0.28862E-01   -0.38848E-02 19365   0.298E+00    0.152E+00
DAV: 108    -0.633597553235E+03    0.13371E-01   -0.25819E-02 18765   0.223E+00    0.121E+00
DAV: 109    -0.633581474485E+03    0.16079E-01   -0.20068E-02 19110   0.201E+00    0.101E+00
DAV: 110    -0.633574231402E+03    0.72431E-02   -0.92446E-03 16485   0.694E-01    0.874E-01
DAV: 111    -0.633571501770E+03    0.27296E-02   -0.49559E-03 16875   0.610E-01    0.765E-01
DAV: 112    -0.633562875449E+03    0.86263E-02   -0.67777E-03 15270   0.124E+00    0.529E-01
DAV: 113    -0.633565190868E+03   -0.23154E-02   -0.94461E-03 18435   0.689E-01    0.409E-01
DAV: 114    -0.633568019580E+03   -0.28287E-02   -0.26977E-03 14610   0.696E-01    0.313E-01
DAV: 115    -0.633569712493E+03   -0.16929E-02   -0.28126E-03 15645   0.466E-01    0.247E-01
DAV: 116    -0.633570480143E+03   -0.76765E-03   -0.98253E-04 12960   0.273E-01    0.202E-01
DAV: 117    -0.633570976635E+03   -0.49649E-03   -0.11609E-03 13275   0.196E-01    0.167E-01
DAV: 118    -0.633571277862E+03   -0.30123E-03   -0.36408E-04 10155   0.185E-01    0.156E-01
DAV: 119    -0.633571363293E+03   -0.85431E-04   -0.17413E-04  7755   0.114E-01    0.128E-01
DAV: 120    -0.633571452490E+03   -0.89197E-04   -0.17965E-04  8235   0.149E-01    0.105E-01
DAV: 121    -0.633571604543E+03   -0.15205E-03   -0.20914E-04  9525   0.739E-02    0.886E-02
DAV: 122    -0.633571646085E+03   -0.41542E-04   -0.23576E-04  7860   0.227E-01
   1 F= -.63357165E+03 E0= -.63353740E+03  d E =-.685020E-01

  FREE ENERGIE OF THE ION-ELECTRON SYSTEM (eV)
  ---------------------------------------------------
  free  energy   TOTEN  =      -633.57164608 eV

  energy  without entropy=     -633.50314411  energy(sigma->0) =     -633.53739510

 dipolmoment           0.000000      0.000000     -0.022628 electrons x Angstroem

 POSITION                                       TOTAL-FORCE (eV/Angst)
 -----------------------------------------------------------------------------------
      1.95788      1.79890     19.41297         0.091273      0.044401      0.025283
      2.00522      2.00694     20.53408        -0.029480      0.004125      0.067562
      5.19772      2.89239      7.35400        -0.001999      0.011165     -0.055074
      1.21190      2.71120      7.39097         0.091272      0.082628      0.014157
      3.31078      5.72244      9.40402         0.038123     -0.049283     -0.217296
      7.43892      5.60757      9.53415        -0.106080      0.031977     -0.053453
      1.31115      2.94165     11.41757         0.191920      0.044325      0.241520
      5.47360      2.79540     11.53530        -0.034392     -0.035992      0.109601
      7.53076      5.74516     13.50469         0.062860     -0.004467     -0.182052
      3.61445      5.59891     13.62241        -0.203264     -0.160667     -0.329123
      5.55693      2.95498     15.46327         0.093366     -0.071136      0.042334
      1.62537      2.79526     15.64236        -0.023267     -0.085792      0.153335
      3.74213      5.82389     17.63415        -0.030544      0.063859      0.038356
      7.88078      5.59726     17.70458        -0.054075      0.139806      0.036167
      7.21194      1.61448      7.55844         0.011002      0.067368      0.045747
      3.18753      7.21441      7.54114        -0.022217      0.053595      0.008733
      7.25836      4.17272      7.47234        -0.016671      0.032657     -0.005464
      3.30468      1.38003      7.49732         0.001559     -0.010751     -0.031365
      7.40863      6.91989      7.57613         0.054836     -0.097633     -0.014453
      5.28231      1.68509      9.44354        -0.027202      0.022184      0.028238
      1.28667      7.13529      9.43530        -0.008090      0.049410     -0.046909
      5.33059      4.24377      9.54153         0.019729      0.021969     -0.015274
      1.36532      1.42330      9.55997        -0.003340     -0.119569      0.023532
      5.40265      6.83110      9.70142         0.029450     -0.123840     -0.004876
      3.35125      1.70535     11.42099        -0.015171      0.155505      0.058068
      7.40346      7.17330     11.46834         0.054773     -0.085902      0.077560
      3.44285      4.27057     11.49582        -0.031264     -0.040927     -0.074232
      7.51399      1.36784     11.57243        -0.014946      0.016047      0.073105
      3.52090      6.83580     11.58481        -0.014043     -0.159602     -0.064890
      1.40470      1.70477     13.45517         0.035787      0.119648      0.141764
      5.49037      7.17273     13.46755         0.038354      0.008244     -0.082028
      1.48275      4.26999     13.54416         0.025408      0.050189      0.077498
      5.60090      1.36726     13.57165        -0.080489      0.039401     -0.085355
      1.57435      6.83521     13.61899         0.023649     -0.027370      0.063482
      7.58720      1.73391     15.32274        -0.040347      0.042343     -0.004436
      3.56417      7.11306     15.45323         0.001105      0.071797     -0.054103
      7.69124      4.29365     15.49817        -0.024115     -0.007677     -0.006143
      3.65240      1.38430     15.65032        -0.004774      0.019667     -0.002156
      7.77367      6.82137     15.60491        -0.039243      0.016729     -0.054220
      5.63438      1.64277     17.41717        -0.056598      0.052210      0.027507
      1.65121      7.14593     17.51167         0.034723     -0.035661      0.062602
      5.79405      4.36375     17.54531         0.009433     -0.076415      0.027842
      1.84403      1.34899     17.64670        -0.051062     -0.034935     -0.072559
      5.86714      6.86231     17.48400         0.008473      0.035226     -0.077851
      5.21195      5.67687      7.32904        -0.011905      0.004706     -0.012451
      1.15434      0.08214      7.32960         0.014885      0.070555     -0.033095
      5.35861      8.42948      7.46536        -0.045858     -0.010302      0.025283
      1.42685      5.28736      7.63734         0.038561     -0.028483     -0.022975
      3.06004      3.24739      9.08406        -0.058637     -0.042929     -0.088890
      7.27202      0.03725      9.42777        -0.013681      0.015084     -0.097924
      3.42438      8.50685      9.62741        -0.017643      0.042251     -0.107387
      7.56174      3.05518      9.69379        -0.016743     -0.050221     -0.133926
      1.23452      5.52193     11.34499        -0.014591     -0.011024     -0.048483
      5.33600      0.07674     11.40285        -0.065548      0.137399      0.127153
      1.51663      8.47481     11.61579        -0.002121      0.011761     -0.110637
      5.74167      5.31213     11.79254        -0.003653     -0.044653      0.043569
      7.26269      3.22843     13.24744        -0.012658      0.067117     -0.159909
      3.40896      0.06576     13.42419        -0.020755      0.085289      0.141534
      7.66836      8.46382     13.63713         0.127751     -0.138533      0.006089
      3.69107      3.01863     13.69499        -0.037305     -0.089718      0.053297
      5.45654      5.48444     15.32190         0.071840      0.079194      0.204587
      1.49900      0.08398     15.47380         0.037737     -0.095282      0.082393
      5.75404      8.47503     15.61116        -0.001327     -0.039270      0.084993
      1.89988      5.27065     15.93607         0.038356      0.106101      0.072287
      3.55130      3.33506     17.27389        -0.001534     -0.004755      0.047094
      7.66660      0.10914     17.49122         0.055193     -0.040462     -0.006463
      3.87455      8.38599     17.66604        -0.050860     -0.062181      0.017133
      7.79292      2.87373     17.67554         0.006077     -0.030503      0.006052
 -----------------------------------------------------------------------------------
    total drift:                                0.011174      0.002605     -0.046411
```

For CO alone:

```
  FREE ENERGIE OF THE ION-ELECTRON SYSTEM (eV)
  ---------------------------------------------------
  free  energy   TOTEN  =       -16.20059487 eV

  energy  without entropy=      -16.20059487  energy(sigma->0) =      -16.20059487
```

So E = −633.5374 − (−616.3065) − (−16.2006) = −1.030 eV, against PET-MAD's −0.980. The largest force on the molecule's atoms is 0.10 eV/Å.

With H₂O, split:

```
       N       E                     dE             d eps       ncg     rms          rms(c)
DAV:   1    -0.651369001815E+03   -0.65137E+03   -0.79462E+01 19170   0.154E+02    0.195E+01
DAV:   2    -0.147260434958E+04   -0.82124E+03   -0.80950E+02 20280   0.676E+02    0.209E+02
DAV:   3    -0.619877589458E+03    0.85273E+03   -0.88442E+02 20520   0.283E+02    0.329E+01
DAV:   4    -0.631395900575E+03   -0.11518E+02   -0.34170E+02 19815   0.117E+02    0.190E+01
DAV:   5    -0.632752342781E+03   -0.13564E+01   -0.62961E+01 18960   0.654E+01    0.177E+01
DAV:   6    -0.636416693623E+03   -0.36644E+01   -0.25856E+01 16980   0.331E+01    0.926E+00
DAV:   7    -0.633175349732E+03    0.32413E+01   -0.89260E+00 15300   0.420E+01    0.888E+00
DAV:   8    -0.632804453866E+03    0.37090E+00   -0.19309E+00 17325   0.110E+01    0.759E+00
DAV:   9    -0.632528108526E+03    0.27635E+00   -0.61551E-01 18165   0.672E+00    0.530E+00
DAV:  10    -0.632238822287E+03    0.28929E+00   -0.58299E-01 20220   0.909E+00    0.304E+00
DAV:  11    -0.632199399751E+03    0.39423E-01   -0.10087E+00 17595   0.114E+01    0.334E+00
DAV:  12    -0.632467880855E+03   -0.26848E+00   -0.13785E+00 20745   0.651E+00    0.462E+00
DAV:  13    -0.632323905938E+03    0.14397E+00   -0.28489E-01 14700   0.472E+00    0.336E+00
DAV:  14    -0.632182196274E+03    0.14171E+00   -0.31702E-01 20145   0.446E+00    0.176E+00
DAV:  15    -0.632158733826E+03    0.23462E-01   -0.20439E-01 18255   0.392E+00    0.920E-01
DAV:  16    -0.632176616757E+03   -0.17883E-01   -0.13811E-01 18075   0.208E+00    0.921E-01
DAV:  17    -0.632174601023E+03    0.20157E-02   -0.27713E-02 12585   0.147E+00    0.716E-01
DAV:  18    -0.632172882728E+03    0.17183E-02   -0.41052E-03 17820   0.554E-01    0.604E-01
DAV:  19    -0.632169749913E+03    0.31328E-02   -0.11034E-03 16290   0.391E-01    0.507E-01
DAV:  20    -0.632164296496E+03    0.54534E-02   -0.50834E-03 19245   0.860E-01    0.440E-01
DAV:  21    -0.632163023581E+03    0.12729E-02   -0.45634E-03 18720   0.509E-01    0.368E-01
DAV:  22    -0.632163036005E+03   -0.12424E-04   -0.16269E-03 15540   0.495E-01    0.228E-01
DAV:  23    -0.632163462782E+03   -0.42678E-03   -0.59481E-04 14055   0.209E-01    0.210E-01
DAV:  24    -0.632165418611E+03   -0.19558E-02   -0.87218E-04 13020   0.390E-01    0.147E-01
DAV:  25    -0.632166782315E+03   -0.13637E-02   -0.42729E-04 11325   0.161E-01    0.111E-01
DAV:  26    -0.632167524899E+03   -0.74258E-03   -0.16881E-04  8745   0.148E-01    0.115E-01
DAV:  27    -0.632168990156E+03   -0.14653E-02   -0.43837E-04  9585   0.105E-01    0.843E-02
DAV:  28    -0.632169359191E+03   -0.36903E-03   -0.17812E-04  9285   0.946E-02    0.611E-02
DAV:  29    -0.632169601356E+03   -0.24217E-03   -0.61574E-05  7665   0.114E-01    0.540E-02
DAV:  30    -0.632169825084E+03   -0.22373E-03   -0.10918E-04  8220   0.938E-02    0.612E-02
DAV:  31    -0.632169952418E+03   -0.12733E-03   -0.99324E-05  7740   0.979E-02    0.518E-02
DAV:  32    -0.632170045177E+03   -0.92759E-04   -0.73373E-05  7845   0.786E-02    0.427E-02
DAV:  33    -0.632170103962E+03   -0.58784E-04   -0.37368E-05  7785   0.623E-02
   1 F= -.63217010E+03 E0= -.63212554E+03  d E =-.891224E-01

  FREE ENERGIE OF THE ION-ELECTRON SYSTEM (eV)
  ---------------------------------------------------
  free  energy   TOTEN  =      -632.17010396 eV

  energy  without entropy=     -632.08098160  energy(sigma->0) =     -632.12554278

 dipolmoment           0.000000      0.000000     -0.251436 electrons x Angstroem

 POSITION                                       TOTAL-FORCE (eV/Angst)
 -----------------------------------------------------------------------------------
      1.61258      2.64475     19.63539        -0.002708     -0.005418      0.076321
      6.89624      1.44833     18.56270         0.057833      0.053289      0.037548
      1.55655      2.81881     18.69073        -0.008741      0.011908     -0.003009
      5.19772      2.89239      7.35400         0.013148      0.007793     -0.016260
      1.21190      2.71120      7.39097         0.092632      0.065539      0.007356
      3.31078      5.72244      9.40402         0.040355     -0.024318     -0.185964
      7.43892      5.60757      9.53415        -0.097361      0.032397     -0.059189
      1.31115      2.94165     11.41757         0.113683      0.006855      0.120705
      5.47360      2.79540     11.53530        -0.007590     -0.055387      0.157818
      7.53076      5.74516     13.50469         0.035457     -0.117139     -0.286747
      3.61445      5.59891     13.62241        -0.309707     -0.061346     -0.361839
      5.59546      2.92338     15.46660         0.079553     -0.082590      0.078298
      1.67979      2.82813     15.55740         0.010539     -0.006731      0.037460
      3.66861      5.84137     17.65355         0.000570      0.047372      0.025589
      7.77448      5.74253     17.73274        -0.023626      0.191010     -0.020482
      7.21194      1.61448      7.55844         0.006302      0.063472      0.032059
      3.18753      7.21441      7.54114        -0.022189      0.054942      0.019029
      7.25836      4.17272      7.47234        -0.013790      0.019306     -0.001769
      3.30468      1.38003      7.49732         0.002565     -0.000449     -0.012008
      7.40863      6.91989      7.57613         0.071514     -0.096034     -0.007231
      5.28231      1.68509      9.44354        -0.050083      0.027333     -0.012579
      1.28667      7.13529      9.43530         0.006009      0.041804     -0.055655
      5.33059      4.24377      9.54153         0.006749      0.011316      0.008205
      1.36532      1.42330      9.55997         0.006612     -0.113344      0.021882
      5.40265      6.83110      9.70142         0.030639     -0.112643     -0.032749
      3.35125      1.70535     11.42099        -0.026410      0.146220      0.107397
      7.40346      7.17330     11.46834         0.065692     -0.081643      0.069830
      3.44285      4.27057     11.49582        -0.044314     -0.041563     -0.068966
      7.51399      1.36784     11.57243         0.031494      0.018199      0.049477
      3.52090      6.83580     11.58481        -0.028037     -0.160266     -0.074117
      1.40470      1.70477     13.45517        -0.036813      0.117003     -0.091331
      5.49037      7.17273     13.46755         0.040235      0.087195      0.085574
      1.48275      4.26999     13.54416         0.023283      0.081002      0.097903
      5.60090      1.36726     13.57165        -0.027212      0.089401     -0.200380
      1.57435      6.83521     13.61899         0.049680     -0.113786     -0.000371
      7.66450      1.73482     15.44637        -0.038201     -0.009086     -0.009067
      3.60481      7.12103     15.47412         0.012913      0.039991     -0.065475
      7.69273      4.27469     15.57157        -0.000931     -0.001880      0.037931
      3.68560      1.46348     15.73307         0.002849     -0.019636     -0.026874
      7.69854      6.82013     15.57210        -0.000509      0.037057     -0.006756
      5.70189      1.73866     17.49618        -0.060514      0.008776      0.010423
      1.63261      7.17292     17.57561         0.023745     -0.074873      0.033307
      5.67591      4.37795     17.52414         0.034853     -0.111267      0.047287
      1.75961      1.18893     17.46981        -0.020821      0.029074      0.013924
      5.73965      6.85121     17.35768         0.020628     -0.035151     -0.086076
      5.21195      5.67687      7.32904        -0.031600      0.022544     -0.030628
      1.15434      0.08214      7.32960         0.012714      0.059721     -0.043642
      5.35861      8.42948      7.46536        -0.049890     -0.020384      0.022166
      1.42685      5.28736      7.63734         0.030322     -0.016387     -0.026853
      3.06004      3.24739      9.08406        -0.054970     -0.043128     -0.105711
      7.27202      0.03725      9.42777        -0.021953      0.011928     -0.076804
      3.42438      8.50685      9.62741         0.005187      0.028188     -0.101886
      7.56174      3.05518      9.69379        -0.014706     -0.033910     -0.130436
      1.23452      5.52193     11.34499        -0.007151      0.002431     -0.028886
      5.33600      0.07674     11.40285        -0.052605      0.131735      0.130111
      1.51663      8.47481     11.61579        -0.029694      0.020790     -0.086877
      5.74167      5.31213     11.79254         0.019184     -0.034076      0.030982
      7.26269      3.22843     13.24744         0.066353      0.023610      0.113040
      3.40896      0.06576     13.42419         0.063906      0.110650      0.223492
      7.66836      8.46382     13.63713         0.062666      0.028210     -0.000453
      3.69107      3.01863     13.69499         0.018483     -0.137663      0.159896
      5.43922      5.41442     15.26469         0.048745      0.079199      0.195638
      1.52296      0.03999     15.40605         0.006707     -0.114796      0.099598
      5.75925      0.01082     15.61578        -0.002029     -0.025651      0.071113
      1.86079      5.32329     15.93963         0.015350      0.064824      0.109503
      3.37546      3.32709     17.50005        -0.015478      0.037926      0.022840
      7.61433      0.00080     17.53659         0.029521     -0.066695     -0.061095
      3.84587      8.43397     17.68707        -0.039633     -0.082117      0.009247
      7.81888      3.14069     17.91454        -0.119404     -0.010651      0.015213
 -----------------------------------------------------------------------------------
    total drift:                                0.008633      0.004564      0.039550
```

For H₂O alone:

```
  FREE ENERGIE OF THE ION-ELECTRON SYSTEM (eV)
  ---------------------------------------------------
  free  energy   TOTEN  =       -15.06444121 eV

  energy  without entropy=      -15.06444121  energy(sigma->0) =      -15.06444121
```

So E = −632.1255 − (−616.3065) − (−15.0644) = −0.755 eV, against PET-MAD's −0.870. The largest force on the molecule's atoms is 0.09 eV/Å.

With H₂O:

```
       N       E                     dE             d eps       ncg     rms          rms(c)
DAV:   1    -0.637255552242E+03   -0.63726E+03   -0.36340E+01 19290   0.776E+01    0.156E+01
DAV:   2    -0.793474310023E+03   -0.15622E+03   -0.24741E+02 19770   0.279E+02    0.137E+02
DAV:   3    -0.633492323139E+03    0.15998E+03   -0.40772E+02 20280   0.200E+02    0.125E+01
DAV:   4    -0.633994351744E+03   -0.50203E+00   -0.31708E+01 20100   0.705E+01    0.125E+01
DAV:   5    -0.635144478002E+03   -0.11501E+01   -0.85364E+00 17790   0.268E+01    0.108E+01
DAV:   6    -0.634091727132E+03    0.10528E+01   -0.25045E+00 16065   0.216E+01    0.861E+00
DAV:   7    -0.633409669480E+03    0.68206E+00   -0.11067E+00 16485   0.104E+01    0.658E+00
DAV:   8    -0.632781424520E+03    0.62824E+00   -0.69120E-01 17370   0.115E+01    0.571E+00
DAV:   9    -0.632717219125E+03    0.64205E-01   -0.31277E-01 17475   0.298E+00    0.517E+00
DAV:  10    -0.632383864144E+03    0.33335E+00   -0.17450E-01 16200   0.766E+00    0.437E+00
DAV:  11    -0.631865659881E+03    0.51820E+00   -0.78386E-01 16620   0.118E+01    0.227E+00
DAV:  12    -0.631856410432E+03    0.92494E-02   -0.15136E+00 20730   0.121E+01    0.232E+00
DAV:  13    -0.631866541411E+03   -0.10131E-01   -0.20154E-01 16695   0.232E+00    0.198E+00
DAV:  14    -0.631859449429E+03    0.70920E-02   -0.13860E-02 15915   0.132E+00    0.170E+00
DAV:  15    -0.631846026893E+03    0.13423E-01   -0.30380E-02 18480   0.254E+00    0.116E+00
DAV:  16    -0.631844050662E+03    0.19762E-02   -0.41222E-02 19080   0.255E+00    0.793E-01
DAV:  17    -0.631848918430E+03   -0.48678E-02   -0.15513E-02 18810   0.871E-01    0.759E-01
DAV:  18    -0.631850981267E+03   -0.20628E-02   -0.50049E-03 18180   0.404E-01    0.734E-01
DAV:  19    -0.631848341802E+03    0.26395E-02   -0.25338E-03 11775   0.561E-01    0.601E-01
DAV:  20    -0.631845038938E+03    0.33029E-02   -0.36198E-03  9585   0.811E-01    0.468E-01
DAV:  21    -0.631844229648E+03    0.80929E-03   -0.34686E-03 16890   0.542E-01    0.339E-01
DAV:  22    -0.631843110326E+03    0.11193E-02   -0.15844E-03 11115   0.527E-01    0.233E-01
DAV:  23    -0.631842457807E+03    0.65252E-03   -0.39160E-03 13560   0.806E-01    0.867E-02
DAV:  24    -0.631843144538E+03   -0.68673E-03   -0.31556E-03 17745   0.250E-01    0.472E-02
DAV:  25    -0.631843295807E+03   -0.15127E-03   -0.57881E-04 12075   0.162E-01    0.395E-02
DAV:  26    -0.631843604829E+03   -0.30902E-03   -0.60921E-05  7830   0.904E-02    0.273E-02
DAV:  27    -0.631843860242E+03   -0.25541E-03   -0.30369E-05  8010   0.831E-02    0.213E-02
DAV:  28    -0.631844128584E+03   -0.26834E-03   -0.35987E-05  7845   0.547E-02    0.226E-02
DAV:  29    -0.631844305529E+03   -0.17694E-03   -0.36003E-05  7935   0.396E-02    0.179E-02
DAV:  30    -0.631844387626E+03   -0.82097E-04   -0.25799E-05  7500   0.430E-02    0.102E-02
DAV:  31    -0.631844439357E+03   -0.51731E-04   -0.19546E-05  7410   0.412E-02
   1 F= -.63184444E+03 E0= -.63181036E+03  d E =-.681517E-01

  FREE ENERGIE OF THE ION-ELECTRON SYSTEM (eV)
  ---------------------------------------------------
  free  energy   TOTEN  =      -631.84443936 eV

  energy  without entropy=     -631.77628762  energy(sigma->0) =     -631.81036349

 dipolmoment           0.000000      0.000000     -0.236743 electrons x Angstroem

 POSITION                                       TOTAL-FORCE (eV/Angst)
 -----------------------------------------------------------------------------------
      3.22909      1.89337     19.62343         0.000860      0.042449      0.059306
      3.98147      3.17743     20.03149         0.023422      0.001623      0.025001
      3.16402      2.86427     19.62021        -0.008585      0.002395     -0.022706
      5.19772      2.89239      7.35400         0.011516     -0.028151     -0.065678
      1.21190      2.71120      7.39097         0.097334      0.053073      0.019714
      3.31078      5.72244      9.40402         0.014347     -0.057103     -0.176042
      7.43892      5.60757      9.53415        -0.078680      0.018477     -0.058657
      1.31115      2.94165     11.41757         0.186804      0.084124      0.221741
      5.47360      2.79540     11.53530        -0.042065     -0.015071      0.184297
      7.53076      5.74516     13.50469         0.056186     -0.000141     -0.155071
      3.61445      5.59891     13.62241        -0.245072     -0.063898     -0.247237
      5.56775      2.93572     15.49090         0.072300     -0.079663      0.064336
      1.62856      2.83239     15.66636        -0.051643     -0.051080      0.095812
      3.73716      5.83681     17.60456        -0.061709      0.071767      0.015317
      7.84922      5.61187     17.69695        -0.015565      0.075117      0.078559
      7.21194      1.61448      7.55844         0.003829      0.071384      0.047268
      3.18753      7.21441      7.54114        -0.021956      0.063101     -0.002116
      7.25836      4.17272      7.47234        -0.026666      0.023708     -0.003394
      3.30468      1.38003      7.49732         0.002180      0.005168     -0.013578
      7.40863      6.91989      7.57613         0.058791     -0.096506     -0.009804
      5.28231      1.68509      9.44354        -0.016811      0.013886      0.038862
      1.28667      7.13529      9.43530        -0.000161      0.033956     -0.065928
      5.33059      4.24377      9.54153         0.021448      0.012556     -0.030257
      1.36532      1.42330      9.55997        -0.006051     -0.108089      0.058096
      5.40265      6.83110      9.70142         0.032110     -0.118719     -0.004423
      3.35125      1.70535     11.42099        -0.016002      0.151946      0.074494
      7.40346      7.17330     11.46834         0.061099     -0.084544      0.078730
      3.44285      4.27057     11.49582        -0.024100     -0.060912     -0.096194
      7.51399      1.36784     11.57243        -0.027435      0.006465      0.019739
      3.52090      6.83580     11.58481        -0.028040     -0.153471     -0.111989
      1.40470      1.70477     13.45517         0.035389      0.203443      0.104959
      5.49037      7.17273     13.46755         0.036701      0.043300     -0.061310
      1.48275      4.26999     13.54416         0.030192      0.024080      0.138812
      5.60090      1.36726     13.57165        -0.052683      0.067491     -0.061186
      1.57435      6.83521     13.61899         0.025366     -0.195257     -0.117125
      7.61676      1.72260     15.33259        -0.047248      0.054577      0.018959
      3.58023      7.12256     15.46652        -0.010666      0.064294     -0.031872
      7.68385      4.29163     15.50889        -0.011699     -0.012052      0.002521
      3.64544      1.42433     15.66886        -0.004532      0.002203      0.016031
      7.74500      6.83744     15.60638        -0.000075      0.072936     -0.035571
      5.60860      1.64404     17.44540        -0.061129      0.028554     -0.002456
      1.61478      7.17897     17.54913         0.037332     -0.052435      0.001435
      5.78442      4.35565     17.50621        -0.003183     -0.080658      0.043707
      1.71664      1.24983     17.45912         0.006200      0.001038     -0.012460
      5.83100      6.88019     17.45919         0.003181     -0.003364     -0.051857
      5.21195      5.67687      7.32904        -0.004661      0.011393      0.003533
      1.15434      0.08214      7.32960         0.010742      0.071206     -0.025790
      5.35861      8.42948      7.46536        -0.040490      0.001733      0.029983
      1.42685      5.28736      7.63734         0.019276     -0.014128     -0.009736
      3.06004      3.24739      9.08406        -0.040449     -0.035558     -0.091882
      7.27202      0.03725      9.42777        -0.016637      0.019039     -0.104416
      3.42438      8.50685      9.62741        -0.001689      0.043517     -0.113341
      7.56174      3.05518      9.69379        -0.033192     -0.028066     -0.146072
      1.23452      5.52193     11.34499        -0.017198      0.004574     -0.041315
      5.33600      0.07674     11.40285        -0.060677      0.131436      0.143445
      1.51663      8.47481     11.61579        -0.015817     -0.019758     -0.088714
      5.74167      5.31213     11.79254         0.010634     -0.038738      0.038299
      7.26269      3.22843     13.24744         0.014513      0.042768     -0.065503
      3.40896      0.06576     13.42419         0.049617      0.086459      0.120127
      7.66836      8.46382     13.63713         0.030162     -0.136204     -0.114193
      3.69107      3.01863     13.69499        -0.007067     -0.079300      0.103568
      5.45079      5.46854     15.30434         0.056251      0.092177      0.151925
      1.51428      0.03269     15.37403         0.008495     -0.092328      0.130900
      5.74521      8.50279     15.61484         0.016961     -0.019640      0.077135
      1.87191      5.31311     15.94445         0.039557      0.071585      0.081034
      3.45949      3.32726     17.45424        -0.008026     -0.071988      0.039086
      7.61795      0.10807     17.57268         0.067659     -0.006936     -0.015670
      3.80868      8.41431     17.70188        -0.015820     -0.033586     -0.028244
      7.80743      2.84540     17.73347        -0.016972     -0.031653     -0.044948
 -----------------------------------------------------------------------------------
    total drift:                                0.012913      0.017445      0.030998
```

So E = −631.8104 − (−616.3065) − (−15.0644) = −0.439 eV, against PET-MAD's −0.405. The largest force on the molecule's atoms is 0.07 eV/Å.

With CO₂:

```
       N       E                     dE             d eps       ncg     rms          rms(c)
DAV:   1    -0.687936933658E+03   -0.68794E+03   -0.11159E+02 19785   0.236E+02    0.294E+01
DAV:   2    -0.284567010873E+04   -0.21577E+04   -0.57682E+03 20790   0.112E+03    0.560E+02
DAV:   3    -0.172221153292E+04    0.11235E+04   -0.55748E+03 17610   0.352E+02    0.266E+02
DAV:   4    -0.471595176217E+03    0.12506E+04   -0.37325E+03 20310   0.316E+02    0.126E+02
DAV:   5    -0.672677328029E+03   -0.20108E+03   -0.16964E+03 18330   0.150E+02    0.973E+01
DAV:   6    -0.665951251978E+03    0.67261E+01   -0.18746E+02 18165   0.118E+02    0.635E+01
DAV:   7    -0.656877807814E+03    0.90734E+01   -0.49871E+01 19920   0.883E+01    0.387E+01
DAV:   8    -0.648535067971E+03    0.83427E+01   -0.31001E+01 19185   0.649E+01    0.210E+01
DAV:   9    -0.649767898315E+03   -0.12328E+01   -0.13905E+01 18390   0.299E+01    0.162E+01
DAV:  10    -0.647475624969E+03    0.22923E+01   -0.53203E+00 15675   0.256E+01    0.131E+01
DAV:  11    -0.645974389769E+03    0.15012E+01   -0.14308E+00 18525   0.156E+01    0.115E+01
DAV:  12    -0.644583209461E+03    0.13912E+01   -0.96259E-01 19500   0.102E+01    0.929E+00
DAV:  13    -0.643022561529E+03    0.15606E+01   -0.17521E+00 19290   0.185E+01    0.677E+00
DAV:  14    -0.642626288185E+03    0.39627E+00   -0.14254E+00 19275   0.764E+00    0.475E+00
DAV:  15    -0.642627980668E+03   -0.16925E-02   -0.33344E-01 15225   0.369E+00    0.532E+00
DAV:  16    -0.642621803730E+03    0.61769E-02   -0.26325E-02 18690   0.317E+00    0.548E+00
DAV:  17    -0.642326050290E+03    0.29575E+00   -0.19252E-01 18855   0.713E+00    0.513E+00
DAV:  18    -0.642087642770E+03    0.23841E+00   -0.31001E-01 18615   0.667E+00    0.473E+00
DAV:  19    -0.642016603729E+03    0.71039E-01   -0.34834E-01 20310   0.592E+00    0.458E+00
DAV:  20    -0.641967636373E+03    0.48967E-01   -0.13394E-01 18030   0.362E+00    0.432E+00
DAV:  21    -0.641908099364E+03    0.59537E-01   -0.64466E-02 18495   0.320E+00    0.401E+00
DAV:  22    -0.641964961160E+03   -0.56862E-01   -0.11280E-01 19410   0.348E+00    0.420E+00
DAV:  23    -0.641957933089E+03    0.70281E-02   -0.71024E-02 18300   0.255E+00    0.452E+00
DAV:  24    -0.641927471601E+03    0.30461E-01   -0.27829E-02 17025   0.247E+00    0.426E+00
DAV:  25    -0.641938610457E+03   -0.11139E-01   -0.19948E-02 18390   0.120E+00    0.419E+00
DAV:  26    -0.641961997282E+03   -0.23387E-01   -0.86270E-03 15960   0.129E+00    0.437E+00
DAV:  27    -0.641948131729E+03    0.13866E-01   -0.42507E-03 15180   0.109E+00    0.437E+00
DAV:  28    -0.641954500470E+03   -0.63687E-02   -0.26235E-03 16905   0.347E-01    0.446E+00
DAV:  29    -0.641954630744E+03   -0.13027E-03   -0.97865E-04 13785   0.240E-01    0.451E+00
DAV:  30    -0.641954989023E+03   -0.35828E-03   -0.83661E-04 13095   0.151E-01    0.453E+00
DAV:  31    -0.641958087870E+03   -0.30988E-02   -0.21174E-04  9945   0.168E-01    0.457E+00
DAV:  32    -0.641964220619E+03   -0.61327E-02   -0.43951E-04 10305   0.295E-01    0.466E+00
DAV:  33    -0.641966055844E+03   -0.18352E-02   -0.35649E-04 11175   0.147E-01    0.472E+00
DAV:  34    -0.641967827734E+03   -0.17719E-02   -0.19552E-04  9615   0.945E-02    0.476E+00
DAV:  35    -0.641968881136E+03   -0.10534E-02   -0.11381E-04  7800   0.637E-02    0.478E+00
DAV:  36    -0.641968353531E+03    0.52761E-03   -0.48581E-05  6750   0.495E-02    0.476E+00
DAV:  37    -0.641969181355E+03   -0.82782E-03   -0.23521E-05  6480   0.324E-02    0.477E+00
DAV:  38    -0.641967524603E+03    0.16568E-02   -0.23184E-05  6810   0.619E-02    0.474E+00
DAV:  39    -0.641967260048E+03    0.26456E-03   -0.11410E-05  6435   0.188E-02    0.474E+00
DAV:  40    -0.641967145086E+03    0.11496E-03   -0.60309E-06  6435   0.168E-02    0.474E+00
DAV:  41    -0.641966871073E+03    0.27401E-03   -0.37133E-06  6435   0.182E-02    0.474E+00
DAV:  42    -0.641966784474E+03    0.86599E-04   -0.27729E-06  6390   0.175E-02    0.474E+00
DAV:  43    -0.641962900178E+03    0.38843E-02   -0.48134E-05  6600   0.215E-01    0.467E+00
DAV:  44    -0.641940479313E+03    0.22421E-01   -0.26384E-03 15420   0.920E-01    0.433E+00
DAV:  45    -0.641932593463E+03    0.78858E-02   -0.16771E-03 15120   0.346E-01    0.418E+00
DAV:  46    -0.641912075369E+03    0.20518E-01   -0.16577E-03 11055   0.687E-01    0.389E+00
DAV:  47    -0.641711319605E+03    0.20076E+00   -0.66273E-01 15600   0.126E+01    0.107E+00
DAV:  48    -0.641738881452E+03   -0.27562E-01   -0.32852E-01 18480   0.268E+00    0.843E-01
DAV:  49    -0.641738878261E+03    0.31919E-05   -0.11940E-02 16650   0.953E-01    0.827E-01
DAV:  50    -0.641736916147E+03    0.19621E-02   -0.30127E-03 15660   0.130E+00    0.750E-01
DAV:  51    -0.641734844960E+03    0.20712E-02   -0.37703E-03 17055   0.822E-01    0.632E-01
DAV:  52    -0.641733876226E+03    0.96873E-03   -0.12018E-02 17250   0.296E+00    0.424E-01
DAV:  53    -0.641731135589E+03    0.27406E-02   -0.21763E-02 17745   0.331E+00    0.474E-01
DAV:  54    -0.641729426601E+03    0.17090E-02   -0.84065E-03 17070   0.103E+00    0.425E-01
DAV:  55    -0.641727170199E+03    0.22564E-02   -0.37514E-03 16320   0.174E+00    0.304E-01
DAV:  56    -0.641726159146E+03    0.10111E-02   -0.53083E-03 19530   0.153E+00    0.255E-01
DAV:  57    -0.641726375556E+03   -0.21641E-03   -0.22667E-03 14010   0.615E-01    0.219E-01
DAV:  58    -0.641726571151E+03   -0.19560E-03   -0.32996E-04 10635   0.351E-01    0.205E-01
DAV:  59    -0.641726696788E+03   -0.12564E-03   -0.46979E-04 12285   0.275E-01    0.171E-01
DAV:  60    -0.641727155306E+03   -0.45852E-03   -0.19393E-04  8835   0.356E-01    0.146E-01
DAV:  61    -0.641727679561E+03   -0.52426E-03   -0.24555E-04 10245   0.319E-01    0.121E-01
DAV:  62    -0.641728129972E+03   -0.45041E-03   -0.50192E-04 10215   0.318E-01    0.726E-02
DAV:  63    -0.641728148054E+03   -0.18082E-04   -0.15237E-04  8520   0.116E-01
   1 F= -.64172815E+03 E0= -.64169238E+03  d E =-.715326E-01

  FREE ENERGIE OF THE ION-ELECTRON SYSTEM (eV)
  ---------------------------------------------------
  free  energy   TOTEN  =      -641.72814805 eV

  energy  without entropy=     -641.65661546  energy(sigma->0) =     -641.69238176

 dipolmoment           0.000000      0.000000     -0.045927 electrons x Angstroem

 POSITION                                       TOTAL-FORCE (eV/Angst)
 -----------------------------------------------------------------------------------
      2.29856      8.20558     20.91031        -0.066878     -0.051796      0.049296
      3.21086      0.36375     20.74218         0.062946      0.041457     -0.013597
      1.39234      7.50366     21.09022         0.000456      0.006093     -0.026310
      5.19772      2.89239      7.35400         0.010000     -0.025594     -0.060216
      1.21190      2.71120      7.39097         0.098683      0.048345      0.026360
      3.31078      5.72244      9.40402         0.022198     -0.054972     -0.165496
      7.43892      5.60757      9.53415        -0.085371      0.015715     -0.054859
      1.31115      2.94165     11.41757         0.187202      0.071750      0.190840
      5.47360      2.79540     11.53530        -0.035775     -0.011729      0.173515
      7.53076      5.74516     13.50469         0.049955      0.024886     -0.160248
      3.61445      5.59891     13.62241        -0.211330     -0.069450     -0.244361
      5.56941      2.93774     15.48519         0.089296     -0.058908      0.083203
      1.63518      2.82659     15.64183        -0.049839     -0.015637      0.126540
      3.71941      5.82046     17.62872        -0.077825      0.014589      0.045478
      7.83699      5.61186     17.69632        -0.029011      0.069061      0.071040
      7.21194      1.61448      7.55844         0.007419      0.069747      0.036721
      3.18753      7.21441      7.54114        -0.026040      0.060819     -0.007994
      7.25836      4.17272      7.47234        -0.033083      0.031239     -0.006744
      3.30468      1.38003      7.49732         0.000028      0.001972     -0.021781
      7.40863      6.91989      7.57613         0.057787     -0.096088     -0.019614
      5.28231      1.68509      9.44354        -0.011475      0.020378      0.035240
      1.28667      7.13529      9.43530        -0.001429      0.047733     -0.061790
      5.33059      4.24377      9.54153         0.023863      0.013955     -0.042762
      1.36532      1.42330      9.55997        -0.004769     -0.109052      0.049313
      5.40265      6.83110      9.70142         0.028278     -0.124831     -0.000115
      3.35125      1.70535     11.42099        -0.019471      0.151363      0.059690
      7.40346      7.17330     11.46834         0.058828     -0.087489      0.074337
      3.44285      4.27057     11.49582        -0.016938     -0.039295     -0.111882
      7.51399      1.36784     11.57243        -0.028805      0.005617      0.026186
      3.52090      6.83580     11.58481        -0.025089     -0.154183     -0.085965
      1.40470      1.70477     13.45517         0.041257      0.160755      0.069299
      5.49037      7.17273     13.46755         0.035869      0.032363     -0.019180
      1.48275      4.26999     13.54416         0.027685      0.037587      0.102568
      5.60090      1.36726     13.57165        -0.054996      0.043860     -0.036225
      1.57435      6.83521     13.61899         0.023631     -0.144775     -0.053795
      7.61823      1.73537     15.32898        -0.055532      0.045693      0.030369
      3.58047      7.12983     15.46860        -0.017401      0.097835     -0.023967
      7.68028      4.29213     15.50188        -0.000112     -0.009787      0.022145
      3.65984      1.39082     15.62262        -0.037756     -0.001146      0.047652
      7.74814      6.82999     15.61037        -0.016887      0.070940     -0.054704
      5.59661      1.66937     17.46597        -0.026386      0.022781     -0.022393
      1.61322      7.17228     17.53494         0.051898     -0.020648      0.008436
      5.76549      4.35188     17.54090        -0.008733     -0.052894      0.038117
      1.74689      1.31321     17.49523         0.049138     -0.032355      0.003763
      5.81619      6.87807     17.46637         0.015247      0.021129     -0.034336
      5.21195      5.67687      7.32904        -0.003506      0.017169      0.005102
      1.15434      0.08214      7.32960         0.017692      0.068024     -0.022814
      5.35861      8.42948      7.46536        -0.044806     -0.003173      0.031641
      1.42685      5.28736      7.63734         0.021779     -0.008828     -0.015810
      3.06004      3.24739      9.08406        -0.043977     -0.041124     -0.082219
      7.27202      0.03725      9.42777        -0.017111      0.021701     -0.103988
      3.42438      8.50685      9.62741        -0.006143      0.043013     -0.119133
      7.56174      3.05518      9.69379        -0.037679     -0.032497     -0.146136
      1.23452      5.52193     11.34499        -0.010905      0.008092     -0.035240
      5.33600      0.07674     11.40285        -0.059623      0.127912      0.137181
      1.51663      8.47481     11.61579        -0.011444     -0.020481     -0.091872
      5.74167      5.31213     11.79254         0.001452     -0.035284      0.041458
      7.26269      3.22843     13.24744         0.000964      0.049973     -0.081728
      3.40896      0.06576     13.42419         0.010468      0.053315      0.071807
      7.66836      8.46382     13.63713         0.054893     -0.142652     -0.069993
      3.69107      3.01863     13.69499        -0.007778     -0.047174      0.067714
      5.44143      5.47338     15.32651         0.069184      0.064601      0.160479
      1.50147      0.04351     15.40592         0.027981     -0.081679      0.118363
      5.76532      8.50609     15.63048        -0.005352     -0.012687      0.080158
      1.88137      5.30276     15.94290         0.028409      0.046894      0.072077
      3.49440      3.26747     17.40236        -0.010833     -0.023303      0.016683
      7.63608      0.13157     17.56125         0.062345     -0.026055      0.002132
      3.80324      8.43505     17.71562        -0.028176     -0.033499     -0.026147
      7.82640      2.87463     17.74538        -0.008567     -0.059290     -0.051494
 -----------------------------------------------------------------------------------
    total drift:                               -0.000762     -0.005363     -0.064314
```

For CO₂ alone:

```
  FREE ENERGIE OF THE ION-ELECTRON SYSTEM (eV)
  ---------------------------------------------------
  free  energy   TOTEN  =       -25.19075556 eV

  energy  without entropy=      -25.19075556  energy(sigma->0) =      -25.19075556
```

So E = −641.6924 − (−616.3065) − (−25.1908) = −0.195 eV, against PET-MAD's −0.292. The largest force on the molecule's atoms is 0.10 eV/Å.

### Result

| Molecule | PET-MAD (eV) | DFT at that geometry, where checked (eV) | Closest contacts (Å) |
| --- | --- | --- | --- |
| CO | −0.98 | −1.03 | C–Cu 1.83, O–Cu 2.97 |
| H₂O, split | −0.87 | −0.75 | H–Cu 1.63, O–Zn 2.00 |
| NH₃ | −0.80 |  | N–Cu 2.07, H–Cu 2.58 |
| H₂O | −0.41 | −0.44 | O–Zn 2.23, H–Zn 2.61 |
| CO₂ | −0.29 | −0.20 | O–Zn 3.12, C–Zn 3.54 |

DFT differs from PET-MAD by −0.05, +0.12, −0.03 and +0.10 eV. The largest in size, 0.12 eV, is taken as PET-MAD's error bar for the molecules that were checked.

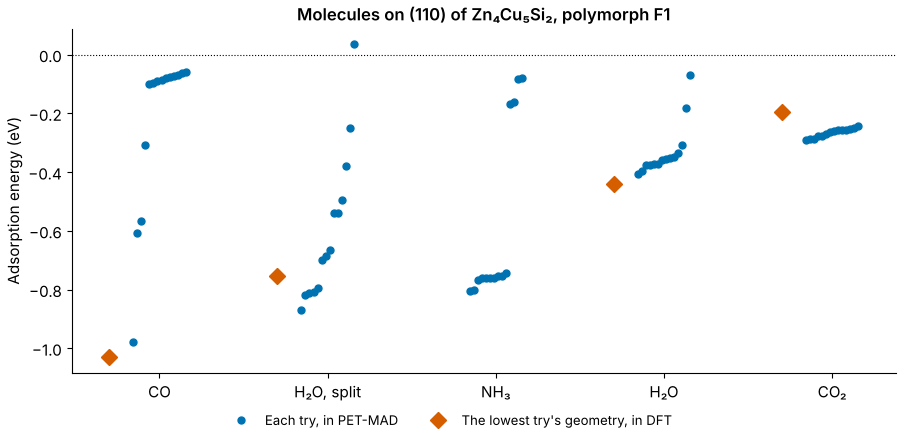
The adsorption energy at the end of each try that counts. Below zero the molecule is bound.

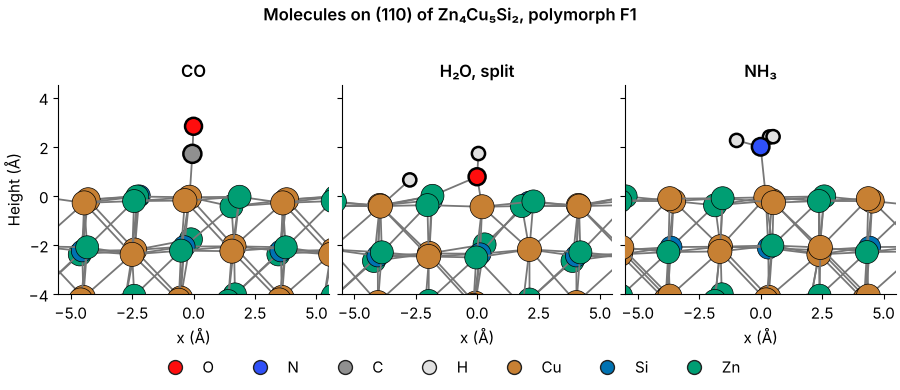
The geometries of the most strongly bound molecules in PET-MAD, seen along y, with a slice of the slab 7.2 Å deep. The molecule's atoms have heavy outlines and are drawn in front, and heights are from the face's outermost atom, which can lie outside the slice.

### Limits

These are static energies at 0 K for one molecule in each cell, with no zero-point energy or entropy. No barrier to splitting was calculated, and a search from random starts can miss the lowest site. Molecules with a spin, such as O₂, were left out, as PET-MAD has none. CO₂ was only started straight, and its lowest try stayed nearly so. Bent and bonded to the face, it might bind far more strongly.
